# Simulated properties of Cs8Na8LiGaCuAgCl20, polymorph F3

The nominal charges in Cs8Na8LiGaCuAgCl20 are Cs +1, Na +1, Li +1, Ga +1, Cu +1, Ag +1 and Cl -1. A structure search gave the polymorphs and their orderings their names. “The learned potential” is the interatomic potential of that search. Our DFT code, like VASP, is a plane-wave DFT code. These logs supplement a report on the compound, whose other calculations supply the inputs that aren't derived here.

F3-21, an ordering of polymorph F3, as relaxed in r²SCAN+rVV10 with no U, in fractional coordinates:
P1; a 9.315, b 9.890, c 13.234, α 81.8, β 72.3, γ 89.2
Cs 0.275 0.210 0.584
Cs 0.787 0.264 0.845
Cs 0.259 0.447 0.824
Cs 0.766 0.501 0.100
Cs 0.231 0.678 0.081
Cs 0.729 0.727 0.354
Cs 0.228 0.911 0.353
Cs 0.768 0.003 0.590
Na 0.005 0.859 0.846
Na 0.374 0.262 0.117
Na 0.007 0.087 0.092
Na 0.637 0.673 0.814
Na 0.994 0.327 0.336
Na 0.359 0.780 0.612
Na 0.620 0.925 0.075
Na 0.393 0.028 0.865
Li 0.668 0.147 0.324
Ga 0.982 0.605 0.572
Cu 0.682 0.399 0.570
Ag 0.338 0.505 0.346
Cl 0.534 0.234 0.711
Cl 0.928 0.333 0.568
Cl 0.095 0.905 0.625
Cl 0.325 0.015 0.077
Cl 0.609 0.607 0.626
Cl 0.508 0.467 0.967
Cl 0.921 0.592 0.823
Cl 0.110 0.119 0.867
Cl 0.289 0.263 0.326
Cl 0.685 0.921 0.864
Cl 0.488 0.702 0.215
Cl 0.901 0.831 0.074
Cl 0.092 0.351 0.107
Cl 0.272 0.563 0.542
Cl 0.671 0.161 0.139
Cl 0.510 0.978 0.456
Cl 0.911 0.059 0.317
Cl 0.059 0.598 0.342
Cl 0.335 0.789 0.815
Cl 0.671 0.362 0.399
Cs has 6 to 8 Cl at 3.28–4.05 Å (uncounted ones from 4.11); Na has 5 or 6 Cl at 2.63–3.10 Å; Li has 4 Cl at 2.38–2.48 Å; Ga has 3 Cl at 2.65–2.91 Å; Cu has 4 Cl at 2.31–2.39 Å; Ag has 4 Cl at 2.50–2.75 Å.
By those neighbours, the Cs polyhedra share corners, edges and faces with one another and form a three-dimensional network; the Na polyhedra share corners and edges with one another and form sheets; no two Li share an anion; no two Ga share an anion; no two Cu share an anion; no two Ag share an anion. All the bonds between cations and anions together form a three-dimensional network.

F3-1, one ordering of polymorph F3, as relaxed in r²SCAN+rVV10 with no U, in fractional coordinates:
P1; a 9.324, b 9.905, c 13.313, α 98.1, β 108.3, γ 90.3
Cs 0.722 0.792 0.583
Cs 0.220 0.736 0.847
Cs 0.744 0.556 0.824
Cs 0.253 0.507 0.108
Cs 0.782 0.325 0.084
Cs 0.288 0.279 0.359
Cs 0.769 0.067 0.342
Cs 0.239 0.993 0.584
Na 0.002 0.146 0.842
Na 0.640 0.736 0.112
Na 0.002 0.919 0.087
Na 0.362 0.327 0.816
Na 0.383 0.085 0.066
Na 0.002 0.394 0.598
Na 0.612 0.978 0.856
Na 0.362 0.849 0.320
Li 0.683 0.208 0.614
Ga 0.000 0.662 0.355
Cu 0.301 0.600 0.581
Ag 0.686 0.481 0.367
Cl 0.468 0.760 0.710
Cl 0.055 0.674 0.579
Cl 0.921 0.121 0.617
Cl 0.680 0.984 0.067
Cl 0.305 0.380 0.618
Cl 0.500 0.528 0.968
Cl 0.080 0.412 0.826
Cl 0.893 0.889 0.858
Cl 0.627 0.714 0.309
Cl 0.317 0.078 0.856
Cl 0.525 0.293 0.214
Cl 0.104 0.180 0.068
Cl 0.916 0.653 0.101
Cl 0.691 0.425 0.552
Cl 0.318 0.848 0.113
Cl 0.516 0.047 0.478
Cl 0.096 0.961 0.310
Cl 0.948 0.383 0.366
Cl 0.664 0.212 0.790
Cl 0.308 0.633 0.412
Cs has 7 or 8 Cl at 3.34–4.00 Å; Na has 4 to 6 Cl at 2.63–3.14 Å (uncounted ones from 3.20); Li has 4 Cl at 2.37–2.41 Å; Ga has 5 Cl at 2.76–3.27 Å; Cu has 4 Cl at 2.29–2.40 Å; Ag has 4 Cl at 2.55–2.64 Å.
By those neighbours, the Cs polyhedra share corners, edges and faces with one another and form a three-dimensional network; the Na polyhedra share corners and edges with one another and form sheets; no two Li share an anion; no two Ga share an anion; no two Cu share an anion; no two Ag share an anion. All the bonds between cations and anions together form a three-dimensional network.

F3-125, an ordering of polymorph F3, as relaxed in r²SCAN+rVV10 with no U, in fractional coordinates:
P1; a 9.330, b 9.899, c 13.186, α 81.6, β 72.7, γ 88.7
Cs 0.245 0.188 0.589
Cs 0.773 0.267 0.838
Cs 0.247 0.452 0.830
Cs 0.757 0.497 0.104
Cs 0.228 0.678 0.087
Cs 0.744 0.741 0.353
Cs 0.228 0.922 0.341
Cs 0.743 0.992 0.593
Na 0.998 0.856 0.847
Na 0.373 0.259 0.108
Na 0.641 0.412 0.574
Na 0.998 0.089 0.091
Na 0.364 0.511 0.370
Na 0.639 0.685 0.822
Na 0.998 0.327 0.337
Na 0.622 0.919 0.067
Li 0.343 0.033 0.859
Ga 0.018 0.576 0.605
Cu 0.323 0.785 0.617
Ag 0.620 0.147 0.323
Cl 0.493 0.212 0.729
Cl 0.911 0.297 0.562
Cl 0.086 0.863 0.619
Cl 0.326 0.018 0.049
Cl 0.744 0.639 0.619
Cl 0.501 0.475 0.963
Cl 0.915 0.590 0.840
Cl 0.096 0.115 0.864
Cl 0.306 0.269 0.318
Cl 0.706 0.925 0.858
Cl 0.490 0.713 0.215
Cl 0.906 0.829 0.075
Cl 0.089 0.351 0.108
Cl 0.397 0.580 0.556
Cl 0.669 0.161 0.117
Cl 0.479 0.955 0.474
Cl 0.905 0.063 0.316
Cl 0.080 0.597 0.363
Cl 0.350 0.812 0.787
Cl 0.663 0.386 0.372
Cs has 6 to 8 Cl at 3.33–3.82 Å; Na has 5 or 6 Cl at 2.62–3.18 Å; Li has 4 Cl at 2.41–2.50 Å; Ga has 4 Cl at 2.58–3.04 Å (uncounted ones from 3.14); Cu has 4 Cl at 2.30–2.46 Å; Ag has 4 Cl at 2.60–2.75 Å.
By those neighbours, the Cs polyhedra share corners, edges and faces with one another and form a three-dimensional network; the Na polyhedra share corners and edges with one another and form a three-dimensional network; no two Li share an anion; no two Ga share an anion; no two Cu share an anion; no two Ag share an anion. All the bonds between cations and anions together form a three-dimensional network.

A calculation below may use another cell or other axes, or relax the structure again.

## Charges and bonding of Cs8Na8LiGaCuAgCl20 in polymorph F3

Values are weighted means over 3 orderings of this polymorph, ordering F3-21 (P1) (39%), ordering F3-1 (P1) (36%) and ordering F3-125 (P1) (25%), which together stand for 99% of its weight at 300 K. Each one's share includes the orderings that it stands for, which have no DFT of their own.

Bader's analysis divides space at the surfaces across which the electron density has no gradient, so that each nucleus has a basin. The basins were found in the density of all electrons, rebuilt from the projector-augmented waves, with the weights of Yu and Trinkle in critic2. The smooth valence density was then added up in them, since a grid can't resolve the cusps at the nuclei.

### Ordering F3-21 (P1)

The cell has 40 atoms, and these vectors in Å, which fix the axes x, y and z and all fractional coordinates: a₁ = (9.3148, -0.0066, 0.0622); a₂ = (0.1513, 9.8886, 0.0941); a₃ = (3.9480, 1.7061, 12.5160). The density is that of r²SCAN+rVV10 in VASP at 600 eV, on a 2×2×2 mesh of k-points, and is tabulated on a grid of 160×180×240 points.

```
       N       E                     dE             d eps       ncg     rms          rms(c)
DAV:   1    -0.473982119872E+03   -0.47398E+03   -0.10346E+01  3880   0.134E+01    0.710E+00
DAV:   2    -0.473772610966E+03    0.20951E+00   -0.31421E+00  4672   0.128E+01    0.460E+00
DAV:   3    -0.473750021578E+03    0.22589E-01   -0.60220E-01  5160   0.321E+00    0.273E+00
DAV:   4    -0.473751557435E+03   -0.15359E-02   -0.76725E-02  4828   0.895E-01    0.183E+00
DAV:   5    -0.473752261806E+03   -0.70437E-03   -0.21729E-02  5032   0.567E-01    0.136E+00
DAV:   6    -0.473753849889E+03   -0.15881E-02   -0.24128E-02  5212   0.525E-01    0.159E+00
DAV:   7    -0.473754515748E+03   -0.66586E-03   -0.45678E-03  4960   0.136E-01    0.144E+00
DAV:   8    -0.473752596753E+03    0.19190E-02   -0.10995E-02  5116   0.422E-01    0.114E+00
DAV:   9    -0.473752399571E+03    0.19718E-03   -0.30768E-03  4144   0.140E-01    0.253E-01
DAV:  10    -0.473752357456E+03    0.42114E-04   -0.72240E-04  4196   0.146E-01    0.454E-01
DAV:  11    -0.473752412489E+03   -0.55033E-04   -0.18742E-04  3480   0.299E-02    0.540E-01
DAV:  12    -0.473752413589E+03   -0.10997E-05   -0.11155E-05  2804   0.175E-02
   1 F= -.47375241E+03 E0= -.47375241E+03  d E =-.115813E-22
```

This is critic2's table, with the atoms in order of atomic number. Volumes are in bohr³, each of 0.14818 Å³. The last column has the valence electrons in each basin, and the columns cp, ncp and mult, which label the sites, aren't used. Nor are Pop and Lap, the sums of the whole density and its Laplacian, which the cusps spoil.

```
* Integrated atomic properties
# Integrable properties 1 to 4
# Id   cp   ncp   Name  Z   mult     Volume            Pop             Lap          electrons
  1    1    1      Li   3   --   2.62233854E+01  2.09567932E+00 -5.98007744E-02  2.09581177E+00
  2    2    2      Na   11  --   6.68815153E+01  1.01290064E+01  5.13404451E-01  6.11639356E+00
  3    3    3      Na   11  --   6.52246514E+01  1.01879569E+01 -6.57320308E-01  6.13066377E+00
  4    4    4      Na   11  --   6.66361935E+01  1.01427737E+01  4.67797325E-01  6.11712106E+00
  5    5    5      Na   11  --   6.76662263E+01  1.01352196E+01 -5.50810565E-01  6.12591303E+00
  6    6    6      Na   11  --   6.49894628E+01  1.01151704E+01 -1.30054785E-01  6.12002866E+00
  7    7    7      Na   11  --   6.42076819E+01  1.00931989E+01 -6.41780303E-03  6.13305798E+00
  8    8    8      Na   11  --   6.55493050E+01  1.01286764E+01 -5.53828722E-01  6.12909248E+00
  9    9    9      Na   11  --   6.50891410E+01  1.01385860E+01 -9.02121379E-02  6.13114972E+00
  10   10   10     Cl   17  --   2.16742210E+02  1.77316808E+01  3.20990500E-02  7.79644095E+00
  11   11   11     Cl   17  --   2.13597277E+02  1.76221030E+01 -4.84798921E+00  7.75451523E+00
  12   12   12     Cl   17  --   2.39316281E+02  1.82931399E+01 -1.86656864E-01  7.84955089E+00
  13   13   13     Cl   17  --   2.54170644E+02  1.78179320E+01 -5.56968639E-01  7.86728473E+00
  14   14   14     Cl   17  --   2.22819228E+02  1.75010126E+01  1.57120468E+00  7.78964677E+00
  15   15   15     Cl   17  --   2.43968947E+02  1.78645991E+01 -1.60904745E-01  7.85032935E+00
  16   16   16     Cl   17  --   2.50149991E+02  1.75056352E+01  1.89949896E+00  7.84446095E+00
  17   17   17     Cl   17  --   2.51097533E+02  1.76672913E+01  6.41598790E-02  7.86507373E+00
  18   18   18     Cl   17  --   2.26987842E+02  1.76118096E+01 -6.60399320E+00  7.75988996E+00
  19   19   19     Cl   17  --   2.54922027E+02  1.77293384E+01 -5.60868702E-01  7.86901922E+00
  20   20   20     Cl   17  --   2.17404921E+02  1.75901295E+01 -2.56026996E-01  7.76440752E+00
  21   21   21     Cl   17  --   2.52729759E+02  1.77150904E+01  2.86756210E-01  7.86474906E+00
  22   22   22     Cl   17  --   2.49529433E+02  1.77237191E+01  4.85074288E-01  7.86445989E+00
  23   23   23     Cl   17  --   2.16304041E+02  1.75302918E+01  2.16408647E+00  7.73555388E+00
  24   24   24     Cl   17  --   2.63410091E+02  1.77232909E+01  4.72685725E-01  7.88304120E+00
  25   25   25     Cl   17  --   2.38272550E+02  1.76637552E+01 -6.39889578E-02  7.86228133E+00
  26   26   26     Cl   17  --   2.44114019E+02  1.80852879E+01 -3.31699934E-01  7.87270918E+00
  27   27   27     Cl   17  --   2.13760499E+02  1.75005496E+01  1.81497415E+00  7.77930358E+00
  28   28   28     Cl   17  --   2.49835487E+02  1.76595564E+01  1.52897064E-01  7.86595330E+00
  29   29   29     Cl   17  --   2.35752635E+02  1.79149876E+01  3.31730432E+00  7.80805033E+00
  30   30   30     Cu   29  --   1.01789927E+02  2.93275009E+01 -2.04996770E+00  1.03828497E+01
  31   31   31     Ga   31  --   1.69466978E+02  3.51943126E+01  2.69479535E+00  1.23078505E+01
  32   32   32     Ag   47  --   1.53945701E+02  5.59892783E+01 -4.10330268E+00  1.84486631E+01
  33   33   33     Cs   55  --   2.44423357E+02  5.60383035E+01  5.43648065E+00  8.15169180E+00
  34   34   34     Cs   55  --   2.58965109E+02  5.26626947E+01 -9.33534772E-02  8.15059900E+00
  35   35   35     Cs   55  --   2.51487992E+02  5.23321879E+01 -5.76770473E-01  8.14924962E+00
  36   36   36     Cs   55  --   2.57094797E+02  5.27955023E+01 -3.05204757E-01  8.15157591E+00
  37   37   37     Cs   55  --   2.47612079E+02  5.35900872E+01  2.26256022E-01  8.15614241E+00
  38   38   38     Cs   55  --   2.51282421E+02  5.30480807E+01  6.68676455E-01  8.15262678E+00
  39   39   39     Cs   55  --   2.50309887E+02  5.26167077E+01  3.14985524E-01  8.14908137E+00
  40   40   40     Cs   55  --   2.59789976E+02  5.24563604E+01  1.63004853E-01  8.15371596E+00
------------------------------------------------------------------------------------------------
  Sum                            7.75352120E+03  9.83668484E+02 -1.25801591E-11  3.13999999E+02
```

critic2 took 31.0 s, reading the grids included, with 16 threads (AMD EPYC).

The basins hold 314.000 of the cell's 314 valence electrons, and fill 1148.95 of its 1148.95 Å³. An atom's charge is the valence count that the calculation gives it, less the electrons N in its basin. Its radius is that of a sphere of the basin's volume.

| Site | Atoms | Fractional position | Valence | N | Charge (e) | Volume (Å³) | Radius (Å) |
| --- | --- | --- | --- | --- | --- | --- | --- |
| Cs1 | 1 | 0.275 0.210 0.584 | 9 | 8.152 | +0.848 | 36.22 | 2.05 |
| Cs2 | 1 | 0.787 0.264 0.845 | 9 | 8.151 | +0.849 | 38.37 | 2.09 |
| Cs3 | 1 | 0.259 0.447 0.824 | 9 | 8.149 | +0.851 | 37.27 | 2.07 |
| Cs4 | 1 | 0.766 0.501 0.100 | 9 | 8.152 | +0.848 | 38.10 | 2.09 |
| Cs5 | 1 | 0.231 0.678 0.081 | 9 | 8.156 | +0.844 | 36.69 | 2.06 |
| Cs6 | 1 | 0.729 0.727 0.354 | 9 | 8.153 | +0.847 | 37.24 | 2.07 |
| Cs7 | 1 | 0.228 0.911 0.353 | 9 | 8.149 | +0.851 | 37.09 | 2.07 |
| Cs8 | 1 | 0.768 0.003 0.590 | 9 | 8.154 | +0.846 | 38.50 | 2.09 |
| Na1 | 1 | 0.005 0.859 0.846 | 7 | 6.116 | +0.884 | 9.91 | 1.33 |
| Na2 | 1 | 0.374 0.262 0.117 | 7 | 6.131 | +0.869 | 9.67 | 1.32 |
| Na3 | 1 | 0.007 0.087 0.092 | 7 | 6.117 | +0.883 | 9.87 | 1.33 |
| Na4 | 1 | 0.637 0.673 0.814 | 7 | 6.126 | +0.874 | 10.03 | 1.34 |
| Na5 | 1 | 0.994 0.327 0.336 | 7 | 6.120 | +0.880 | 9.63 | 1.32 |
| Na6 | 1 | 0.359 0.780 0.612 | 7 | 6.133 | +0.867 | 9.51 | 1.31 |
| Na7 | 1 | 0.620 0.925 0.075 | 7 | 6.129 | +0.871 | 9.71 | 1.32 |
| Na8 | 1 | 0.393 0.028 0.865 | 7 | 6.131 | +0.869 | 9.65 | 1.32 |
| Li | 1 | 0.668 0.147 0.324 | 3 | 2.096 | +0.904 | 3.89 | 0.98 |
| Ga | 1 | 0.982 0.606 0.572 | 13 | 12.308 | +0.692 | 25.11 | 1.82 |
| Cu | 1 | 0.682 0.399 0.570 | 11 | 10.383 | +0.617 | 15.08 | 1.53 |
| Ag | 1 | 0.338 0.505 0.346 | 19 | 18.449 | +0.551 | 22.81 | 1.76 |
| Cl1 | 1 | 0.534 0.234 0.711 | 7 | 7.796 | -0.796 | 32.12 | 1.97 |
| Cl2 | 1 | 0.928 0.333 0.568 | 7 | 7.755 | -0.755 | 31.65 | 1.96 |
| Cl3 | 1 | 0.095 0.905 0.625 | 7 | 7.850 | -0.850 | 35.46 | 2.04 |
| Cl4 | 1 | 0.325 0.015 0.077 | 7 | 7.867 | -0.867 | 37.66 | 2.08 |
| Cl5 | 1 | 0.609 0.607 0.626 | 7 | 7.790 | -0.790 | 33.02 | 1.99 |
| Cl6 | 1 | 0.508 0.467 0.967 | 7 | 7.850 | -0.850 | 36.15 | 2.05 |
| Cl7 | 1 | 0.921 0.592 0.823 | 7 | 7.845 | -0.845 | 37.07 | 2.07 |
| Cl8 | 1 | 0.110 0.119 0.867 | 7 | 7.865 | -0.865 | 37.21 | 2.07 |
| Cl9 | 1 | 0.289 0.263 0.326 | 7 | 7.760 | -0.760 | 33.64 | 2.00 |
| Cl10 | 1 | 0.685 0.921 0.864 | 7 | 7.869 | -0.869 | 37.78 | 2.08 |
| Cl11 | 1 | 0.488 0.702 0.215 | 7 | 7.764 | -0.764 | 32.22 | 1.97 |
| Cl12 | 1 | 0.901 0.831 0.074 | 7 | 7.865 | -0.865 | 37.45 | 2.08 |
| Cl13 | 1 | 0.092 0.351 0.107 | 7 | 7.864 | -0.864 | 36.98 | 2.07 |
| Cl14 | 1 | 0.272 0.563 0.542 | 7 | 7.736 | -0.736 | 32.05 | 1.97 |
| Cl15 | 1 | 0.671 0.161 0.139 | 7 | 7.883 | -0.883 | 39.03 | 2.10 |
| Cl16 | 1 | 0.510 0.978 0.456 | 7 | 7.862 | -0.862 | 35.31 | 2.04 |
| Cl17 | 1 | 0.911 0.059 0.317 | 7 | 7.873 | -0.873 | 36.17 | 2.05 |
| Cl18 | 1 | 0.059 0.598 0.342 | 7 | 7.779 | -0.779 | 31.68 | 1.96 |
| Cl19 | 1 | 0.335 0.789 0.815 | 7 | 7.866 | -0.866 | 37.02 | 2.07 |
| Cl20 | 1 | 0.671 0.362 0.399 | 7 | 7.808 | -0.808 | 34.93 | 2.03 |

For an error bar the charges were found again in r²SCAN with lighter settings: 500 eV, a 2×2×1 mesh, a grid of 128×144×192 points and no rVV10.

```
* Integrated atomic properties
# Integrable properties 1 to 4
# Id   cp   ncp   Name  Z   mult     Volume            Pop             Lap          electrons
  1    1    1      Li   3   --   2.64203840E+01  2.09584243E+00 -8.54364871E-01  2.09624646E+00
  2    2    2      Na   11  --   6.70481508E+01  1.00085507E+01  1.14685566E-01  6.11584855E+00
  3    3    3      Na   11  --   6.53989260E+01  1.00753330E+01 -2.05559532E-01  6.13024657E+00
  4    4    4      Na   11  --   6.68029619E+01  1.00238340E+01  2.96224038E-01  6.11657485E+00
  5    5    5      Na   11  --   6.78566544E+01  1.00333451E+01 -5.91262083E-01  6.12541136E+00
  6    6    6      Na   11  --   6.51548916E+01  1.00978906E+01  1.29272091E-01  6.11944397E+00
  7    7    7      Na   11  --   6.43725162E+01  1.00643546E+01  6.09180390E-02  6.13264561E+00
  8    8    8      Na   11  --   6.57154710E+01  1.00457713E+01 -4.76485808E-01  6.12856401E+00
  9    9    9      Na   11  --   6.52745592E+01  1.02187068E+01 -5.99831612E-01  6.13078348E+00
  10   10   10     Cl   17  --   2.16664961E+02  1.73344129E+01  1.88788998E-01  7.79821519E+00
  11   11   11     Cl   17  --   2.13562137E+02  1.91627963E+01  1.15592213E+00  7.75654003E+00
  12   12   12     Cl   17  --   2.39232140E+02  1.81865597E+01 -5.63132511E-01  7.85108979E+00
  13   13   13     Cl   17  --   2.53986362E+02  1.75098316E+01  8.90455058E-01  7.86801494E+00
  14   14   14     Cl   17  --   2.22724652E+02  1.76613926E+01  7.00287281E-01  7.79088471E+00
  15   15   15     Cl   17  --   2.43847919E+02  1.83876831E+01  4.68533357E-01  7.85170345E+00
  16   16   16     Cl   17  --   2.50064002E+02  1.86962771E+01  1.51489877E-01  7.84603709E+00
  17   17   17     Cl   17  --   2.50951888E+02  1.78567393E+01  4.67851864E-01  7.86629337E+00
  18   18   18     Cl   17  --   2.26924420E+02  1.77564161E+01 -3.40918525E-01  7.76135975E+00
  19   19   19     Cl   17  --   2.54730563E+02  1.75275708E+01 -4.55546602E-01  7.86996826E+00
  20   20   20     Cl   17  --   2.17313554E+02  1.74177162E+01 -7.80249718E-01  7.76623218E+00
  21   21   21     Cl   17  --   2.52597295E+02  1.74342092E+01 -2.58603820E-01  7.86594993E+00
  22   22   22     Cl   17  --   2.49394092E+02  1.73206357E+01  1.63513224E-01  7.86563060E+00
  23   23   23     Cl   17  --   2.16322950E+02  2.00197618E+01 -2.60689676E-01  7.73731189E+00
  24   24   24     Cl   17  --   2.63259223E+02  1.80916687E+01  9.81121917E-01  7.88365379E+00
  25   25   25     Cl   17  --   2.38181588E+02  1.76867422E+01 -4.87951868E-01  7.86312036E+00
  26   26   26     Cl   17  --   2.43967350E+02  1.73681200E+01 -5.65998454E-01  7.87338975E+00
  27   27   27     Cl   17  --   2.13679039E+02  1.74815523E+01 -1.09042675E+00  7.78030990E+00
  28   28   28     Cl   17  --   2.49681080E+02  1.76223934E+01 -1.63947191E-01  7.86696884E+00
  29   29   29     Cl   17  --   2.35748112E+02  1.79594808E+01  4.15844112E-01  7.80950058E+00
  30   30   30     Cu   29  --   1.01740101E+02  2.69678673E+01 -1.54062359E+00  1.03814196E+01
  31   31   31     Ga   31  --   1.69359013E+02  2.90855117E+01  1.60058146E-01  1.23059268E+01
  32   32   32     Ag   47  --   1.53953561E+02  4.47526415E+01  7.93705994E-01  1.84468694E+01
  33   33   33     Cs   55  --   2.44461560E+02  5.23526303E+01  2.50120485E-01  8.14955169E+00
  34   34   34     Cs   55  --   2.59111271E+02  5.34119725E+01  3.66210283E-01  8.14856549E+00
  35   35   35     Cs   55  --   2.51590027E+02  5.27034641E+01 -4.20449104E-01  8.14747679E+00
  36   36   36     Cs   55  --   2.57215595E+02  5.54110868E+01 -4.10545347E-01  8.14960361E+00
  37   37   37     Cs   55  --   2.47684221E+02  5.14233196E+01  5.17471906E-02  8.15418660E+00
  38   38   38     Cs   55  --   2.51273320E+02  5.26812801E+01  1.15695431E+00  8.15029953E+00
  39   39   39     Cs   55  --   2.50373983E+02  5.57672135E+01 -8.32531792E-02  8.14691932E+00
  40   40   40     Cs   55  --   2.59880706E+02  5.19889841E+01  1.18613628E+00  8.15123730E+00
------------------------------------------------------------------------------------------------
  Sum                            7.75352120E+03  9.67691560E+02 -2.66453526E-13  3.13999995E+02
```

critic2 took 12.1 s, reading the grids included, with 16 threads (AMD EPYC).

Then they were found with those settings in the hybrid HSE06.

```
       N       E                     dE             d eps       ncg     rms          rms(c)
DAV:   1    -0.165668897835E+03   -0.16567E+03   -0.44112E+00  1920   0.105E+01    0.335E+01
DAV:   2    -0.165712582253E+03   -0.43684E-01   -0.45148E-01  1992   0.315E+00    0.284E+01
DAV:   3    -0.165707419807E+03    0.51624E-02   -0.39192E-02  2328   0.103E+00    0.229E+01
DAV:   4    -0.165705174584E+03    0.22452E-02   -0.92683E-03  1944   0.467E-01    0.175E+01
DAV:   5    -0.165704595010E+03    0.57957E-03   -0.23320E-03  1368   0.249E-01    0.134E+01
DAV:   6    -0.165704553707E+03    0.41302E-04   -0.14773E-03  1160   0.150E-01    0.102E+01
DAV:   7    -0.165704646693E+03   -0.92986E-04   -0.62245E-04   944   0.107E-01    0.781E+00
DAV:   8    -0.165704765142E+03   -0.11845E-03   -0.55177E-04  1024   0.103E-01    0.598E+00
DAV:   9    -0.165704869982E+03   -0.10484E-03   -0.30017E-04   832   0.850E-02    0.458E+00
DAV:  10    -0.165704954247E+03   -0.84264E-04   -0.25025E-04   848   0.771E-02    0.351E+00
DAV:  11    -0.165705019432E+03   -0.65185E-04   -0.18848E-04   848   0.659E-02    0.270E+00
DAV:  12    -0.165705066719E+03   -0.47287E-04   -0.12158E-04   832   0.559E-02    0.207E+00
DAV:  13    -0.165705100312E+03   -0.33592E-04   -0.89105E-05   832   0.476E-02    0.159E+00
DAV:  14    -0.165705124498E+03   -0.24187E-04   -0.68470E-05   832   0.403E-02
   1 F= -.16570512E+03 E0= -.16570512E+03  d E =-.146987E-54
```

```
* Integrated atomic properties
# Integrable properties 1 to 4
# Id   cp   ncp   Name  Z   mult     Volume            Pop             Lap          electrons
  1    1    1      Li   3   --   2.67686282E+01  2.10081693E+00 -9.09781519E-01  2.10106122E+00
  2    2    2      Na   11  --   6.74083531E+01  1.00112664E+01  1.22049310E-01  6.11854401E+00
  3    3    3      Na   11  --   6.57507552E+01  1.00784894E+01 -2.33249921E-01  6.13329868E+00
  4    4    4      Na   11  --   6.71570905E+01  1.00265723E+01  2.87280247E-01  6.11924897E+00
  5    5    5      Na   11  --   6.82089179E+01  1.00363316E+01 -5.29156553E-01  6.12831607E+00
  6    6    6      Na   11  --   6.54924533E+01  1.01005888E+01  1.63014579E-01  6.12200091E+00
  7    7    7      Na   11  --   6.46835508E+01  1.00672980E+01  1.05973584E-01  6.13548790E+00
  8    8    8      Na   11  --   6.60453869E+01  1.00488316E+01 -4.50150934E-01  6.13152108E+00
  9    9    9      Na   11  --   6.55966911E+01  1.02217105E+01 -6.12942512E-01  6.13364359E+00
  10   10   10     Cl   17  --   2.16857731E+02  1.73322280E+01  1.31415546E-01  7.79570259E+00
  11   11   11     Cl   17  --   2.14135987E+02  1.91678996E+01  1.08757582E+00  7.76149023E+00
  12   12   12     Cl   17  --   2.39360365E+02  1.81895809E+01 -5.74850121E-01  7.85437889E+00
  13   13   13     Cl   17  --   2.53833282E+02  1.75083813E+01  7.94775680E-01  7.86676569E+00
  14   14   14     Cl   17  --   2.23041363E+02  1.76614554E+01  4.87818747E-01  7.79087528E+00
  15   15   15     Cl   17  --   2.43928506E+02  1.83876977E+01  4.87697992E-01  7.85183159E+00
  16   16   16     Cl   17  --   2.50321228E+02  1.87020698E+01  2.19607960E-01  7.85209200E+00
  17   17   17     Cl   17  --   2.50845261E+02  1.78561530E+01  4.30156040E-01  7.86584533E+00
  18   18   18     Cl   17  --   2.27005717E+02  1.77554374E+01 -3.24534761E-01  7.76035597E+00
  19   19   19     Cl   17  --   2.54546740E+02  1.75262326E+01 -4.26184760E-01  7.86883909E+00
  20   20   20     Cl   17  --   2.17452031E+02  1.74177421E+01 -7.96063661E-01  7.76624979E+00
  21   21   21     Cl   17  --   2.52502564E+02  1.74337261E+01 -2.75188452E-01  7.86565148E+00
  22   22   22     Cl   17  --   2.49353054E+02  1.73205065E+01  1.48765922E-01  7.86556952E+00
  23   23   23     Cl   17  --   2.16893834E+02  2.00274127E+01 -4.48302479E-02  7.74515209E+00
  24   24   24     Cl   17  --   2.63102956E+02  1.80904304E+01  1.07857617E+00  7.88242900E+00
  25   25   25     Cl   17  --   2.38114256E+02  1.76860276E+01 -4.23624495E-01  7.86232109E+00
  26   26   26     Cl   17  --   2.43860302E+02  1.73670690E+01 -5.09487855E-01  7.87229149E+00
  27   27   27     Cl   17  --   2.14192235E+02  1.74886556E+01 -9.81663719E-01  7.78748440E+00
  28   28   28     Cl   17  --   2.49543100E+02  1.76213046E+01 -1.83059908E-01  7.86603992E+00
  29   29   29     Cl   17  --   2.36157009E+02  1.79579186E+01  2.82348609E-01  7.80759968E+00
  30   30   30     Cu   29  --   1.00623574E+02  2.69872502E+01 -1.48916313E+00  1.04003781E+01
  31   31   31     Ga   31  --   1.68193320E+02  2.90488021E+01 -9.07667506E-03  1.22700605E+01
  32   32   32     Ag   47  --   1.52957272E+02  4.47523035E+01  8.39724604E-01  1.84463232E+01
  33   33   33     Cs   55  --   2.44157123E+02  5.23488883E+01  3.09748817E-01  8.14566930E+00
  34   34   34     Cs   55  --   2.58943675E+02  5.34086420E+01  3.79080596E-01  8.14514691E+00
  35   35   35     Cs   55  --   2.51303846E+02  5.27003148E+01 -4.97199020E-01  8.14423068E+00
  36   36   36     Cs   55  --   2.57026130E+02  5.54080324E+01 -3.77338235E-01  8.14644260E+00
  37   37   37     Cs   55  --   2.47421688E+02  5.14202943E+01  6.12313446E-02  8.15117707E+00
  38   38   38     Cs   55  --   2.51003790E+02  5.26776564E+01  1.24438101E+00  8.14670497E+00
  39   39   39     Cs   55  --   2.50067465E+02  5.57643538E+01 -1.82811780E-01  8.14402361E+00
  40   40   40     Cs   55  --   2.59663966E+02  5.19854001E+01  1.16913569E+00  8.14775075E+00
------------------------------------------------------------------------------------------------
  Sum                            7.75352120E+03  9.67691772E+02  1.44704249E-11  3.13999995E+02
```

The error bar is the root of the sum of the squares of the two changes in each element's mean. It covers the settings and the choice between these two functionals, and not the choice of how to divide space.

| Element | First run (e) | Lighter settings (e) | HSE06 (e) | ± |
| --- | --- | --- | --- | --- |
| Cs | +0.848 | +0.850 | +0.854 | 0.004 |
| Na | +0.875 | +0.875 | +0.872 | 0.003 |
| Li | +0.904 | +0.904 | +0.899 | 0.005 |
| Ga | +0.692 | +0.694 | +0.730 | 0.036 |
| Cu | +0.617 | +0.619 | +0.600 | 0.019 |
| Ag | +0.551 | +0.553 | +0.554 | 0.002 |
| Cl | -0.827 | -0.829 | -0.829 | 0.002 |

Hirshfeld's rule divides space otherwise. It shares the density at each point among the atoms in proportion to their free, neutral densities, and usually gives smaller charges. Here it was applied to the smooth valence density of the first run.

```
* Integrated atomic properties
# Integrable properties 1 to 4
# Id   cp   ncp   Name  Z   mult     Volume            Pop             Lap          electrons
  1    1    1      Li   3   --   1.21359193E+02  2.88101343E+00  1.64423828E+00  2.86353562E+00
  2    2    2      Na   11  --   1.60386365E+02  1.08030161E+01  1.32504337E+00  6.78636147E+00
  3    3    3      Na   11  --   1.56914797E+02  1.08516157E+01  1.23175693E+00  6.79002241E+00
  4    4    4      Na   11  --   1.59478640E+02  1.08108129E+01  1.30389461E+00  6.78162489E+00
  5    5    5      Na   11  --   1.58174795E+02  1.07981940E+01  1.23171201E+00  6.78413930E+00
  6    6    6      Na   11  --   1.49569702E+02  1.08017458E+01  1.35909798E+00  6.80257011E+00
  7    7    7      Na   11  --   1.50493126E+02  1.07684488E+01  1.23293974E+00  6.80312534E+00
  8    8    8      Na   11  --   1.57230334E+02  1.07857853E+01  1.21346799E+00  6.78188504E+00
  9    9    9      Na   11  --   1.55456369E+02  1.07983138E+01  1.20555335E+00  6.78615801E+00
  10   10   10     Cl   17  --   1.55363018E+02  1.71736052E+01 -1.14388436E+00  7.24066067E+00
  11   11   11     Cl   17  --   1.54514414E+02  1.70543649E+01 -1.15332090E+00  7.18856496E+00
  12   12   12     Cl   17  --   1.66916443E+02  1.77239684E+01 -1.28792790E+00  7.28408831E+00
  13   13   13     Cl   17  --   1.65687549E+02  1.71776465E+01 -1.36640369E+00  7.23127712E+00
  14   14   14     Cl   17  --   1.57238076E+02  1.69118141E+01 -1.13810724E+00  7.20237015E+00
  15   15   15     Cl   17  --   1.66460100E+02  1.72821740E+01 -1.29641387E+00  7.27206062E+00
  16   16   16     Cl   17  --   1.70152828E+02  1.69268619E+01 -1.32568339E+00  7.26933954E+00
  17   17   17     Cl   17  --   1.68941073E+02  1.70606928E+01 -1.35240152E+00  7.26249464E+00
  18   18   18     Cl   17  --   1.58895822E+02  1.70512448E+01 -1.10859124E+00  7.20350836E+00
  19   19   19     Cl   17  --   1.66653335E+02  1.70905964E+01 -1.37733595E+00  7.23458759E+00
  20   20   20     Cl   17  --   1.56830855E+02  1.70577703E+01 -1.12870246E+00  7.23624640E+00
  21   21   21     Cl   17  --   1.69464160E+02  1.71073389E+01 -1.35300503E+00  7.26103820E+00
  22   22   22     Cl   17  --   1.68282621E+02  1.71172926E+01 -1.35472903E+00  7.26203697E+00
  23   23   23     Cl   17  --   1.56454767E+02  1.69714128E+01 -1.16240800E+00  7.18024177E+00
  24   24   24     Cl   17  --   1.69026286E+02  1.70566612E+01 -1.45465881E+00  7.22251769E+00
  25   25   25     Cl   17  --   1.63662991E+02  1.70522400E+01 -1.37479315E+00  7.25722036E+00
  26   26   26     Cl   17  --   1.65380473E+02  1.74511112E+01 -1.40389012E+00  7.24490266E+00
  27   27   27     Cl   17  --   1.55272359E+02  1.69594951E+01 -1.20877079E+00  7.24181580E+00
  28   28   28     Cl   17  --   1.64460662E+02  1.70245497E+01 -1.36487371E+00  7.23529871E+00
  29   29   29     Cl   17  --   1.62550865E+02  1.72966125E+01 -1.22356729E+00  7.19350088E+00
  30   30   30     Cu   29  --   1.30864402E+02  2.97744240E+01  1.03192897E-01  1.08375523E+01
  31   31   31     Ga   31  --   2.03860927E+02  3.56385045E+01  9.79348707E-01  1.27516046E+01
  32   32   32     Ag   47  --   1.75216593E+02  5.62850133E+01  3.96991968E-02  1.87413922E+01
  33   33   33     Cs   55  --   3.21152042E+02  5.66435425E+01  1.68141614E+00  8.75233671E+00
  34   34   34     Cs   55  --   3.31754601E+02  5.32244951E+01  1.56159885E+00  8.70788673E+00
  35   35   35     Cs   55  --   3.26234724E+02  5.29019788E+01  1.58332832E+00  8.71462277E+00
  36   36   36     Cs   55  --   3.32450903E+02  5.33557006E+01  1.53709848E+00  8.70841205E+00
  37   37   37     Cs   55  --   3.21926817E+02  5.41654300E+01  1.61666975E+00  8.72746522E+00
  38   38   38     Cs   55  --   3.25736686E+02  5.36308694E+01  1.59956038E+00  8.73124521E+00
  39   39   39     Cs   55  --   3.23898496E+02  5.31946009E+01  1.60449506E+00  8.72295002E+00
  40   40   40     Cs   55  --   3.29152989E+02  5.30075255E+01  1.52535640E+00  8.70133794E+00
------------------------------------------------------------------------------------------------
  Sum                            7.75352120E+03  9.83668484E+02 -1.88163707E-10  3.13999999E+02
```

critic2 took 76.8 s, reading the grids included, with 16 threads (AMD EPYC).

| Element | Valence | Mean N | Hirshfeld charge (e) | Bader charge (e) |
| --- | --- | --- | --- | --- |
| Cs | 9 | 8.721 | +0.279 | +0.848 |
| Na | 7 | 6.789 | +0.211 | +0.875 |
| Li | 3 | 2.864 | +0.136 | +0.904 |
| Ga | 13 | 12.752 | +0.248 | +0.692 |
| Cu | 11 | 10.838 | +0.162 | +0.617 |
| Ag | 19 | 18.741 | +0.259 | +0.551 |
| Cl | 7 | 7.236 | -0.236 | -0.827 |

The nominal charges are oxidation states that were assumed with the composition, and not calculated, so they need not be this structure's. Against them the mean Bader charges are Cs +0.85 for +1 (85%), Na +0.87 for +1 (87%), Li +0.90 for +1 (90%), Ga +0.69 for +1 (69%), Cu +0.62 for +1 (62%), Ag +0.55 for +1 (55%) and Cl -0.83 for -1 (83%).

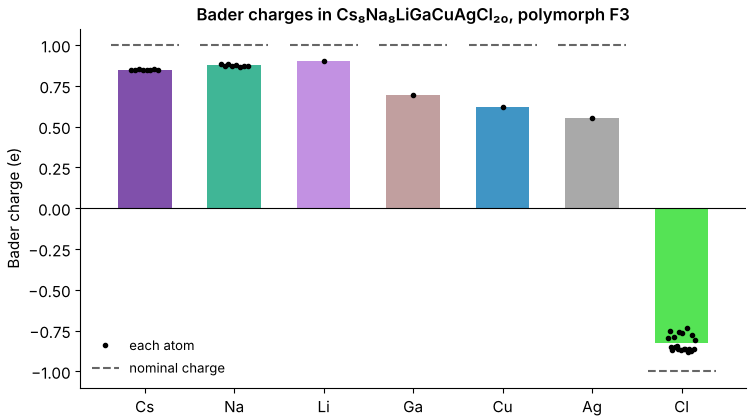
Ordering F3-21 (P1). The Bader charge of each atom (dots) and each element's mean (bars), with the assumed nominal charges (dashed).

Neighbours are pairs with no third atom in the sphere that they span, and within 1.2 times either atom's nearest distance, with each distance scaled by the two covalent radii. A contact with under a fifth of the density of the densest one between the same elements is left out, as is one whose line dips twice. Along each pair's straight line the density of all electrons was interpolated, and its least value found. That lies close to the bond critical point of an unbent bond. It is low where closed shells touch, and higher where electrons are shared. Its place divides the distance into two radii.

| Pair | Distance (Å) | In the cell | Least density (e/Å³) | First radius (Å) | Second radius (Å) |
| --- | --- | --- | --- | --- | --- |
| Cu–Cl5 | 2.312 | 1 | 0.437 | 1.06 | 1.25 |
| Cu–Cl20 | 2.365 | 1 | 0.389 | 1.06 | 1.30 |
| Cu–Cl2 | 2.370 | 1 | 0.389 | 1.07 | 1.30 |
| Cu–Cl1 | 2.386 | 1 | 0.371 | 1.10 | 1.29 |
| Ag–Cl9 | 2.501 | 1 | 0.389 | 1.23 | 1.28 |
| Ag–Cl11 | 2.532 | 1 | 0.361 | 1.24 | 1.29 |
| Ag–Cl14 | 2.628 | 1 | 0.298 | 1.29 | 1.34 |
| Ag–Cl18 | 2.748 | 1 | 0.236 | 1.35 | 1.40 |
| Ga–Cl14 | 2.652 | 1 | 0.256 | 1.19 | 1.46 |
| Ga–Cl2 | 2.754 | 1 | 0.210 | 1.27 | 1.49 |
| Ga–Cl18 | 2.908 | 1 | 0.160 | 1.34 | 1.57 |
| Li–Cl16 | 2.383 | 1 | 0.119 | 0.81 | 1.57 |
| Li–Cl17 | 2.394 | 1 | 0.119 | 0.79 | 1.60 |
| Li–Cl15 | 2.422 | 1 | 0.110 | 0.82 | 1.60 |
| Li–Cl20 | 2.482 | 1 | 0.094 | 0.82 | 1.66 |
| Na2–Cl9 | 2.629 | 1 | 0.123 | 1.08 | 1.55 |
| Na6–Cl19 | 2.638 | 1 | 0.121 | 1.08 | 1.56 |
| Na8–Cl19 | 2.644 | 1 | 0.119 | 1.08 | 1.56 |
| Na2–Cl6 | 2.649 | 1 | 0.117 | 1.09 | 1.56 |
| Na2–Cl4 | 2.651 | 1 | 0.118 | 1.09 | 1.56 |
| Na4–Cl6 | 2.665 | 1 | 0.113 | 1.09 | 1.57 |
| Na8–Cl4 | 2.667 | 1 | 0.114 | 1.09 | 1.57 |
| Na6–Cl14 | 2.678 | 1 | 0.109 | 1.10 | 1.58 |
| Na7–Cl10 | 2.679 | 1 | 0.111 | 1.10 | 1.58 |
| Na6–Cl16 | 2.692 | 1 | 0.106 | 1.10 | 1.59 |
| Na7–Cl15 | 2.692 | 1 | 0.107 | 1.10 | 1.59 |
| Na8–Cl1 | 2.699 | 1 | 0.103 | 1.11 | 1.59 |
| Na7–Cl11 | 2.701 | 1 | 0.100 | 1.11 | 1.59 |
| Na6–Cl3 | 2.702 | 1 | 0.106 | 1.11 | 1.59 |
| Na4–Cl10 | 2.709 | 1 | 0.103 | 1.11 | 1.60 |
| Na4–Cl5 | 2.748 | 1 | 0.095 | 1.13 | 1.62 |
| Na1–Cl3 | 2.752 | 1 | 0.093 | 1.13 | 1.62 |
| Na7–Cl12 | 2.766 | 1 | 0.091 | 1.13 | 1.63 |
| Na8–Cl8 | 2.768 | 1 | 0.091 | 1.13 | 1.63 |
| Na5–Cl9 | 2.778 | 1 | 0.088 | 1.14 | 1.64 |
| Na5–Cl18 | 2.778 | 1 | 0.087 | 1.14 | 1.64 |
| Na3–Cl13 | 2.783 | 1 | 0.087 | 1.14 | 1.64 |
| Na4–Cl7 | 2.786 | 1 | 0.088 | 1.14 | 1.64 |
| Na2–Cl13 | 2.794 | 1 | 0.085 | 1.15 | 1.65 |
| Na3–Cl12 | 2.798 | 1 | 0.084 | 1.15 | 1.65 |
| Na3–Cl17 | 2.807 | 1 | 0.081 | 1.15 | 1.66 |
| Na3–Cl8 | 2.812 | 1 | 0.082 | 1.15 | 1.66 |
| Na5–Cl17 | 2.829 | 1 | 0.079 | 1.16 | 1.67 |
| Na1–Cl8 | 2.839 | 1 | 0.077 | 1.16 | 1.68 |
| Na1–Cl12 | 2.848 | 1 | 0.075 | 1.14 | 1.71 |
| Na1–Cl7 | 2.849 | 1 | 0.075 | 1.17 | 1.68 |
| Na5–Cl13 | 2.859 | 1 | 0.074 | 1.14 | 1.72 |
| Na7–Cl4 | 2.868 | 1 | 0.072 | 1.15 | 1.72 |
| Na5–Cl20 | 2.895 | 1 | 0.068 | 1.16 | 1.74 |
| Na8–Cl10 | 2.900 | 1 | 0.067 | 1.16 | 1.74 |
| Na6–Cl5 | 2.903 | 1 | 0.066 | 1.16 | 1.74 |
| Na5–Cl2 | 2.953 | 1 | 0.058 | 1.18 | 1.77 |
| Na1–Cl10 | 2.978 | 1 | 0.055 | 1.19 | 1.79 |
| Na3–Cl4 | 2.989 | 1 | 0.053 | 1.20 | 1.79 |
| Na2–Cl15 | 3.010 | 1 | 0.052 | 1.20 | 1.81 |
| Na4–Cl19 | 3.024 | 1 | 0.051 | 1.21 | 1.81 |
| Na1–Cl19 | 3.052 | 1 | 0.047 | 1.22 | 1.83 |
| Na3–Cl15 | 3.101 | 1 | 0.042 | 1.24 | 1.86 |
| Cs6–Cl18 | 3.285 | 1 | 0.109 | 1.68 | 1.61 |
| Cs5–Cl18 | 3.326 | 1 | 0.101 | 1.70 | 1.63 |
| Cs8–Cl3 | 3.334 | 1 | 0.100 | 1.70 | 1.63 |
| Cs6–Cl11 | 3.345 | 1 | 0.098 | 1.71 | 1.64 |
| Cs1–Cl1 | 3.351 | 1 | 0.097 | 1.71 | 1.64 |
| Cs1–Cl9 | 3.351 | 1 | 0.095 | 1.71 | 1.64 |
| Cs6–Cl16 | 3.357 | 1 | 0.097 | 1.71 | 1.64 |
| Cs4–Cl11 | 3.364 | 1 | 0.094 | 1.72 | 1.65 |
| Cs8–Cl1 | 3.368 | 1 | 0.093 | 1.72 | 1.65 |
| Cs1–Cl3 | 3.375 | 1 | 0.093 | 1.72 | 1.65 |
| Cs5–Cl19 | 3.376 | 1 | 0.092 | 1.72 | 1.65 |
| Cs4–Cl13 | 3.378 | 1 | 0.092 | 1.72 | 1.66 |
| Cs2–Cl8 | 3.389 | 1 | 0.090 | 1.73 | 1.66 |
| Cs2–Cl1 | 3.397 | 1 | 0.088 | 1.73 | 1.66 |
| Cs2–Cl6 | 3.402 | 1 | 0.088 | 1.74 | 1.67 |
| Cs3–Cl1 | 3.404 | 1 | 0.087 | 1.74 | 1.67 |
| Cs7–Cl17 | 3.405 | 1 | 0.086 | 1.74 | 1.67 |
| Cs1–Cl16 | 3.411 | 1 | 0.085 | 1.74 | 1.67 |
| Cs8–Cl17 | 3.411 | 1 | 0.087 | 1.74 | 1.67 |
| Cs5–Cl11 | 3.412 | 1 | 0.085 | 1.74 | 1.67 |
| Cs5–Cl6 | 3.415 | 1 | 0.086 | 1.74 | 1.67 |
| Cs7–Cl11 | 3.417 | 1 | 0.085 | 1.74 | 1.67 |
| Cs4–Cl15 | 3.418 | 1 | 0.085 | 1.74 | 1.67 |
| Cs8–Cl16 | 3.419 | 1 | 0.086 | 1.74 | 1.68 |
| Cs7–Cl16 | 3.424 | 1 | 0.084 | 1.75 | 1.68 |
| Cs4–Cl6 | 3.426 | 1 | 0.084 | 1.75 | 1.68 |
| Cs5–Cl12 | 3.426 | 1 | 0.084 | 1.75 | 1.68 |
| Cs7–Cl3 | 3.432 | 1 | 0.084 | 1.75 | 1.68 |
| Cs2–Cl7 | 3.436 | 1 | 0.083 | 1.75 | 1.68 |
| Cs5–Cl13 | 3.439 | 1 | 0.083 | 1.75 | 1.69 |
| Cs3–Cl6 | 3.441 | 1 | 0.082 | 1.75 | 1.69 |
| Cs3–Cl7 | 3.446 | 1 | 0.081 | 1.76 | 1.69 |
| Cs3–Cl19 | 3.449 | 1 | 0.081 | 1.76 | 1.69 |
| Cs5–Cl4 | 3.450 | 1 | 0.080 | 1.76 | 1.69 |
| Cs3–Cl8 | 3.451 | 1 | 0.081 | 1.76 | 1.69 |
| Cs4–Cl12 | 3.451 | 1 | 0.081 | 1.76 | 1.69 |
| Cs1–Cl14 | 3.452 | 1 | 0.079 | 1.76 | 1.69 |
| Cs8–Cl10 | 3.453 | 1 | 0.080 | 1.76 | 1.69 |
| Cs6–Cl5 | 3.456 | 1 | 0.079 | 1.76 | 1.69 |
| Cs2–Cl2 | 3.473 | 1 | 0.076 | 1.77 | 1.70 |
| Cs2–Cl10 | 3.488 | 1 | 0.075 | 1.78 | 1.71 |
| Cs7–Cl4 | 3.489 | 1 | 0.074 | 1.78 | 1.71 |
| Cs7–Cl9 | 3.493 | 1 | 0.070 | 1.78 | 1.71 |
| Cs4–Cl7 | 3.497 | 1 | 0.074 | 1.78 | 1.71 |
| Cs1–Cl2 | 3.498 | 1 | 0.070 | 1.78 | 1.71 |
| Cs7–Cl18 | 3.526 | 1 | 0.070 | 1.80 | 1.73 |
| Cs8–Cl2 | 3.552 | 1 | 0.064 | 1.81 | 1.74 |
| Cs1–Cl8 | 3.568 | 1 | 0.065 | 1.82 | 1.75 |
| Cs6–Cl12 | 3.571 | 1 | 0.064 | 1.82 | 1.75 |
| Cs3–Cl13 | 3.586 | 1 | 0.062 | 1.83 | 1.76 |
| Cs6–Cl20 | 3.597 | 1 | 0.060 | 1.83 | 1.76 |
| Cs6–Cl17 | 3.622 | 1 | 0.058 | 1.85 | 1.77 |
| Cs2–Cl15 | 3.697 | 1 | 0.051 | 1.89 | 1.81 |
| Cs3–Cl5 | 3.708 | 1 | 0.049 | 1.89 | 1.82 |
| Cs3–Cl14 | 3.708 | 1 | 0.049 | 1.89 | 1.82 |
| Cs4–Cl20 | 3.835 | 1 | 0.039 | 1.96 | 1.88 |
| Cs1–Cl20 | 3.929 | 1 | 0.032 | 2.00 | 1.93 |
| Cs7–Cl14 | 4.051 | 1 | 0.027 | 2.03 | 2.03 |
| Na5–Ag | 3.723 | 1 | 0.035 | 1.38 | 2.35 |
| Cs6–Cu | 3.934 | 1 | 0.035 | 2.01 | 1.93 |
| Cs8–Cu | 3.978 | 1 | 0.035 | 2.03 | 1.95 |
| Cs2–Cu | 4.100 | 1 | 0.033 | 2.05 | 2.05 |
| Cs1–Ag | 3.886 | 1 | 0.039 | 1.98 | 1.90 |
| Cs5–Ag | 4.070 | 1 | 0.032 | 2.04 | 2.04 |
| Cs7–Ag | 4.137 | 1 | 0.029 | 2.07 | 2.07 |
| Na5–Li | 3.595 | 1 | 0.033 | 1.40 | 2.19 |
| Na5–Cu | 3.693 | 1 | 0.032 | 1.37 | 2.33 |
| Cs8–Li | 3.971 | 1 | 0.027 | 2.18 | 1.79 |
| Cs4–Li | 4.168 | 1 | 0.021 | 2.25 | 1.92 |
| Cs7–Ga | 4.051 | 1 | 0.027 | 2.07 | 1.98 |
| Cs6–Ga | 4.277 | 1 | 0.023 | 2.14 | 2.14 |
| Cs8–Ga | 4.383 | 1 | 0.019 | 2.19 | 2.19 |
| Cs1–Cs3 | 4.161 | 1 | 0.024 | 2.08 | 2.08 |
| Cs4–Cs6 | 4.228 | 1 | 0.021 | 2.11 | 2.11 |
| Cs3–Cs5 | 4.305 | 1 | 0.018 | 2.15 | 2.15 |
| Cs2–Cs4 | 4.329 | 1 | 0.017 | 2.16 | 2.16 |
| Cs6–Cs8 | 4.513 | 1 | 0.014 | 2.26 | 2.26 |
| Cs5–Cs7 | 4.531 | 1 | 0.014 | 2.27 | 2.27 |
| Cs2–Cs8 | 4.586 | 1 | 0.013 | 2.29 | 2.29 |
| Cs3–Na6 | 3.928 | 1 | 0.016 | 2.32 | 1.61 |
| Cs8–Na4 | 4.017 | 1 | 0.013 | 2.41 | 1.61 |
| Cs7–Na6 | 4.022 | 1 | 0.018 | 2.37 | 1.65 |
| Cs6–Na6 | 4.131 | 1 | 0.017 | 2.44 | 1.69 |
| Cs5–Na8 | 4.137 | 1 | 0.020 | 2.36 | 1.78 |
| Cs3–Na4 | 4.155 | 1 | 0.017 | 2.41 | 1.75 |
| Cs2–Na7 | 4.160 | 1 | 0.015 | 2.41 | 1.75 |
| Cs8–Na8 | 4.240 | 1 | 0.018 | 2.46 | 1.78 |
| Cs7–Na2 | 4.258 | 1 | 0.019 | 2.34 | 1.92 |
| Cs2–Na4 | 4.264 | 1 | 0.019 | 2.39 | 1.88 |
| Cs2–Na8 | 4.299 | 1 | 0.017 | 2.45 | 1.85 |
| Cs1–Na6 | 4.304 | 1 | 0.021 | 2.32 | 1.98 |
| Cs7–Na7 | 4.306 | 1 | 0.017 | 2.45 | 1.85 |
| Cs4–Na2 | 4.308 | 1 | 0.018 | 2.46 | 1.85 |
| Cs5–Na2 | 4.309 | 1 | 0.020 | 2.37 | 1.94 |
| Cs5–Na4 | 4.317 | 1 | 0.018 | 2.46 | 1.86 |
| Cs3–Na8 | 4.318 | 1 | 0.019 | 2.37 | 1.94 |
| Cs8–Na5 | 4.336 | 1 | 0.014 | 2.51 | 1.82 |
| Cs8–Na6 | 4.343 | 1 | 0.015 | 2.43 | 1.91 |
| Cs4–Na5 | 4.422 | 1 | 0.014 | 2.52 | 1.90 |
| Cs5–Na1 | 4.426 | 1 | 0.015 | 2.61 | 1.81 |

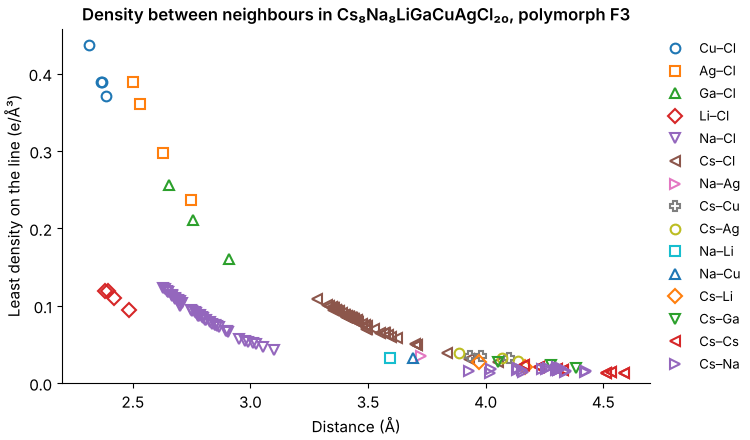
Ordering F3-21 (P1). The least electron density on the straight line between each pair of neighbours, against their distance.

This is the density in e/Å³ along the densest contact of each pair of elements, against the share of the way from the first atom to the second.

| Share | Cu–Cl, 2.31 Å | Ag–Cl, 2.50 Å | Ga–Cl, 2.65 Å | Li–Cl, 2.38 Å | Na–Cl, 2.63 Å | Cs–Cl, 3.28 Å | Na–Ag, 3.72 Å | Cs–Cu, 3.93 Å | Cs–Ag, 3.89 Å | Na–Li, 3.60 Å | Na–Cu, 3.69 Å | Cs–Li, 3.97 Å | Cs–Ga, 4.05 Å | Cs–Cs, 4.16 Å | Cs–Na, 4.30 Å |
| --- | --- | --- | --- | --- | --- | --- | --- | --- | --- | --- | --- | --- | --- | --- | --- |
| 0.15 | 28 | 18.6 | 19.3 | 2.14 | 8.01 | 11.8 | 2.21 | 4.97 | 5.26 | 2.58 | 2.3 | 4.75 | 4.33 | 3.84 | 3.33 |
| 0.20 | 11.1 | 11.3 | 5.54 | 0.7 | 2.87 | 3.09 | 0.521 | 1.67 | 1.73 | 0.634 | 0.546 | 1.62 | 1.53 | 1.43 | 1.29 |
| 0.25 | 4.19 | 5.47 | 1.8 | 0.261 | 1.02 | 1.47 | 0.139 | 0.855 | 0.894 | 0.171 | 0.144 | 0.83 | 0.778 | 0.717 | 0.619 |
| 0.30 | 1.71 | 2.46 | 0.757 | 0.136 | 0.391 | 0.846 | 0.0519 | 0.418 | 0.445 | 0.0596 | 0.0509 | 0.402 | 0.37 | 0.333 | 0.272 |
| 0.35 | 0.832 | 1.15 | 0.414 | 0.121 | 0.179 | 0.471 | 0.0359 | 0.193 | 0.209 | 0.0356 | 0.0331 | 0.184 | 0.167 | 0.147 | 0.115 |
| 0.40 | 0.519 | 0.618 | 0.289 | 0.151 | 0.125 | 0.256 | 0.0363 | 0.09 | 0.0987 | 0.0332 | 0.0336 | 0.0843 | 0.0748 | 0.0647 | 0.0517 |
| 0.45 | 0.437 | 0.421 | 0.256 | 0.213 | 0.14 | 0.149 | 0.0416 | 0.0482 | 0.053 | 0.0359 | 0.0399 | 0.0438 | 0.0381 | 0.0322 | 0.0292 |
| 0.50 | 0.477 | 0.392 | 0.279 | 0.312 | 0.2 | 0.11 | 0.0502 | 0.0358 | 0.0393 | 0.0397 | 0.0496 | 0.0298 | 0.0271 | 0.0237 | 0.0225 |
| 0.55 | 0.606 | 0.467 | 0.358 | 0.466 | 0.31 | 0.122 | 0.0642 | 0.0389 | 0.0439 | 0.0428 | 0.0629 | 0.0268 | 0.0302 | 0.0315 | 0.0215 |
| 0.60 | 0.82 | 0.635 | 0.512 | 0.696 | 0.491 | 0.186 | 0.0919 | 0.0534 | 0.0659 | 0.0447 | 0.083 | 0.0282 | 0.046 | 0.0631 | 0.0222 |
| 0.65 | 1.13 | 0.907 | 0.768 | 1.02 | 0.772 | 0.323 | 0.157 | 0.0857 | 0.122 | 0.0449 | 0.121 | 0.0309 | 0.0804 | 0.144 | 0.0235 |
| 0.70 | 1.52 | 1.29 | 1.15 | 1.44 | 1.18 | 0.583 | 0.325 | 0.154 | 0.263 | 0.0448 | 0.2 | 0.0336 | 0.149 | 0.329 | 0.0289 |
| 0.75 | 1.91 | 1.73 | 1.63 | 1.86 | 1.67 | 1.02 | 0.845 | 0.335 | 0.686 | 0.0505 | 0.432 | 0.0381 | 0.293 | 0.712 | 0.058 |
| 0.80 | 2.58 | 2.22 | 2.1 | 2.44 | 2.15 | 1.62 | 2.58 | 0.958 | 2.12 | 0.0972 | 1.27 | 0.0624 | 0.717 | 1.43 | 0.222 |
| 0.85 | 7.6 | 5.26 | 4.12 | 6.57 | 4.28 | 2.29 | 8.16 | 3.87 | 7.05 | 0.393 | 5.16 | 0.239 | 2.82 | 3.84 | 1.11 |

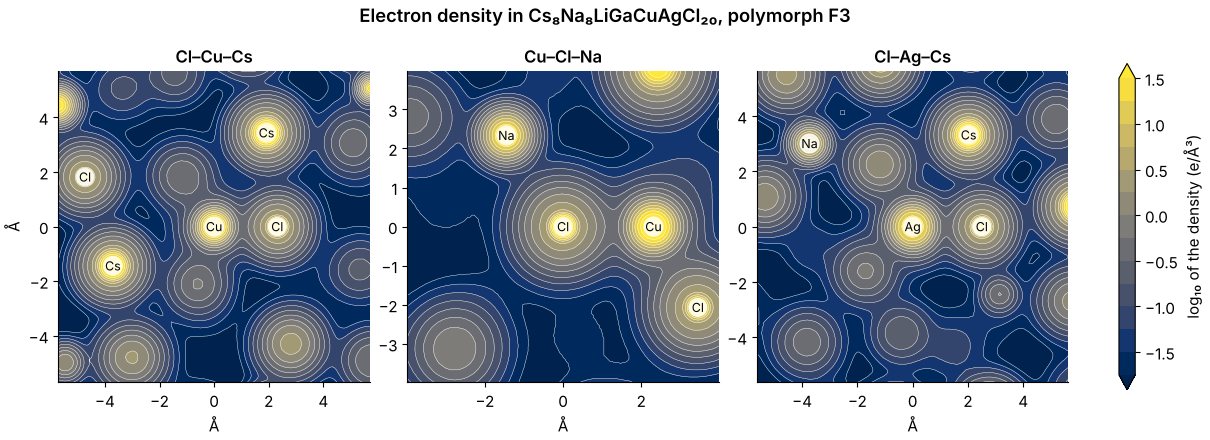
Ordering F3-21 (P1). The density of all electrons in planes through Cl–Cu–Cs, Cu–Cl–Na and Cl–Ag–Cs, with contours a quarter of a decade apart. Atoms within 0.35 Å of a plane are labelled.

The electron localisation function, ELF, is near 1 where electrons pair, 0.5 in a uniform gas, and near 0 between closed shells. It was found from the smooth valence orbitals on a grid of 56×60×80 points, so it is only qualitative near a nucleus, and means nothing inside the cores. These are its values along the same lines.

| Share | Cu–Cl | Ag–Cl | Ga–Cl | Li–Cl | Na–Cl | Cs–Cl | Na–Ag | Cs–Cu | Cs–Ag | Na–Li | Na–Cu | Cs–Li | Cs–Ga | Cs–Cs | Cs–Na |
| --- | --- | --- | --- | --- | --- | --- | --- | --- | --- | --- | --- | --- | --- | --- | --- |
| 0.25 | 0.11 | 0.59 | 0.18 | 0.15 | 0.33 | 0.90 | 0.08 | 0.90 | 0.90 | 0.12 | 0.09 | 0.90 | 0.90 | 0.90 | 0.88 |
| 0.30 | 0.15 | 0.48 | 0.20 | 0.02 | 0.19 | 0.89 | 0.01 | 0.84 | 0.84 | 0.01 | 0.01 | 0.83 | 0.83 | 0.83 | 0.77 |
| 0.35 | 0.14 | 0.31 | 0.18 | 0.04 | 0.03 | 0.82 | 0.01 | 0.66 | 0.68 | 0.01 | 0.01 | 0.63 | 0.67 | 0.67 | 0.43 |
| 0.40 | 0.11 | 0.17 | 0.19 | 0.24 | 0.03 | 0.56 | 0.02 | 0.25 | 0.28 | 0.02 | 0.02 | 0.23 | 0.27 | 0.27 | 0.09 |
| 0.45 | 0.17 | 0.12 | 0.25 | 0.62 | 0.12 | 0.18 | 0.03 | 0.05 | 0.05 | 0.03 | 0.03 | 0.04 | 0.04 | 0.03 | 0.02 |
| 0.50 | 0.38 | 0.20 | 0.37 | 0.79 | 0.50 | 0.06 | 0.04 | 0.02 | 0.02 | 0.04 | 0.04 | 0.02 | 0.02 | 0.01 | 0.01 |
| 0.55 | 0.65 | 0.45 | 0.58 | 0.84 | 0.77 | 0.11 | 0.06 | 0.04 | 0.04 | 0.04 | 0.06 | 0.02 | 0.03 | 0.03 | 0.02 |
| 0.60 | 0.81 | 0.70 | 0.76 | 0.87 | 0.85 | 0.42 | 0.07 | 0.07 | 0.07 | 0.04 | 0.07 | 0.02 | 0.16 | 0.25 | 0.02 |
| 0.65 | 0.86 | 0.83 | 0.84 | 0.88 | 0.88 | 0.72 | 0.11 | 0.12 | 0.13 | 0.04 | 0.09 | 0.02 | 0.39 | 0.66 | 0.01 |
| 0.70 | 0.86 | 0.85 | 0.87 | 0.87 | 0.89 | 0.84 | 0.19 | 0.15 | 0.20 | 0.02 | 0.11 | 0.02 | 0.47 | 0.83 | 0.01 |
| 0.75 | 0.82 | 0.83 | 0.86 | 0.84 | 0.88 | 0.87 | 0.33 | 0.17 | 0.32 | 0.01 | 0.14 | 0.01 | 0.31 | 0.89 | 0.01 |

| Pair | Mean ELF where the density is least |
| --- | --- |
| Cu–Cl | 0.17 |
| Ag–Cl | 0.14 |
| Ga–Cl | 0.21 |
| Li–Cl | 0.03 |
| Na–Cl | 0.02 |
| Cs–Cl | 0.04 |
| Na–Ag | 0.01 |
| Cs–Cu | 0.02 |
| Cs–Ag | 0.02 |
| Na–Li | 0.02 |
| Na–Cu | 0.01 |
| Cs–Li | 0.02 |
| Cs–Ga | 0.01 |
| Cs–Cs | 0.01 |
| Cs–Na | 0.01 |

Its maxima above 0.6 that lie over 0.45 Å from every nucleus mark bonding pairs, lone pairs, or the closed outer shell of an anion or a cation. One this close to a heavy atom can lie inside its core. In a void with almost no density the function is unreliable. Those over 0.5 Å beyond the nearest atom's covalent radius aren't listed. This is the highest beside each site.

| Nearest site | ELF | Fractional position | Distance (Å) | Next nearest | Its distance (Å) |
| --- | --- | --- | --- | --- | --- |
| Cs8 | 0.91 | 0.804 0.033 0.638 | 0.89 | Cl10 | 2.92 |
| Cs4 | 0.91 | 0.732 0.567 0.062 | 0.88 | Cl6 | 2.99 |
| Cs2 | 0.91 | 0.750 0.333 0.812 | 0.88 | Cl6 | 2.98 |
| Cs1 | 0.91 | 0.304 0.133 0.612 | 0.87 | Cl16 | 2.95 |
| Cs6 | 0.91 | 0.714 0.800 0.312 | 0.88 | Cl16 | 3.00 |
| Cs3 | 0.91 | 0.286 0.367 0.850 | 0.88 | Cl1 | 2.91 |
| Cs7 | 0.91 | 0.196 0.883 0.300 | 0.91 | Cl4 | 2.94 |
| Cs5 | 0.91 | 0.268 0.617 0.125 | 0.92 | Cl11 | 2.85 |
| Cl20 | 0.89 | 0.643 0.433 0.375 | 0.81 | Cu | 2.68 |
| Cl2 | 0.89 | 0.982 0.317 0.512 | 0.79 | Na5 | 2.30 |
| Cl9 | 0.89 | 0.304 0.217 0.375 | 0.79 | Cs1 | 2.69 |
| Cl14 | 0.89 | 0.304 0.633 0.550 | 0.79 | Na6 | 1.91 |
| Cl5 | 0.89 | 0.643 0.617 0.675 | 0.82 | Na4 | 1.98 |
| Cl11 | 0.89 | 0.571 0.683 0.212 | 0.79 | Na7 | 2.74 |
| Cl1 | 0.89 | 0.464 0.283 0.725 | 0.79 | Cu | 2.55 |
| Cl18 | 0.89 | 0.071 0.667 0.300 | 0.80 | Cs5 | 2.82 |
| Cl17 | 0.89 | 0.964 0.050 0.262 | 0.75 | Na3 | 2.15 |
| Cl15 | 0.89 | 0.661 0.167 0.200 | 0.79 | Li | 1.65 |
| Cl7 | 0.88 | 0.964 0.667 0.812 | 0.82 | Na1 | 2.08 |
| Cl13 | 0.88 | 0.054 0.283 0.100 | 0.79 | Na3 | 2.02 |
| Cl8 | 0.88 | 0.071 0.050 0.862 | 0.79 | Na1 | 2.06 |
| Cl16 | 0.88 | 0.429 0.000 0.462 | 0.76 | Na6 | 2.67 |
| Cl12 | 0.88 | 0.946 0.900 0.075 | 0.81 | Na3 | 2.01 |
| Cl19 | 0.88 | 0.339 0.867 0.825 | 0.80 | Na8 | 1.87 |
| Cl3 | 0.88 | 0.054 0.883 0.688 | 0.79 | Na1 | 1.99 |
| Cl10 | 0.88 | 0.768 0.950 0.838 | 0.78 | Na1 | 2.40 |
| Cl4 | 0.88 | 0.339 0.083 0.100 | 0.81 | Na2 | 1.86 |
| Cl6 | 0.88 | 0.589 0.433 0.950 | 0.80 | Cs2 | 2.67 |
| Ga | 0.76 | 0.911 0.733 0.538 | 1.49 | Cl5 | 2.92 |
| Ag | 0.63 | 0.375 0.533 0.312 | 0.52 | Cl11 | 2.04 |

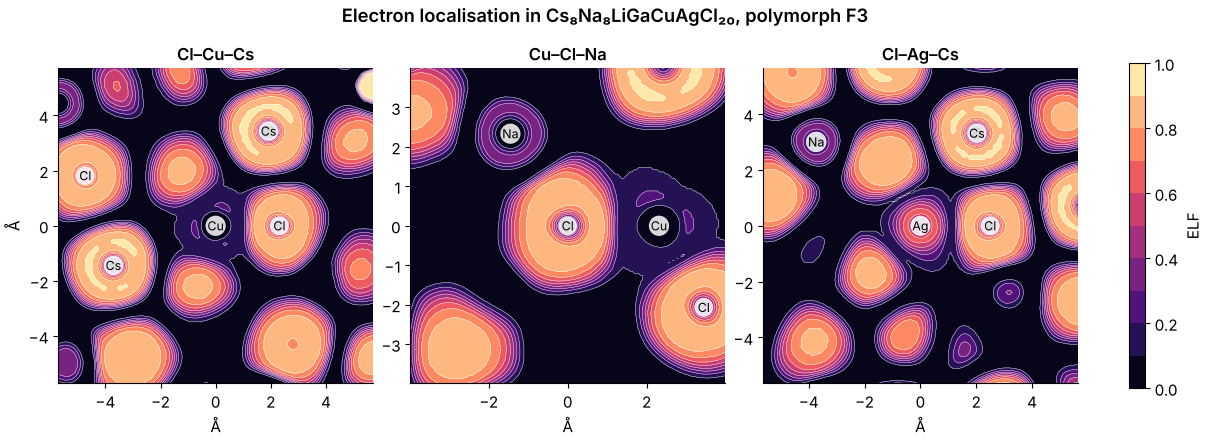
Ordering F3-21 (P1). The electron localisation function of the valence electrons in planes through Cl–Cu–Cs, Cu–Cl–Na and Cl–Ag–Cs. Atoms within 0.35 Å of a plane are labelled, and values inside their cores mean nothing. Any specks or ragged edges where the density is low are numerical noise.

VASP averages an electron's electrostatic energy in the smooth density over a small sphere round each nucleus. Between atoms of one element, a lower energy tends to bind the core electrons more tightly. It isn't a core level, which also feels exchange and correlation, and the true shape of the atom's own shells inside its sphere. So calculated core levels can split by more or less. These are VASP's values in eV, with the atoms in order of atomic number.

```
 average (electrostatic) potential at core
       1 -43.4606       2 -51.4209       3 -51.4499       4 -51.4481       5 -51.6750
       6 -51.5322       7 -51.5531       8 -51.5832       9 -51.5197      10-151.3273
      11-151.6106      12-150.7440      13-151.1811      14-151.4599      15-151.0635
      16-150.8942      17-150.8957      18-151.3877      19-151.1812      20-151.4909
      21-150.9161      22-150.8935      23-151.6690      24-151.2120      25-151.1850
      26-151.0882      27-151.2374      28-151.1420      29-151.4877      30 -60.7094
      31-118.5675      32 -96.3433      33 -75.7248      34 -75.9781      35 -75.9580
      36 -75.9725      37 -75.7824      38 -75.9380      39 -75.9110      40 -76.0555
```

| Site | Energy at the core (eV) | Below the element's mean (eV) | Madelung potential of the Bader charges (V) | Of the nominal charges (V) |
| --- | --- | --- | --- | --- |
| Cs1 | -75.725 | -0.19 | -6.40 | -7.57 |
| Cs2 | -75.978 | +0.06 | -5.86 | -6.93 |
| Cs3 | -75.958 | +0.04 | -5.98 | -7.13 |
| Cs4 | -75.972 | +0.06 | -5.76 | -6.84 |
| Cs5 | -75.782 | -0.13 | -6.01 | -7.18 |
| Cs6 | -75.938 | +0.02 | -5.70 | -6.65 |
| Cs7 | -75.911 | 0.00 | -6.01 | -7.12 |
| Cs8 | -76.055 | +0.14 | -5.52 | -6.51 |
| Na1 | -51.421 | -0.10 | -8.21 | -9.53 |
| Na2 | -51.450 | -0.07 | -8.01 | -9.44 |
| Na3 | -51.448 | -0.07 | -8.20 | -9.54 |
| Na4 | -51.675 | +0.15 | -7.59 | -8.79 |
| Na5 | -51.532 | +0.01 | -7.99 | -9.28 |
| Na6 | -51.553 | +0.03 | -7.95 | -9.38 |
| Na7 | -51.583 | +0.06 | -7.87 | -9.33 |
| Na8 | -51.520 | 0.00 | -7.90 | -9.32 |
| Li | -43.461 | 0.00 | -9.18 | -10.49 |
| Ga | -118.567 | 0.00 | -6.07 | -8.05 |
| Cu | -60.709 | 0.00 | -7.54 | -10.50 |
| Ag | -96.343 | 0.00 | -6.15 | -9.35 |
| Cl1 | -151.327 | +0.12 | +6.50 | +8.40 |
| Cl2 | -151.611 | +0.41 | +5.84 | +8.19 |
| Cl3 | -150.744 | -0.46 | +6.70 | +7.86 |
| Cl4 | -151.181 | -0.02 | +7.32 | +8.22 |
| Cl5 | -151.460 | +0.26 | +6.66 | +8.85 |
| Cl6 | -151.064 | -0.14 | +7.09 | +8.23 |
| Cl7 | -150.894 | -0.31 | +6.63 | +7.87 |
| Cl8 | -150.896 | -0.31 | +6.91 | +7.81 |
| Cl9 | -151.388 | +0.18 | +6.02 | +8.04 |
| Cl10 | -151.181 | -0.02 | +7.44 | +8.40 |
| Cl11 | -151.491 | +0.29 | +6.37 | +8.50 |
| Cl12 | -150.916 | -0.29 | +6.97 | +7.86 |
| Cl13 | -150.893 | -0.31 | +6.97 | +7.90 |
| Cl14 | -151.669 | +0.47 | +5.59 | +8.07 |
| Cl15 | -151.212 | +0.01 | +7.49 | +8.30 |
| Cl16 | -151.185 | -0.02 | +7.40 | +8.42 |
| Cl17 | -151.088 | -0.12 | +7.44 | +8.34 |
| Cl18 | -151.237 | +0.03 | +6.21 | +8.37 |
| Cl19 | -151.142 | -0.06 | +7.33 | +8.29 |
| Cl20 | -151.488 | +0.28 | +6.60 | +8.55 |

The Madelung potentials are Ewald sums over point charges at the other nuclei. A higher one binds electrons more tightly, but it leaves out the atom's own charge and the shapes of its neighbours, so it need not follow small shifts. Their energy, E = ½ Σ qV, is -2.86 eV per atom with the Bader charges and -4.17 with the nominal ones.

### Ordering F3-1 (P1)

The cell has 40 atoms, and these vectors in Å, which fix the axes x, y and z and all fractional coordinates: a₁ = (9.3235, -0.0373, 0.0512); a₂ = (-0.0148, 9.9049, 0.0356); a₃ = (4.1078, 1.8450, 12.5281). The density is that of r²SCAN+rVV10 in VASP at 600 eV, on a 2×2×2 mesh of k-points, and is tabulated on a grid of 160×180×240 points.

```
       N       E                     dE             d eps       ncg     rms          rms(c)
DAV:   1    -0.474025915830E+03   -0.47403E+03   -0.10063E+01  3920   0.132E+01    0.685E+00
DAV:   2    -0.473831362938E+03    0.19455E+00   -0.28337E+00  4568   0.122E+01    0.445E+00
DAV:   3    -0.473821774895E+03    0.95880E-02   -0.54286E-01  5120   0.306E+00    0.273E+00
DAV:   4    -0.473821166817E+03    0.60808E-03   -0.76511E-02  5044   0.101E+00    0.183E+00
DAV:   5    -0.473821644208E+03   -0.47739E-03   -0.26475E-02  4880   0.631E-01    0.133E+00
DAV:   6    -0.473822834543E+03   -0.11903E-02   -0.21190E-02  5172   0.520E-01    0.147E+00
DAV:   7    -0.473823748082E+03   -0.91354E-03   -0.97483E-03  5112   0.208E-01    0.135E+00
DAV:   8    -0.473821670292E+03    0.20778E-02   -0.53846E-03  4868   0.305E-01    0.341E-01
DAV:   9    -0.473821622999E+03    0.47294E-04   -0.29478E-03  4584   0.166E-01    0.278E-01
DAV:  10    -0.473821461307E+03    0.16169E-03   -0.16802E-04  4452   0.448E-02    0.206E-01
DAV:  11    -0.473821679906E+03   -0.21860E-03   -0.14676E-04  3456   0.570E-02    0.542E-01
DAV:  12    -0.473821709611E+03   -0.29705E-04   -0.67857E-05  3608   0.167E-02    0.615E-01
DAV:  13    -0.473821729596E+03   -0.19985E-04   -0.14688E-05  2584   0.170E-02    0.676E-01
DAV:  14    -0.473821720081E+03    0.95150E-05   -0.18451E-04  4120   0.367E-02    0.527E-01
DAV:  15    -0.473821615016E+03    0.10506E-03   -0.40663E-05  3296   0.230E-02    0.327E-01
DAV:  16    -0.473821572315E+03    0.42702E-04   -0.42592E-05  3392   0.142E-02    0.220E-01
DAV:  17    -0.473821548732E+03    0.23583E-04   -0.50057E-06  1960   0.936E-03    0.158E-01
DAV:  18    -0.473821520427E+03    0.28305E-04   -0.23344E-05  2688   0.157E-02    0.982E-02
DAV:  19    -0.473821506094E+03    0.14333E-04   -0.23352E-05  2288   0.139E-02    0.191E-02
DAV:  20    -0.473821504101E+03    0.19926E-05   -0.43176E-06  1872   0.104E-02
   1 F= -.47382150E+03 E0= -.47382150E+03  d E =-.106855E-22
```

This is critic2's table, with the atoms in order of atomic number. Volumes are in bohr³, each of 0.14818 Å³. The last column has the valence electrons in each basin, and the columns cp, ncp and mult, which label the sites, aren't used. Nor are Pop and Lap, the sums of the whole density and its Laplacian, which the cusps spoil.

```
* Integrated atomic properties
# Integrable properties 1 to 4
# Id   cp   ncp   Name  Z   mult     Volume            Pop             Lap          electrons
  1    1    1      Li   3   --   2.54494508E+01  2.09968477E+00 -3.38834771E-01  2.10007500E+00
  2    2    2      Na   11  --   6.67482431E+01  1.00945560E+01  6.13969191E-01  6.11715803E+00
  3    3    3      Na   11  --   6.71726618E+01  1.00663153E+01 -1.47434116E+00  6.12888326E+00
  4    4    4      Na   11  --   6.61405661E+01  1.00469763E+01  6.13698105E-01  6.11700883E+00
  5    5    5      Na   11  --   6.62251069E+01  1.02432440E+01 -8.89081765E-01  6.13053683E+00
  6    6    6      Na   11  --   6.47803129E+01  1.00938327E+01 -2.26024454E-01  6.13190109E+00
  7    7    7      Na   11  --   6.52209596E+01  1.00873743E+01  4.04288918E-01  6.11992802E+00
  8    8    8      Na   11  --   6.58985458E+01  1.01276969E+01 -5.27692309E-01  6.12911127E+00
  9    9    9      Na   11  --   6.45417704E+01  1.02136695E+01 -7.52069874E-01  6.13194960E+00
  10   10   10     Cl   17  --   2.16499132E+02  1.76276074E+01 -5.32102772E-01  7.78981532E+00
  11   11   11     Cl   17  --   2.13431818E+02  1.80170742E+01  6.34788169E-01  7.77368705E+00
  12   12   12     Cl   17  --   2.46750759E+02  1.77578584E+01 -3.68800891E-01  7.87360206E+00
  13   13   13     Cl   17  --   2.56933218E+02  1.83563066E+01 -1.87037715E+00  7.86847754E+00
  14   14   14     Cl   17  --   2.34590733E+02  1.75613687E+01 -1.47847979E+00  7.78740198E+00
  15   15   15     Cl   17  --   2.45157071E+02  1.85001846E+01 -1.82608751E+00  7.85027690E+00
  16   16   16     Cl   17  --   2.50606302E+02  1.81719110E+01 -2.74540032E-01  7.86470161E+00
  17   17   17     Cl   17  --   2.52694160E+02  1.94250030E+01  2.85387633E-01  7.86518949E+00
  18   18   18     Cl   17  --   2.25014893E+02  1.75626437E+01  4.06185238E-01  7.76850287E+00
  19   19   19     Cl   17  --   2.54822950E+02  1.77824914E+01 -3.86456843E-01  7.86753307E+00
  20   20   20     Cl   17  --   2.22217165E+02  1.77510208E+01 -1.95785533E+00  7.78283943E+00
  21   21   21     Cl   17  --   2.54190818E+02  1.75774968E+01  1.73321205E-01  7.86566432E+00
  22   22   22     Cl   17  --   2.49941673E+02  1.75641322E+01  4.07797267E-01  7.84652288E+00
  23   23   23     Cl   17  --   2.33323860E+02  1.74437242E+01 -1.30861509E+00  7.79298995E+00
  24   24   24     Cl   17  --   2.50413249E+02  1.78746113E+01  1.23664228E-01  7.86527466E+00
  25   25   25     Cl   17  --   2.34767781E+02  1.76092486E+01 -2.49188980E+00  7.86077534E+00
  26   26   26     Cl   17  --   2.44104981E+02  1.76796905E+01 -8.47239408E+00  7.84631512E+00
  27   27   27     Cl   17  --   2.19099733E+02  1.78049294E+01 -2.00030977E+00  7.75163033E+00
  28   28   28     Cl   17  --   2.63619449E+02  1.77702087E+01  1.96394070E+00  7.88299638E+00
  29   29   29     Cl   17  --   2.19384543E+02  1.78379128E+01  8.86842813E-01  7.75625741E+00
  30   30   30     Cu   29  --   9.96266074E+01  2.80775159E+01 -5.32288011E-02  1.03820268E+01
  31   31   31     Ga   31  --   1.69611373E+02  3.32407607E+01 -1.94020387E+00  1.22963358E+01
  32   32   32     Ag   47  --   1.51025001E+02  4.49365795E+01  1.47205074E+00  1.84548291E+01
  33   33   33     Cs   55  --   2.48399245E+02  5.24115966E+01  5.38558774E-01  8.15026201E+00
  34   34   34     Cs   55  --   2.50368216E+02  5.25843442E+01  6.48869609E-01  8.15541880E+00
  35   35   35     Cs   55  --   2.53725463E+02  5.61186037E+01  1.63696060E+00  8.14898734E+00
  36   36   36     Cs   55  --   2.57018926E+02  5.24684811E+01 -2.49887151E-01  8.14775725E+00
  37   37   37     Cs   55  --   2.59873622E+02  5.26089529E+01  7.32354286E-01  8.14852864E+00
  38   38   38     Cs   55  --   2.48786359E+02  5.69608349E+01  5.32623332E+00  8.14866043E+00
  39   39   39     Cs   55  --   2.56448636E+02  7.27135402E+01  1.23551209E+01  8.15040851E+00
  40   40   40     Cs   55  --   2.54580490E+02  5.27280526E+01  1.95241530E-01  8.14978020E+00
------------------------------------------------------------------------------------------------
  Sum                            7.78920584E+03  9.95598037E+02 -1.45759516E-11  3.14000001E+02
```

critic2 took 24.8 s, reading the grids included, with 16 threads (Intel(R) Xeon(R) Processor).

The basins hold 314.000 of the cell's 314 valence electrons, and fill 1154.24 of its 1154.24 Å³. An atom's charge is the valence count that the calculation gives it, less the electrons N in its basin. Its radius is that of a sphere of the basin's volume.

| Site | Atoms | Fractional position | Valence | N | Charge (e) | Volume (Å³) | Radius (Å) |
| --- | --- | --- | --- | --- | --- | --- | --- |
| Cs1 | 1 | 0.278 0.208 0.583 | 9 | 8.150 | +0.850 | 36.81 | 2.06 |
| Cs2 | 1 | 0.780 0.264 0.847 | 9 | 8.155 | +0.845 | 37.10 | 2.07 |
| Cs3 | 1 | 0.256 0.444 0.824 | 9 | 8.149 | +0.851 | 37.60 | 2.08 |
| Cs4 | 1 | 0.747 0.493 0.108 | 9 | 8.148 | +0.852 | 38.09 | 2.09 |
| Cs5 | 1 | 0.217 0.675 0.084 | 9 | 8.149 | +0.851 | 38.51 | 2.09 |
| Cs6 | 1 | 0.712 0.721 0.359 | 9 | 8.149 | +0.851 | 36.87 | 2.06 |
| Cs7 | 1 | 0.231 0.933 0.342 | 9 | 8.150 | +0.850 | 38.00 | 2.09 |
| Cs8 | 1 | 0.761 0.007 0.584 | 9 | 8.150 | +0.850 | 37.72 | 2.08 |
| Na1 | 1 | 0.998 0.854 0.842 | 7 | 6.117 | +0.883 | 9.89 | 1.33 |
| Na2 | 1 | 0.360 0.264 0.112 | 7 | 6.129 | +0.871 | 9.95 | 1.33 |
| Na3 | 1 | 0.998 0.081 0.087 | 7 | 6.117 | +0.883 | 9.80 | 1.33 |
| Na4 | 1 | 0.638 0.673 0.816 | 7 | 6.130 | +0.870 | 9.81 | 1.33 |
| Na5 | 1 | 0.618 0.915 0.066 | 7 | 6.132 | +0.868 | 9.60 | 1.32 |
| Na6 | 1 | 0.998 0.606 0.598 | 7 | 6.120 | +0.880 | 9.66 | 1.32 |
| Na7 | 1 | 0.388 0.022 0.856 | 7 | 6.129 | +0.871 | 9.77 | 1.33 |
| Na8 | 1 | 0.638 0.151 0.320 | 7 | 6.132 | +0.868 | 9.56 | 1.32 |
| Li | 1 | 0.317 0.792 0.614 | 3 | 2.100 | +0.900 | 3.77 | 0.97 |
| Ga | 1 | 0.000 0.338 0.355 | 13 | 12.296 | +0.704 | 25.13 | 1.82 |
| Cu | 1 | 0.699 0.400 0.581 | 11 | 10.382 | +0.618 | 14.76 | 1.52 |
| Ag | 1 | 0.314 0.519 0.367 | 19 | 18.455 | +0.545 | 22.38 | 1.75 |
| Cl1 | 1 | 0.532 0.240 0.710 | 7 | 7.790 | -0.790 | 32.08 | 1.97 |
| Cl2 | 1 | 0.945 0.326 0.579 | 7 | 7.774 | -0.774 | 31.63 | 1.96 |
| Cl3 | 1 | 0.079 0.879 0.617 | 7 | 7.874 | -0.874 | 36.56 | 2.06 |
| Cl4 | 1 | 0.320 0.016 0.067 | 7 | 7.869 | -0.869 | 38.07 | 2.09 |
| Cl5 | 1 | 0.695 0.620 0.618 | 7 | 7.787 | -0.787 | 34.76 | 2.02 |
| Cl6 | 1 | 0.500 0.472 0.968 | 7 | 7.850 | -0.850 | 36.33 | 2.05 |
| Cl7 | 1 | 0.920 0.588 0.826 | 7 | 7.865 | -0.865 | 37.14 | 2.07 |
| Cl8 | 1 | 0.107 0.111 0.858 | 7 | 7.865 | -0.865 | 37.45 | 2.08 |
| Cl9 | 1 | 0.373 0.286 0.309 | 7 | 7.769 | -0.769 | 33.34 | 2.00 |
| Cl10 | 1 | 0.683 0.922 0.856 | 7 | 7.867 | -0.867 | 37.76 | 2.08 |
| Cl11 | 1 | 0.475 0.707 0.214 | 7 | 7.783 | -0.783 | 32.93 | 1.99 |
| Cl12 | 1 | 0.896 0.820 0.068 | 7 | 7.866 | -0.866 | 37.67 | 2.08 |
| Cl13 | 1 | 0.084 0.347 0.101 | 7 | 7.846 | -0.846 | 37.04 | 2.07 |
| Cl14 | 1 | 0.309 0.575 0.552 | 7 | 7.793 | -0.793 | 34.58 | 2.02 |
| Cl15 | 1 | 0.682 0.152 0.113 | 7 | 7.865 | -0.865 | 37.11 | 2.07 |
| Cl16 | 1 | 0.484 0.953 0.478 | 7 | 7.861 | -0.861 | 34.79 | 2.03 |
| Cl17 | 1 | 0.904 0.039 0.310 | 7 | 7.846 | -0.846 | 36.17 | 2.05 |
| Cl18 | 1 | 0.052 0.617 0.366 | 7 | 7.752 | -0.752 | 32.47 | 1.98 |
| Cl19 | 1 | 0.336 0.788 0.790 | 7 | 7.883 | -0.883 | 39.06 | 2.10 |
| Cl20 | 1 | 0.692 0.367 0.412 | 7 | 7.756 | -0.756 | 32.51 | 1.98 |

For an error bar the charges were found again in r²SCAN with lighter settings: 500 eV, a 2×2×1 mesh, a grid of 128×144×192 points and no rVV10.

```
* Integrated atomic properties
# Integrable properties 1 to 4
# Id   cp   ncp   Name  Z   mult     Volume            Pop             Lap          electrons
  1    1    1      Li   3   --   2.56464275E+01  2.10058258E+00 -4.23713894E-01  2.10072140E+00
  2    2    2      Na   11  --   6.69151485E+01  1.00697621E+01  8.69160619E-01  6.11662306E+00
  3    3    3      Na   11  --   6.73469708E+01  1.01724173E+01 -2.00006938E+00  6.12833950E+00
  4    4    4      Na   11  --   6.63104491E+01  9.97454369E+00  1.04961666E+00  6.11653212E+00
  5    5    5      Na   11  --   6.63926063E+01  1.00613999E+01 -9.86698086E-01  6.13012209E+00
  6    6    6      Na   11  --   6.49507314E+01  1.00879802E+01 -3.66506979E-01  6.13155702E+00
  7    7    7      Na   11  --   6.53953138E+01  1.01380416E+01  7.95598471E-01  6.11946397E+00
  8    8    8      Na   11  --   6.60665441E+01  1.01419372E+01 -4.53293522E-01  6.12866479E+00
  9    9    9      Na   11  --   6.47275495E+01  1.00588899E+01 -6.08975078E-02  6.13156532E+00
  10   10   10     Cl   17  --   2.16421168E+02  1.73994964E+01  2.30978288E-01  7.79098523E+00
  11   11   11     Cl   17  --   2.13383339E+02  1.94725036E+01 -2.15212388E+00  7.77524298E+00
  12   12   12     Cl   17  --   2.46577902E+02  1.74629958E+01  3.60666746E-01  7.87443127E+00
  13   13   13     Cl   17  --   2.56757721E+02  1.84340076E+01  2.07372246E-02  7.86923810E+00
  14   14   14     Cl   17  --   2.34539819E+02  1.78635074E+01  5.87427603E+00  7.78797346E+00
  15   15   15     Cl   17  --   2.45037509E+02  1.93327363E+01  2.53773832E+00  7.85150394E+00
  16   16   16     Cl   17  --   2.50478402E+02  1.74385387E+01 -8.12338489E-01  7.86589798E+00
  17   17   17     Cl   17  --   2.52564676E+02  1.77637253E+01 -1.36610830E-01  7.86639233E+00
  18   18   18     Cl   17  --   2.24945352E+02  1.77044218E+01 -1.44818837E-01  7.77027201E+00
  19   19   19     Cl   17  --   2.54644496E+02  1.74409296E+01  4.50902153E-01  7.86822226E+00
  20   20   20     Cl   17  --   2.22124033E+02  1.86228596E+01 -3.89774170E+00  7.78430335E+00
  21   21   21     Cl   17  --   2.54056619E+02  1.81042219E+01  1.15637723E-01  7.86694611E+00
  22   22   22     Cl   17  --   2.49848453E+02  1.79704922E+01 -2.09205833E-01  7.84788900E+00
  23   23   23     Cl   17  --   2.33264703E+02  1.76112102E+01  2.51333559E-01  7.79422120E+00
  24   24   24     Cl   17  --   2.50248498E+02  1.81530909E+01 -2.97403919E-01  7.86617609E+00
  25   25   25     Cl   17  --   2.34668863E+02  1.87261259E+01  6.12103890E-01  7.86183681E+00
  26   26   26     Cl   17  --   2.44019479E+02  1.72873088E+01 -4.38116376E-01  7.84789027E+00
  27   27   27     Cl   17  --   2.18981403E+02  1.81096806E+01 -9.67077092E+00  7.75296621E+00
  28   28   28     Cl   17  --   2.63474882E+02  1.76739827E+01  1.80353726E-01  7.88360960E+00
  29   29   29     Cl   17  --   2.19353997E+02  1.74985064E+01  4.02203614E+00  7.75760204E+00
  30   30   30     Cu   29  --   9.96600341E+01  2.69500542E+01 -1.22307237E+00  1.03823814E+01
  31   31   31     Ga   31  --   1.69498535E+02  3.04322292E+01  1.81443810E+00  1.22941112E+01
  32   32   32     Ag   47  --   1.51126676E+02  4.48117666E+01  1.75560681E+00  1.84533175E+01
  33   33   33     Cs   55  --   2.48431428E+02  5.27436504E+01  6.61773066E-01  8.14814220E+00
  34   34   34     Cs   55  --   2.50446659E+02  5.31105543E+01  3.98054708E-02  8.15329658E+00
  35   35   35     Cs   55  --   2.53793082E+02  5.85384336E+01 -2.76579015E+00  8.14699816E+00
  36   36   36     Cs   55  --   2.57099284E+02  5.26812553E+01 -3.14765299E-01  8.14572248E+00
  37   37   37     Cs   55  --   2.59998519E+02  5.33745507E+01 -2.98290479E-01  8.14651807E+00
  38   38   38     Cs   55  --   2.48815455E+02  6.91840555E+01  5.68519993E+00  8.14651294E+00
  39   39   39     Cs   55  --   2.56554757E+02  5.17112219E+01  2.19498797E-01  8.14824882E+00
  40   40   40     Cs   55  --   2.54638357E+02  5.30137729E+01 -8.95233258E-01  8.14755282E+00
------------------------------------------------------------------------------------------------
  Sum                            7.78920584E+03  9.89427441E+02 -4.15607548E-11  3.13999992E+02
```

critic2 took 25.4 s, reading the grids included, with 16 threads (AMD EPYC).

Then they were found with those settings in the hybrid HSE06.

```
       N       E                     dE             d eps       ncg     rms          rms(c)
DAV:   1    -0.165795019097E+03   -0.16580E+03   -0.43980E+00  1928   0.105E+01    0.335E+01
DAV:   2    -0.165839698429E+03   -0.44679E-01   -0.45909E-01  1952   0.313E+00    0.283E+01
DAV:   3    -0.165834509861E+03    0.51886E-02   -0.39319E-02  2376   0.101E+00    0.229E+01
DAV:   4    -0.165832354300E+03    0.21556E-02   -0.95897E-03  1904   0.443E-01    0.176E+01
DAV:   5    -0.165831800765E+03    0.55353E-03   -0.24392E-03  1384   0.233E-01    0.134E+01
DAV:   6    -0.165831751826E+03    0.48940E-04   -0.13108E-03  1136   0.146E-01    0.103E+01
DAV:   7    -0.165831840493E+03   -0.88667E-04   -0.62586E-04   936   0.112E-01    0.783E+00
DAV:   8    -0.165831959943E+03   -0.11945E-03   -0.61728E-04  1016   0.109E-01    0.599E+00
DAV:   9    -0.165832071993E+03   -0.11205E-03   -0.36512E-04   872   0.875E-02    0.459E+00
DAV:  10    -0.165832162910E+03   -0.90916E-04   -0.27893E-04   864   0.783E-02    0.352E+00
DAV:  11    -0.165832231997E+03   -0.69088E-04   -0.20218E-04   848   0.660E-02    0.270E+00
DAV:  12    -0.165832280113E+03   -0.48115E-04   -0.12538E-04   832   0.556E-02    0.208E+00
DAV:  13    -0.165832314065E+03   -0.33953E-04   -0.91380E-05   832   0.473E-02    0.160E+00
DAV:  14    -0.165832338185E+03   -0.24119E-04   -0.70221E-05   832   0.403E-02
   1 F= -.16583234E+03 E0= -.16583234E+03  d E =-.217684E-30
```

```
* Integrated atomic properties
# Integrable properties 1 to 4
# Id   cp   ncp   Name  Z   mult     Volume            Pop             Lap          electrons
  1    1    1      Li   3   --   2.59448677E+01  2.10510704E+00 -4.90132189E-01  2.10509520E+00
  2    2    2      Na   11  --   6.72682627E+01  1.00725205E+01  8.30076734E-01  6.11928829E+00
  3    3    3      Na   11  --   6.77051226E+01  1.01755175E+01 -1.97403234E+00  6.13139596E+00
  4    4    4      Na   11  --   6.66583401E+01  9.97729872E+00  1.03596826E+00  6.11925835E+00
  5    5    5      Na   11  --   6.67402791E+01  1.00644784E+01 -9.54669312E-01  6.13303806E+00
  6    6    6      Na   11  --   6.52743390E+01  1.00910797E+01 -3.10455544E-01  6.13455868E+00
  7    7    7      Na   11  --   6.57356179E+01  1.01406674E+01  6.90831119E-01  6.12192427E+00
  8    8    8      Na   11  --   6.63928296E+01  1.01448110E+01 -3.81429137E-01  6.13139392E+00
  9    9    9      Na   11  --   6.50451934E+01  1.00618603E+01 -7.16138782E-02  6.13443903E+00
  10   10   10     Cl   17  --   2.16593511E+02  1.73964285E+01  2.27647765E-01  7.78764823E+00
  11   11   11     Cl   17  --   2.13977632E+02  1.94770991E+01 -2.07351396E+00  7.77975748E+00
  12   12   12     Cl   17  --   2.46515603E+02  1.74622026E+01  3.57717782E-01  7.87355774E+00
  13   13   13     Cl   17  --   2.56592263E+02  1.84326998E+01 -1.21863371E-02  7.86824441E+00
  14   14   14     Cl   17  --   2.34708056E+02  1.78596733E+01  5.69806053E+00  7.78386596E+00
  15   15   15     Cl   17  --   2.45056234E+02  1.93324948E+01  2.47990885E+00  7.85141712E+00
  16   16   16     Cl   17  --   2.50442146E+02  1.74384990E+01 -6.99766493E-01  7.86583014E+00
  17   17   17     Cl   17  --   2.52473131E+02  1.77631680E+01 -1.17001935E-01  7.86594956E+00
  18   18   18     Cl   17  --   2.25165961E+02  1.77070272E+01 -1.87198631E-01  7.77308713E+00
  19   19   19     Cl   17  --   2.54478635E+02  1.74393374E+01  4.29548392E-01  7.86678215E+00
  20   20   20     Cl   17  --   2.22267577E+02  1.86231839E+01 -4.24152470E+00  7.78464448E+00
  21   21   21     Cl   17  --   2.53945920E+02  1.81037039E+01  2.41807039E-01  7.86666035E+00
  22   22   22     Cl   17  --   2.50113840E+02  1.79760914E+01  1.58719987E-01  7.85385961E+00
  23   23   23     Cl   17  --   2.33512123E+02  1.76107854E+01  8.70461261E-02  7.79364627E+00
  24   24   24     Cl   17  --   2.50109889E+02  1.81521210E+01 -3.98582588E-01  7.86550459E+00
  25   25   25     Cl   17  --   2.34607835E+02  1.87254943E+01  5.93868930E-01  7.86111310E+00
  26   26   26     Cl   17  --   2.44227656E+02  1.72917969E+01 -4.01934780E-01  7.85269164E+00
  27   27   27     Cl   17  --   2.19571411E+02  1.81179515E+01 -9.33855710E+00  7.76123504E+00
  28   28   28     Cl   17  --   2.63342863E+02  1.76730629E+01  2.28297621E-01  7.88260359E+00
  29   29   29     Cl   17  --   2.20008376E+02  1.75034170E+01  3.39456015E+00  7.76254968E+00
  30   30   30     Cu   29  --   9.86446570E+01  2.69704257E+01 -1.06486477E+00  1.04018022E+01
  31   31   31     Ga   31  --   1.68150842E+02  3.03942843E+01  1.60800728E+00  1.22570799E+01
  32   32   32     Ag   47  --   1.50244813E+02  4.48126476E+01  2.08509114E+00  1.84542775E+01
  33   33   33     Cs   55  --   2.48112466E+02  5.27399517E+01  6.03387180E-01  8.14432498E+00
  34   34   34     Cs   55  --   2.50183930E+02  5.31068042E+01 -1.51928312E-02  8.14944197E+00
  35   35   35     Cs   55  --   2.53521770E+02  5.85354470E+01 -2.71479270E+00  8.14373514E+00
  36   36   36     Cs   55  --   2.56873660E+02  5.26781281E+01 -3.35736578E-01  8.14270496E+00
  37   37   37     Cs   55  --   2.59829702E+02  5.33717109E+01 -2.41076254E-01  8.14374973E+00
  38   38   38     Cs   55  --   2.48510993E+02  6.91805276E+01  5.91149145E+00  8.14286177E+00
  39   39   39     Cs   55  --   2.56306256E+02  5.17082136E+01  1.93216455E-01  8.14538340E+00
  40   40   40     Cs   55  --   2.54351241E+02  5.30099202E+01 -8.30990753E-01  8.14359021E+00
------------------------------------------------------------------------------------------------
  Sum                            7.78920584E+03  9.89427639E+02  2.49883447E-11  3.13999992E+02
```

The error bar is the root of the sum of the squares of the two changes in each element's mean. It covers the settings and the choice between these two functionals, and not the choice of how to divide space.

| Element | First run (e) | Lighter settings (e) | HSE06 (e) | ± |
| --- | --- | --- | --- | --- |
| Cs | +0.850 | +0.852 | +0.856 | 0.004 |
| Na | +0.874 | +0.875 | +0.872 | 0.003 |
| Li | +0.900 | +0.899 | +0.895 | 0.004 |
| Ga | +0.704 | +0.706 | +0.743 | 0.037 |
| Cu | +0.618 | +0.618 | +0.598 | 0.019 |
| Ag | +0.545 | +0.547 | +0.546 | 0.002 |
| Cl | -0.828 | -0.829 | -0.830 | 0.001 |

Hirshfeld's rule divides space otherwise. It shares the density at each point among the atoms in proportion to their free, neutral densities, and usually gives smaller charges. Here it was applied to the smooth valence density of the first run.

```
* Integrated atomic properties
# Integrable properties 1 to 4
# Id   cp   ncp   Name  Z   mult     Volume            Pop             Lap          electrons
  1    1    1      Li   3   --   1.18173178E+02  2.88875224E+00  1.63562834E+00  2.87031586E+00
  2    2    2      Na   11  --   1.59443352E+02  1.07613615E+01  1.29854351E+00  6.78051613E+00
  3    3    3      Na   11  --   1.59474379E+02  1.07279414E+01  1.22237474E+00  6.78595543E+00
  4    4    4      Na   11  --   1.59985166E+02  1.07247218E+01  1.33983765E+00  6.79073705E+00
  5    5    5      Na   11  --   1.57804056E+02  1.09017453E+01  1.21466170E+00  6.78445274E+00
  6    6    6      Na   11  --   1.56350052E+02  1.07540340E+01  1.20863109E+00  6.78750918E+00
  7    7    7      Na   11  --   1.49490860E+02  1.07722461E+01  1.35272798E+00  6.80064656E+00
  8    8    8      Na   11  --   1.57361495E+02  1.07848055E+01  1.21056637E+00  6.78176215E+00
  9    9    9      Na   11  --   1.50993089E+02  1.08890912E+01  1.24002362E+00  6.80224949E+00
  10   10   10     Cl   17  --   1.55264633E+02  1.70678049E+01 -1.12045439E+00  7.23204369E+00
  11   11   11     Cl   17  --   1.53731830E+02  1.74526577E+01 -1.17148781E+00  7.21122512E+00
  12   12   12     Cl   17  --   1.66071960E+02  1.71229271E+01 -1.40575308E+00  7.24531925E+00
  13   13   13     Cl   17  --   1.67133345E+02  1.77185380E+01 -1.37259752E+00  7.23492008E+00
  14   14   14     Cl   17  --   1.61399081E+02  1.69691145E+01 -1.09311439E+00  7.19697299E+00
  15   15   15     Cl   17  --   1.66909863E+02  1.79168806E+01 -1.29057531E+00  7.27111286E+00
  16   16   16     Cl   17  --   1.68460396E+02  1.75622784E+01 -1.36416077E+00  7.25917148E+00
  17   17   17     Cl   17  --   1.69574589E+02  1.88169538E+01 -1.36012476E+00  7.26119562E+00
  18   18   18     Cl   17  --   1.59205624E+02  1.70003863E+01 -1.15592710E+00  7.21038735E+00
  19   19   19     Cl   17  --   1.66045736E+02  1.71418723E+01 -1.36925572E+00  7.23120024E+00
  20   20   20     Cl   17  --   1.58992550E+02  1.72167337E+01 -1.15119732E+00  7.25263902E+00
  21   21   21     Cl   17  --   1.70257849E+02  1.69722312E+01 -1.34621235E+00  7.26439759E+00
  22   22   22     Cl   17  --   1.70155135E+02  1.69869182E+01 -1.31528859E+00  7.27293334E+00
  23   23   23     Cl   17  --   1.63201731E+02  1.68500186E+01 -1.22652511E+00  7.20571337E+00
  24   24   24     Cl   17  --   1.65163705E+02  1.72466951E+01 -1.35181668E+00  7.24155725E+00
  25   25   25     Cl   17  --   1.62305607E+02  1.69986049E+01 -1.37519224E+00  7.25683041E+00
  26   26   26     Cl   17  --   1.68604810E+02  1.71072523E+01 -1.29639896E+00  7.27755073E+00
  27   27   27     Cl   17  --   1.57892604E+02  1.72674848E+01 -1.18143524E+00  7.21779002E+00
  28   28   28     Cl   17  --   1.69519382E+02  1.71012197E+01 -1.46138578E+00  7.22042352E+00
  29   29   29     Cl   17  --   1.57280924E+02  1.72572488E+01 -1.13554394E+00  7.17722680E+00
  30   30   30     Cu   29  --   1.29488373E+02  2.85304140E+01  8.56378723E-02  1.08429313E+01
  31   31   31     Ga   31  --   2.07331846E+02  3.36761514E+01  9.89993960E-01  1.27313251E+01
  32   32   32     Ag   47  --   1.72965418E+02  4.52319842E+01  2.52095585E-02  1.87471397E+01
  33   33   33     Cs   55  --   3.23550626E+02  5.29986929E+01  1.62990192E+00  8.73336342E+00
  34   34   34     Cs   55  --   3.24363408E+02  5.31544083E+01  1.60877387E+00  8.72093210E+00
  35   35   35     Cs   55  --   3.30799283E+02  5.66842065E+01  1.55388794E+00  8.71103057E+00
  36   36   36     Cs   55  --   3.33217820E+02  5.30350310E+01  1.56653937E+00  8.71021862E+00
  37   37   37     Cs   55  --   3.35513230E+02  5.31737606E+01  1.56415462E+00  8.70924566E+00
  38   38   38     Cs   55  --   3.28209896E+02  5.75615275E+01  1.65624097E+00  8.74472021E+00
  39   39   39     Cs   55  --   3.29880568E+02  7.32781883E+01  1.56055200E+00  8.71178650E+00
  40   40   40     Cs   55  --   3.27638392E+02  5.32951518E+01  1.58055996E+00  8.71255211E+00
------------------------------------------------------------------------------------------------
  Sum                            7.78920584E+03  9.95598037E+02 -2.97413205E-11  3.14000001E+02
```

critic2 took 98.6 s, reading the grids included, with 16 threads (Intel(R) Xeon(R) Processor).

| Element | Valence | Mean N | Hirshfeld charge (e) | Bader charge (e) |
| --- | --- | --- | --- | --- |
| Cs | 9 | 8.719 | +0.281 | +0.850 |
| Na | 7 | 6.789 | +0.211 | +0.874 |
| Li | 3 | 2.870 | +0.130 | +0.900 |
| Ga | 13 | 12.731 | +0.269 | +0.704 |
| Cu | 11 | 10.843 | +0.157 | +0.618 |
| Ag | 19 | 18.747 | +0.253 | +0.545 |
| Cl | 7 | 7.237 | -0.237 | -0.828 |

The nominal charges are oxidation states that were assumed with the composition, and not calculated, so they need not be this structure's. Against them the mean Bader charges are Cs +0.85 for +1 (85%), Na +0.87 for +1 (87%), Li +0.90 for +1 (90%), Ga +0.70 for +1 (70%), Cu +0.62 for +1 (62%), Ag +0.55 for +1 (55%) and Cl -0.83 for -1 (83%).

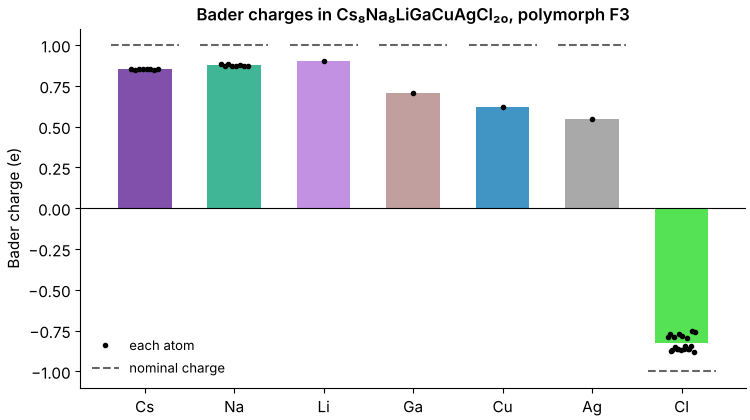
Ordering F3-1 (P1). The Bader charge of each atom (dots) and each element's mean (bars), with the assumed nominal charges (dashed).

Neighbours are pairs with no third atom in the sphere that they span, and within 1.2 times either atom's nearest distance, with each distance scaled by the two covalent radii. A contact with under a fifth of the density of the densest one between the same elements is left out, as is one whose line dips twice. Along each pair's straight line the density of all electrons was interpolated, and its least value found. That lies close to the bond critical point of an unbent bond. It is low where closed shells touch, and higher where electrons are shared. Its place divides the distance into two radii.

| Pair | Distance (Å) | In the cell | Least density (e/Å³) | First radius (Å) | Second radius (Å) |
| --- | --- | --- | --- | --- | --- |
| Cu–Cl5 | 2.289 | 1 | 0.459 | 1.05 | 1.24 |
| Cu–Cl1 | 2.328 | 1 | 0.420 | 1.07 | 1.26 |
| Cu–Cl20 | 2.346 | 1 | 0.405 | 1.08 | 1.27 |
| Cu–Cl2 | 2.398 | 1 | 0.367 | 1.10 | 1.29 |
| Ag–Cl9 | 2.546 | 1 | 0.353 | 1.25 | 1.30 |
| Ag–Cl14 | 2.590 | 1 | 0.323 | 1.27 | 1.32 |
| Ag–Cl11 | 2.614 | 1 | 0.305 | 1.28 | 1.33 |
| Ag–Cl18 | 2.637 | 1 | 0.295 | 1.29 | 1.34 |
| Ga–Cl20 | 2.757 | 1 | 0.212 | 1.27 | 1.49 |
| Ga–Cl18 | 2.843 | 1 | 0.181 | 1.31 | 1.54 |
| Ga–Cl2 | 2.854 | 1 | 0.176 | 1.31 | 1.54 |
| Li–Cl16 | 2.372 | 1 | 0.122 | 0.81 | 1.57 |
| Li–Cl3 | 2.374 | 1 | 0.125 | 0.81 | 1.57 |
| Li–Cl19 | 2.404 | 1 | 0.115 | 0.82 | 1.59 |
| Li–Cl14 | 2.411 | 1 | 0.112 | 0.82 | 1.59 |
| Na4–Cl6 | 2.630 | 1 | 0.122 | 1.08 | 1.55 |
| Na5–Cl15 | 2.632 | 1 | 0.123 | 1.08 | 1.55 |
| Na2–Cl6 | 2.636 | 1 | 0.121 | 1.08 | 1.56 |
| Na4–Cl5 | 2.650 | 1 | 0.118 | 1.09 | 1.56 |
| Na4–Cl10 | 2.652 | 1 | 0.118 | 1.09 | 1.56 |
| Na5–Cl10 | 2.654 | 1 | 0.117 | 1.09 | 1.57 |
| Na8–Cl15 | 2.655 | 1 | 0.117 | 1.09 | 1.57 |
| Na5–Cl11 | 2.660 | 1 | 0.112 | 1.09 | 1.57 |
| Na2–Cl4 | 2.661 | 1 | 0.116 | 1.09 | 1.57 |
| Na7–Cl4 | 2.672 | 1 | 0.112 | 1.10 | 1.58 |
| Na7–Cl19 | 2.679 | 1 | 0.110 | 1.10 | 1.58 |
| Na2–Cl9 | 2.693 | 1 | 0.107 | 1.10 | 1.59 |
| Na8–Cl17 | 2.697 | 1 | 0.107 | 1.11 | 1.59 |
| Na8–Cl16 | 2.699 | 1 | 0.104 | 1.11 | 1.59 |
| Na7–Cl1 | 2.721 | 1 | 0.097 | 1.12 | 1.61 |
| Na8–Cl20 | 2.722 | 1 | 0.098 | 1.12 | 1.61 |
| Na2–Cl13 | 2.757 | 1 | 0.094 | 1.13 | 1.63 |
| Na6–Cl5 | 2.765 | 1 | 0.091 | 1.13 | 1.63 |
| Na7–Cl8 | 2.767 | 1 | 0.091 | 1.13 | 1.63 |
| Na5–Cl12 | 2.773 | 1 | 0.090 | 1.14 | 1.64 |
| Na1–Cl7 | 2.781 | 1 | 0.087 | 1.14 | 1.64 |
| Na6–Cl14 | 2.795 | 1 | 0.086 | 1.15 | 1.65 |
| Na3–Cl17 | 2.798 | 1 | 0.083 | 1.15 | 1.65 |
| Na4–Cl7 | 2.798 | 1 | 0.085 | 1.15 | 1.65 |
| Na1–Cl8 | 2.799 | 1 | 0.084 | 1.15 | 1.65 |
| Na3–Cl13 | 2.804 | 1 | 0.082 | 1.15 | 1.65 |
| Na3–Cl12 | 2.812 | 1 | 0.081 | 1.15 | 1.66 |
| Na1–Cl3 | 2.823 | 1 | 0.079 | 1.16 | 1.67 |
| Na1–Cl12 | 2.827 | 1 | 0.079 | 1.16 | 1.67 |
| Na8–Cl9 | 2.853 | 1 | 0.074 | 1.17 | 1.68 |
| Na3–Cl8 | 2.859 | 1 | 0.073 | 1.14 | 1.72 |
| Na6–Cl7 | 2.867 | 1 | 0.073 | 1.15 | 1.72 |
| Na6–Cl2 | 2.874 | 1 | 0.069 | 1.18 | 1.70 |
| Na6–Cl3 | 2.874 | 1 | 0.071 | 1.15 | 1.72 |
| Na7–Cl10 | 2.921 | 1 | 0.064 | 1.17 | 1.75 |
| Na5–Cl4 | 2.950 | 1 | 0.060 | 1.18 | 1.77 |
| Na3–Cl15 | 2.961 | 1 | 0.057 | 1.18 | 1.78 |
| Na6–Cl18 | 2.961 | 1 | 0.057 | 1.18 | 1.78 |
| Na1–Cl10 | 2.972 | 1 | 0.056 | 1.19 | 1.78 |
| Na3–Cl4 | 3.011 | 1 | 0.051 | 1.20 | 1.81 |
| Na1–Cl19 | 3.107 | 1 | 0.042 | 1.24 | 1.86 |
| Na4–Cl19 | 3.140 | 1 | 0.040 | 1.26 | 1.88 |
| Cs1–Cl2 | 3.343 | 1 | 0.096 | 1.70 | 1.64 |
| Cs1–Cl1 | 3.356 | 1 | 0.096 | 1.71 | 1.64 |
| Cs6–Cl16 | 3.358 | 1 | 0.095 | 1.71 | 1.65 |
| Cs7–Cl17 | 3.362 | 1 | 0.094 | 1.71 | 1.65 |
| Cs8–Cl3 | 3.366 | 1 | 0.092 | 1.72 | 1.65 |
| Cs6–Cl18 | 3.367 | 1 | 0.091 | 1.72 | 1.65 |
| Cs1–Cl16 | 3.369 | 1 | 0.094 | 1.72 | 1.65 |
| Cs6–Cl11 | 3.373 | 1 | 0.093 | 1.72 | 1.65 |
| Cs2–Cl2 | 3.375 | 1 | 0.092 | 1.72 | 1.65 |
| Cs8–Cl16 | 3.375 | 1 | 0.092 | 1.72 | 1.65 |
| Cs2–Cl15 | 3.384 | 1 | 0.091 | 1.73 | 1.66 |
| Cs2–Cl1 | 3.385 | 1 | 0.090 | 1.73 | 1.66 |
| Cs5–Cl12 | 3.386 | 1 | 0.091 | 1.73 | 1.66 |
| Cs3–Cl1 | 3.387 | 1 | 0.090 | 1.73 | 1.66 |
| Cs2–Cl7 | 3.399 | 1 | 0.089 | 1.73 | 1.67 |
| Cs5–Cl11 | 3.400 | 1 | 0.088 | 1.73 | 1.67 |
| Cs6–Cl5 | 3.405 | 1 | 0.085 | 1.74 | 1.67 |
| Cs4–Cl11 | 3.408 | 1 | 0.087 | 1.74 | 1.67 |
| Cs8–Cl1 | 3.408 | 1 | 0.087 | 1.74 | 1.67 |
| Cs4–Cl15 | 3.411 | 1 | 0.087 | 1.74 | 1.67 |
| Cs7–Cl16 | 3.414 | 1 | 0.086 | 1.74 | 1.67 |
| Cs3–Cl19 | 3.417 | 1 | 0.085 | 1.74 | 1.67 |
| Cs4–Cl6 | 3.418 | 1 | 0.085 | 1.74 | 1.67 |
| Cs8–Cl17 | 3.425 | 1 | 0.085 | 1.75 | 1.68 |
| Cs4–Cl12 | 3.427 | 1 | 0.085 | 1.75 | 1.68 |
| Cs5–Cl13 | 3.428 | 1 | 0.085 | 1.75 | 1.68 |
| Cs3–Cl6 | 3.431 | 1 | 0.083 | 1.75 | 1.68 |
| Cs7–Cl11 | 3.431 | 1 | 0.083 | 1.75 | 1.68 |
| Cs5–Cl6 | 3.432 | 1 | 0.084 | 1.75 | 1.68 |
| Cs4–Cl13 | 3.434 | 1 | 0.083 | 1.75 | 1.68 |
| Cs2–Cl8 | 3.445 | 1 | 0.081 | 1.76 | 1.69 |
| Cs8–Cl10 | 3.445 | 1 | 0.081 | 1.76 | 1.69 |
| Cs1–Cl9 | 3.448 | 1 | 0.080 | 1.76 | 1.69 |
| Cs3–Cl7 | 3.448 | 1 | 0.080 | 1.76 | 1.69 |
| Cs7–Cl3 | 3.449 | 1 | 0.081 | 1.76 | 1.69 |
| Cs5–Cl4 | 3.455 | 1 | 0.079 | 1.76 | 1.69 |
| Cs7–Cl18 | 3.459 | 1 | 0.078 | 1.76 | 1.69 |
| Cs2–Cl6 | 3.467 | 1 | 0.078 | 1.77 | 1.70 |
| Cs7–Cl4 | 3.468 | 1 | 0.077 | 1.77 | 1.70 |
| Cs6–Cl20 | 3.475 | 1 | 0.075 | 1.77 | 1.70 |
| Cs2–Cl10 | 3.479 | 1 | 0.075 | 1.77 | 1.70 |
| Cs3–Cl8 | 3.486 | 1 | 0.076 | 1.78 | 1.71 |
| Cs6–Cl17 | 3.488 | 1 | 0.075 | 1.78 | 1.71 |
| Cs1–Cl8 | 3.495 | 1 | 0.074 | 1.78 | 1.71 |
| Cs3–Cl13 | 3.515 | 1 | 0.072 | 1.79 | 1.72 |
| Cs5–Cl18 | 3.534 | 1 | 0.068 | 1.80 | 1.73 |
| Cs3–Cl14 | 3.543 | 1 | 0.066 | 1.81 | 1.74 |
| Cs8–Cl2 | 3.568 | 1 | 0.064 | 1.82 | 1.75 |
| Cs4–Cl7 | 3.578 | 1 | 0.063 | 1.82 | 1.75 |
| Cs1–Cl14 | 3.606 | 1 | 0.059 | 1.84 | 1.77 |
| Cs1–Cl3 | 3.634 | 1 | 0.056 | 1.85 | 1.78 |
| Cs7–Cl9 | 3.656 | 1 | 0.054 | 1.86 | 1.79 |
| Cs6–Cl12 | 3.696 | 1 | 0.051 | 1.88 | 1.81 |
| Cs5–Cl19 | 3.721 | 1 | 0.049 | 1.90 | 1.82 |
| Cs8–Cl5 | 3.828 | 1 | 0.039 | 1.95 | 1.88 |
| Cs4–Cl20 | 3.929 | 1 | 0.033 | 2.00 | 1.93 |
| Cs6–Cl14 | 3.954 | 1 | 0.030 | 2.02 | 1.94 |
| Cs1–Cl20 | 3.993 | 1 | 0.028 | 2.04 | 1.96 |
| Cs4–Cl9 | 4.004 | 1 | 0.029 | 2.04 | 1.96 |
| Cs8–Cl20 | 4.114 | 1 | 0.025 | 2.06 | 2.06 |
| Ga–Ag | 3.493 | 1 | 0.063 | 1.71 | 1.78 |
| Na6–Cu | 3.523 | 1 | 0.040 | 1.34 | 2.18 |
| Cs2–Cu | 3.904 | 1 | 0.040 | 1.99 | 1.91 |
| Cs8–Cu | 3.935 | 1 | 0.036 | 2.01 | 1.93 |
| Cs6–Cu | 3.996 | 1 | 0.035 | 2.04 | 1.96 |
| Na6–Li | 3.562 | 1 | 0.036 | 1.39 | 2.17 |
| Na1–Li | 3.653 | 1 | 0.030 | 1.39 | 2.26 |
| Na6–Ag | 3.741 | 1 | 0.031 | 1.38 | 2.36 |
| Cs1–Ag | 3.846 | 1 | 0.040 | 1.96 | 1.88 |
| Cs7–Ag | 4.156 | 1 | 0.029 | 2.08 | 2.08 |
| Cs6–Ag | 4.165 | 1 | 0.026 | 2.12 | 2.04 |
| Cs5–Ag | 4.223 | 1 | 0.027 | 2.11 | 2.11 |
| Na4–Na6 | 3.820 | 1 | 0.031 | 2.37 | 1.45 |
| Na1–Na4 | 3.925 | 1 | 0.028 | 1.45 | 2.47 |
| Cs7–Li | 4.010 | 1 | 0.027 | 2.17 | 1.84 |
| Cs3–Li | 4.030 | 1 | 0.024 | 2.22 | 1.81 |
| Cs1–Li | 4.111 | 1 | 0.026 | 2.18 | 1.93 |
| Cs8–Ga | 4.217 | 1 | 0.021 | 2.15 | 2.07 |
| Cs5–Ga | 4.495 | 1 | 0.017 | 2.25 | 2.25 |
| Cs7–Ga | 4.566 | 1 | 0.015 | 2.28 | 2.28 |
| Cs1–Cs3 | 4.188 | 1 | 0.022 | 2.09 | 2.09 |
| Cs4–Cs6 | 4.225 | 1 | 0.021 | 2.11 | 2.11 |
| Cs2–Cs4 | 4.344 | 1 | 0.017 | 2.17 | 2.17 |
| Cs3–Cs5 | 4.345 | 1 | 0.017 | 2.17 | 2.17 |
| Cs6–Cs8 | 4.518 | 1 | 0.014 | 2.26 | 2.26 |
| Cs5–Cs7 | 4.583 | 1 | 0.013 | 2.29 | 2.29 |
| Cs4–Na8 | 3.984 | 1 | 0.015 | 2.35 | 1.63 |
| Cs7–Na2 | 4.045 | 1 | 0.015 | 2.39 | 1.66 |
| Cs8–Na4 | 4.083 | 1 | 0.015 | 2.41 | 1.67 |
| Cs8–Na8 | 4.094 | 1 | 0.019 | 2.37 | 1.72 |
| Cs1–Na8 | 4.128 | 1 | 0.017 | 2.39 | 1.73 |
| Cs2–Na5 | 4.131 | 1 | 0.019 | 2.35 | 1.78 |
| Cs3–Na4 | 4.178 | 1 | 0.016 | 2.42 | 1.75 |
| Cs8–Na7 | 4.181 | 1 | 0.016 | 2.47 | 1.71 |
| Cs5–Na7 | 4.184 | 1 | 0.015 | 2.38 | 1.80 |
| Cs4–Na2 | 4.236 | 1 | 0.017 | 2.41 | 1.82 |
| Cs1–Na7 | 4.255 | 1 | 0.018 | 2.43 | 1.83 |
| Cs7–Na8 | 4.268 | 1 | 0.016 | 2.43 | 1.84 |
| Cs2–Na4 | 4.275 | 1 | 0.019 | 2.35 | 1.92 |
| Cs7–Na5 | 4.294 | 1 | 0.017 | 2.45 | 1.85 |
| Cs5–Na2 | 4.299 | 1 | 0.020 | 2.36 | 1.93 |
| Cs6–Na8 | 4.304 | 1 | 0.021 | 2.37 | 1.94 |
| Cs2–Na7 | 4.324 | 1 | 0.017 | 2.46 | 1.86 |
| Cs7–Na6 | 4.355 | 1 | 0.014 | 2.53 | 1.83 |
| Cs2–Na6 | 4.370 | 1 | 0.017 | 2.53 | 1.84 |

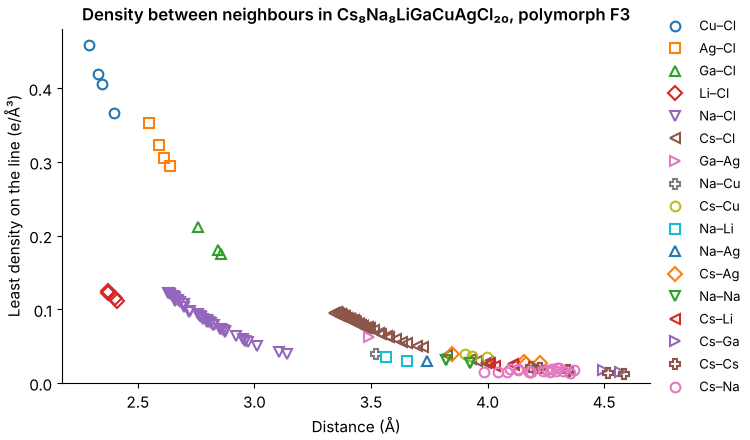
Ordering F3-1 (P1). The least electron density on the straight line between each pair of neighbours, against their distance.

This is the density in e/Å³ along the densest contact of each pair of elements, against the share of the way from the first atom to the second.

| Share | Cu–Cl, 2.29 Å | Ag–Cl, 2.55 Å | Ga–Cl, 2.76 Å | Li–Cl, 2.37 Å | Na–Cl, 2.63 Å | Cs–Cl, 3.36 Å | Ga–Ag, 3.49 Å | Na–Cu, 3.52 Å | Cs–Cu, 3.90 Å | Na–Li, 3.56 Å | Na–Ag, 3.74 Å | Cs–Ag, 3.85 Å | Na–Na, 3.82 Å | Cs–Li, 4.01 Å | Cs–Ga, 4.22 Å | Cs–Cs, 4.19 Å | Cs–Na, 4.30 Å |
| --- | --- | --- | --- | --- | --- | --- | --- | --- | --- | --- | --- | --- | --- | --- | --- | --- | --- |
| 0.15 | 28.7 | 18.1 | 16.7 | 2.16 | 7.98 | 10.7 | 5.88 | 2.81 | 5.15 | 2.68 | 2.17 | 5.53 | 1.97 | 4.54 | 3.62 | 3.74 | 3.32 |
| 0.20 | 11.6 | 10.8 | 4.58 | 0.712 | 2.85 | 2.83 | 1.41 | 0.707 | 1.71 | 0.666 | 0.508 | 1.78 | 0.451 | 1.58 | 1.37 | 1.4 | 1.29 |
| 0.25 | 4.39 | 5.1 | 1.49 | 0.268 | 1.02 | 1.38 | 0.52 | 0.195 | 0.88 | 0.182 | 0.133 | 0.923 | 0.12 | 0.802 | 0.671 | 0.697 | 0.62 |
| 0.30 | 1.8 | 2.26 | 0.628 | 0.141 | 0.388 | 0.787 | 0.26 | 0.0688 | 0.435 | 0.0638 | 0.0479 | 0.466 | 0.0481 | 0.384 | 0.303 | 0.32 | 0.272 |
| 0.35 | 0.876 | 1.05 | 0.354 | 0.127 | 0.178 | 0.428 | 0.151 | 0.0418 | 0.204 | 0.0383 | 0.0316 | 0.221 | 0.035 | 0.174 | 0.13 | 0.139 | 0.115 |
| 0.40 | 0.547 | 0.562 | 0.245 | 0.158 | 0.124 | 0.228 | 0.0959 | 0.0407 | 0.0963 | 0.0358 | 0.0314 | 0.105 | 0.0337 | 0.0795 | 0.0563 | 0.0606 | 0.0514 |
| 0.45 | 0.46 | 0.382 | 0.213 | 0.222 | 0.139 | 0.131 | 0.0697 | 0.0474 | 0.0527 | 0.0388 | 0.0362 | 0.0556 | 0.0343 | 0.0418 | 0.0286 | 0.0301 | 0.0286 |
| 0.50 | 0.499 | 0.357 | 0.229 | 0.324 | 0.199 | 0.0969 | 0.0633 | 0.0585 | 0.0398 | 0.043 | 0.0444 | 0.0403 | 0.0343 | 0.0292 | 0.0208 | 0.0223 | 0.0216 |
| 0.55 | 0.631 | 0.428 | 0.295 | 0.481 | 0.307 | 0.11 | 0.0747 | 0.0738 | 0.0432 | 0.0466 | 0.0581 | 0.0447 | 0.033 | 0.0271 | 0.0234 | 0.03 | 0.0205 |
| 0.60 | 0.848 | 0.59 | 0.431 | 0.714 | 0.485 | 0.17 | 0.114 | 0.0986 | 0.0582 | 0.0486 | 0.0853 | 0.0684 | 0.0314 | 0.029 | 0.0357 | 0.0603 | 0.0211 |
| 0.65 | 1.16 | 0.858 | 0.666 | 1.04 | 0.762 | 0.3 | 0.211 | 0.145 | 0.0914 | 0.049 | 0.149 | 0.13 | 0.0321 | 0.0321 | 0.0632 | 0.138 | 0.0225 |
| 0.70 | 1.55 | 1.24 | 1.03 | 1.46 | 1.16 | 0.55 | 0.464 | 0.245 | 0.162 | 0.049 | 0.314 | 0.283 | 0.0453 | 0.035 | 0.12 | 0.318 | 0.028 |
| 0.75 | 1.93 | 1.69 | 1.51 | 1.88 | 1.65 | 0.981 | 1.2 | 0.544 | 0.349 | 0.055 | 0.821 | 0.735 | 0.118 | 0.0393 | 0.243 | 0.695 | 0.0574 |
| 0.80 | 2.63 | 2.17 | 2.01 | 2.47 | 2.13 | 1.59 | 3.46 | 1.61 | 0.994 | 0.104 | 2.52 | 2.23 | 0.45 | 0.0619 | 0.587 | 1.4 | 0.221 |
| 0.85 | 7.97 | 4.86 | 3.55 | 6.7 | 4.24 | 2.25 | 9.83 | 6.38 | 4 | 0.412 | 8.03 | 7.3 | 1.97 | 0.229 | 2.3 | 3.74 | 1.11 |

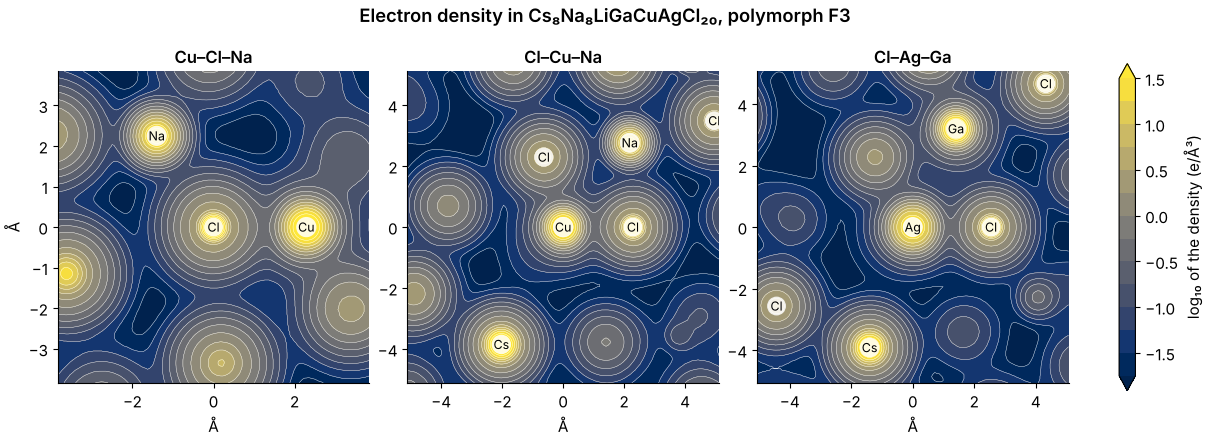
Ordering F3-1 (P1). The density of all electrons in planes through Cu–Cl–Na, Cl–Cu–Na and Cl–Ag–Ga, with contours a quarter of a decade apart. Atoms within 0.35 Å of a plane are labelled.

The electron localisation function, ELF, is near 1 where electrons pair, 0.5 in a uniform gas, and near 0 between closed shells. It was found from the smooth valence orbitals on a grid of 56×60×80 points, so it is only qualitative near a nucleus, and means nothing inside the cores. These are its values along the same lines.

| Share | Cu–Cl | Ag–Cl | Ga–Cl | Li–Cl | Na–Cl | Cs–Cl | Ga–Ag | Na–Cu | Cs–Cu | Na–Li | Na–Ag | Cs–Ag | Na–Na | Cs–Li | Cs–Ga | Cs–Cs | Cs–Na |
| --- | --- | --- | --- | --- | --- | --- | --- | --- | --- | --- | --- | --- | --- | --- | --- | --- | --- |
| 0.25 | 0.11 | 0.59 | 0.20 | 0.24 | 0.33 | 0.90 | 0.25 | 0.13 | 0.90 | 0.13 | 0.08 | 0.90 | 0.05 | 0.90 | 0.89 | 0.89 | 0.88 |
| 0.30 | 0.15 | 0.47 | 0.21 | 0.00 | 0.19 | 0.89 | 0.32 | 0.01 | 0.84 | 0.01 | 0.01 | 0.85 | 0.01 | 0.82 | 0.81 | 0.83 | 0.77 |
| 0.35 | 0.14 | 0.30 | 0.19 | 0.03 | 0.04 | 0.81 | 0.38 | 0.01 | 0.65 | 0.01 | 0.01 | 0.71 | 0.01 | 0.61 | 0.59 | 0.65 | 0.44 |
| 0.40 | 0.11 | 0.16 | 0.20 | 0.29 | 0.01 | 0.54 | 0.22 | 0.02 | 0.24 | 0.02 | 0.02 | 0.34 | 0.02 | 0.20 | 0.18 | 0.24 | 0.09 |
| 0.45 | 0.17 | 0.11 | 0.22 | 0.63 | 0.15 | 0.15 | 0.09 | 0.04 | 0.04 | 0.03 | 0.03 | 0.06 | 0.03 | 0.04 | 0.03 | 0.03 | 0.02 |
| 0.50 | 0.40 | 0.18 | 0.31 | 0.80 | 0.50 | 0.05 | 0.06 | 0.06 | 0.02 | 0.03 | 0.04 | 0.02 | 0.03 | 0.02 | 0.01 | 0.01 | 0.01 |
| 0.55 | 0.65 | 0.43 | 0.52 | 0.85 | 0.75 | 0.11 | 0.07 | 0.07 | 0.04 | 0.04 | 0.05 | 0.04 | 0.03 | 0.02 | 0.02 | 0.03 | 0.01 |
| 0.60 | 0.80 | 0.71 | 0.72 | 0.87 | 0.84 | 0.43 | 0.10 | 0.09 | 0.07 | 0.04 | 0.07 | 0.09 | 0.02 | 0.02 | 0.09 | 0.23 | 0.02 |
| 0.65 | 0.85 | 0.83 | 0.83 | 0.88 | 0.87 | 0.74 | 0.17 | 0.11 | 0.11 | 0.04 | 0.11 | 0.15 | 0.01 | 0.03 | 0.28 | 0.64 | 0.01 |
| 0.70 | 0.85 | 0.86 | 0.87 | 0.88 | 0.88 | 0.85 | 0.26 | 0.12 | 0.15 | 0.02 | 0.18 | 0.22 | 0.01 | 0.02 | 0.42 | 0.82 | 0.01 |
| 0.75 | 0.81 | 0.84 | 0.86 | 0.84 | 0.87 | 0.88 | 0.41 | 0.16 | 0.17 | 0.02 | 0.33 | 0.34 | 0.06 | 0.01 | 0.33 | 0.89 | 0.01 |

| Pair | Mean ELF where the density is least |
| --- | --- |
| Cu–Cl | 0.19 |
| Ag–Cl | 0.14 |
| Ga–Cl | 0.20 |
| Li–Cl | 0.02 |
| Na–Cl | 0.02 |
| Cs–Cl | 0.04 |
| Ga–Ag | 0.06 |
| Na–Cu | 0.02 |
| Cs–Cu | 0.02 |
| Na–Li | 0.01 |
| Na–Ag | 0.01 |
| Cs–Ag | 0.02 |
| Na–Na | 0.02 |
| Cs–Li | 0.02 |
| Cs–Ga | 0.01 |
| Cs–Cs | 0.01 |
| Cs–Na | 0.01 |

Its maxima above 0.6 that lie over 0.45 Å from every nucleus mark bonding pairs, lone pairs, or the closed outer shell of an anion or a cation. One this close to a heavy atom can lie inside its core. In a void with almost no density the function is unreliable. Those over 0.5 Å beyond the nearest atom's covalent radius aren't listed. This is the highest beside each site.

| Nearest site | ELF | Fractional position | Distance (Å) | Next nearest | Its distance (Å) |
| --- | --- | --- | --- | --- | --- |
| Cs4 | 0.91 | 0.714 0.567 0.075 | 0.91 | Cl11 | 2.92 |
| Cs5 | 0.91 | 0.250 0.600 0.112 | 0.88 | Cl6 | 2.94 |
| Cs3 | 0.91 | 0.268 0.367 0.862 | 0.89 | Cl8 | 2.95 |
| Cs6 | 0.91 | 0.696 0.800 0.325 | 0.88 | Cl16 | 2.96 |
| Cs7 | 0.91 | 0.214 0.900 0.288 | 0.89 | Cl4 | 2.85 |
| Cs8 | 0.91 | 0.786 0.033 0.638 | 0.89 | Cl10 | 2.82 |
| Cs2 | 0.91 | 0.768 0.333 0.800 | 0.89 | Cl2 | 2.90 |
| Cs1 | 0.91 | 0.232 0.183 0.538 | 0.90 | Cl9 | 2.94 |
| Cl5 | 0.89 | 0.661 0.667 0.575 | 0.83 | Cu | 2.66 |
| Cl20 | 0.89 | 0.679 0.433 0.375 | 0.80 | Cu | 2.79 |
| Cl14 | 0.89 | 0.339 0.517 0.588 | 0.80 | Li | 2.80 |
| Cl9 | 0.89 | 0.375 0.283 0.250 | 0.78 | Na2 | 1.92 |
| Cl2 | 0.89 | 0.929 0.250 0.612 | 0.81 | Cu | 2.72 |
| Cl18 | 0.89 | 0.000 0.617 0.425 | 0.79 | Na6 | 2.29 |
| Cl1 | 0.89 | 0.464 0.283 0.738 | 0.79 | Cs3 | 2.60 |
| Cl3 | 0.89 | 0.089 0.950 0.575 | 0.82 | Li | 2.78 |
| Cl19 | 0.89 | 0.393 0.733 0.800 | 0.78 | Na4 | 2.43 |
| Cl11 | 0.89 | 0.554 0.683 0.212 | 0.77 | Na5 | 2.72 |
| Cl7 | 0.88 | 0.964 0.650 0.838 | 0.80 | Na1 | 2.06 |
| Cl12 | 0.88 | 0.929 0.883 0.088 | 0.80 | Na3 | 2.05 |
| Cl13 | 0.88 | 0.036 0.283 0.100 | 0.78 | Na3 | 2.08 |
| Cl17 | 0.88 | 0.964 0.050 0.250 | 0.82 | Na3 | 2.08 |
| Cl15 | 0.88 | 0.661 0.150 0.175 | 0.78 | Na8 | 1.88 |
| Cl8 | 0.88 | 0.071 0.050 0.838 | 0.81 | Na1 | 2.04 |
| Cl4 | 0.88 | 0.375 0.967 0.088 | 0.79 | Na5 | 2.26 |
| Cl16 | 0.88 | 0.571 0.933 0.462 | 0.81 | Na8 | 2.60 |
| Cl10 | 0.88 | 0.679 0.850 0.838 | 0.79 | Na4 | 1.87 |
| Cl6 | 0.88 | 0.571 0.467 0.988 | 0.79 | Cs4 | 2.67 |
| Ag | 0.63 | 0.357 0.550 0.338 | 0.52 | Cl11 | 2.11 |
| Ga | 0.63 | 0.089 0.233 0.350 | 1.33 | Cl9 | 2.56 |

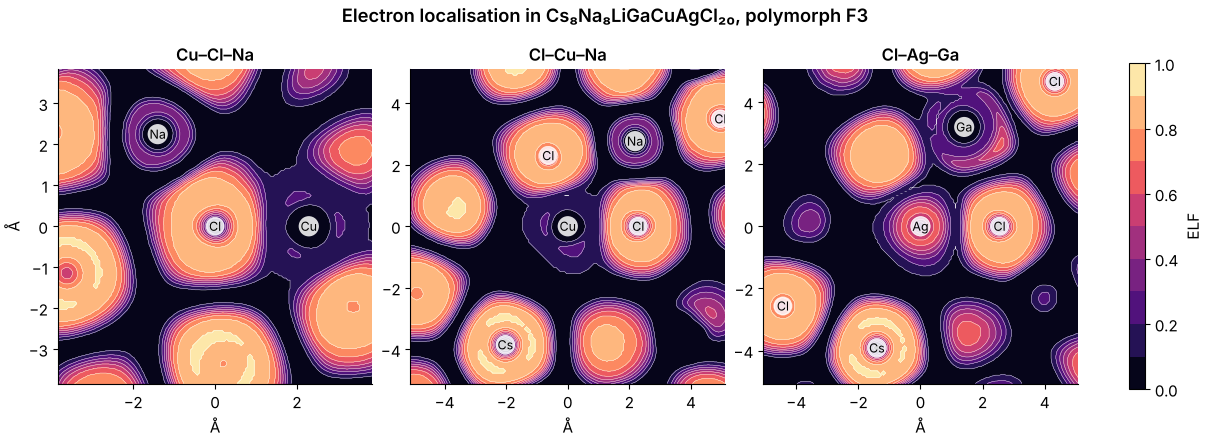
Ordering F3-1 (P1). The electron localisation function of the valence electrons in planes through Cu–Cl–Na, Cl–Cu–Na and Cl–Ag–Ga. Atoms within 0.35 Å of a plane are labelled, and values inside their cores mean nothing. Any specks or ragged edges where the density is low are numerical noise.

VASP averages an electron's electrostatic energy in the smooth density over a small sphere round each nucleus. Between atoms of one element, a lower energy tends to bind the core electrons more tightly. It isn't a core level, which also feels exchange and correlation, and the true shape of the atom's own shells inside its sphere. So calculated core levels can split by more or less. These are VASP's values in eV, with the atoms in order of atomic number.

```
 average (electrostatic) potential at core
       1 -43.3310       2 -51.4921       3 -51.6341       4 -51.3870       5 -51.5731
       6 -51.4961       7 -51.6025       8 -51.6325       9 -51.6166      10-151.4454
      11-151.5296      12-151.0993      13-151.2145      14-151.3886      15-151.0985
      16-150.9265      17-150.9296      18-151.5844      19-151.2428      20-151.3438
      21-150.8937      22-150.9138      23-151.4290      24-151.1044      25-151.2269
      26-150.8574      27-151.4863      28-151.2273      29-151.7470      30 -60.7180
      31-118.7012      32 -96.4310      33 -75.9647      34 -75.8208      35 -75.9205
      36 -76.0429      37 -76.0151      38 -75.8165      39 -76.0032      40 -76.0017
```

| Site | Energy at the core (eV) | Below the element's mean (eV) | Madelung potential of the Bader charges (V) | Of the nominal charges (V) |
| --- | --- | --- | --- | --- |
| Cs1 | -75.965 | +0.02 | -5.93 | -6.92 |
| Cs2 | -75.821 | -0.13 | -6.03 | -7.21 |
| Cs3 | -75.921 | -0.03 | -5.97 | -7.14 |
| Cs4 | -76.043 | +0.09 | -5.86 | -6.91 |
| Cs5 | -76.015 | +0.07 | -5.82 | -6.84 |
| Cs6 | -75.817 | -0.13 | -6.26 | -7.39 |
| Cs7 | -76.003 | +0.06 | -5.76 | -6.82 |
| Cs8 | -76.002 | +0.05 | -5.92 | -6.99 |
| Na1 | -51.492 | -0.06 | -8.13 | -9.47 |
| Na2 | -51.634 | +0.08 | -7.66 | -8.91 |
| Na3 | -51.387 | -0.17 | -8.27 | -9.60 |
| Na4 | -51.573 | +0.02 | -7.91 | -9.35 |
| Na5 | -51.496 | -0.06 | -7.95 | -9.42 |
| Na6 | -51.602 | +0.05 | -7.83 | -9.07 |
| Na7 | -51.633 | +0.08 | -7.85 | -9.26 |
| Na8 | -51.617 | +0.06 | -7.88 | -9.27 |
| Li | -43.331 | 0.00 | -9.29 | -10.72 |
| Ga | -118.701 | 0.00 | -5.96 | -7.71 |
| Cu | -60.718 | 0.00 | -7.74 | -10.90 |
| Ag | -96.431 | 0.00 | -5.83 | -8.81 |
| Cl1 | -151.445 | +0.21 | +6.50 | +8.43 |
| Cl2 | -151.530 | +0.30 | +6.32 | +8.64 |
| Cl3 | -151.099 | -0.14 | +7.39 | +8.27 |
| Cl4 | -151.214 | -0.02 | +7.40 | +8.35 |
| Cl5 | -151.389 | +0.15 | +6.28 | +8.12 |
| Cl6 | -151.099 | -0.14 | +7.11 | +8.23 |
| Cl7 | -150.927 | -0.31 | +6.97 | +7.87 |
| Cl8 | -150.930 | -0.30 | +6.93 | +7.82 |
| Cl9 | -151.584 | +0.35 | +6.56 | +8.89 |
| Cl10 | -151.243 | +0.01 | +7.36 | +8.29 |
| Cl11 | -151.344 | +0.11 | +6.40 | +8.40 |
| Cl12 | -150.894 | -0.34 | +6.90 | +7.79 |
| Cl13 | -150.914 | -0.32 | +6.79 | +8.07 |
| Cl14 | -151.429 | +0.19 | +6.44 | +8.35 |
| Cl15 | -151.104 | -0.13 | +7.25 | +8.20 |
| Cl16 | -151.227 | -0.01 | +7.42 | +8.44 |
| Cl17 | -150.857 | -0.38 | +6.71 | +7.92 |
| Cl18 | -151.486 | +0.25 | +5.89 | +8.28 |
| Cl19 | -151.227 | -0.01 | +7.43 | +8.20 |
| Cl20 | -151.747 | +0.51 | +5.98 | +8.43 |

The Madelung potentials are Ewald sums over point charges at the other nuclei. A higher one binds electrons more tightly, but it leaves out the atom's own charge and the shapes of its neighbours, so it need not follow small shifts. Their energy, E = ½ Σ qV, is -2.87 eV per atom with the Bader charges and -4.17 with the nominal ones.

### Ordering F3-125 (P1)

The cell has 40 atoms, and these vectors in Å, which fix the axes x, y and z and all fractional coordinates: a₁ = (9.3295, 0.0324, 0.0165); a₂ = (0.1932, 9.8968, 0.0970); a₃ = (3.8988, 1.7281, 12.4770). The density is that of r²SCAN+rVV10 in VASP at 600 eV, on a 2×2×2 mesh of k-points, and is tabulated on a grid of 160×180×240 points.

```
       N       E                     dE             d eps       ncg     rms          rms(c)
DAV:   1    -0.473922394440E+03   -0.47392E+03   -0.10127E+01  3968   0.127E+01    0.701E+00
DAV:   2    -0.473725402113E+03    0.19699E+00   -0.29874E+00  4600   0.128E+01    0.450E+00
DAV:   3    -0.473708894438E+03    0.16508E-01   -0.58201E-01  5056   0.311E+00    0.279E+00
DAV:   4    -0.473708920608E+03   -0.26170E-04   -0.68616E-02  4776   0.891E-01    0.168E+00
DAV:   5    -0.473710129337E+03   -0.12087E-02   -0.32788E-02  4968   0.728E-01    0.130E+00
DAV:   6    -0.473711390785E+03   -0.12614E-02   -0.35361E-02  5208   0.693E-01    0.149E+00
DAV:   7    -0.473711674163E+03   -0.28338E-03   -0.34662E-03  4232   0.124E-01    0.161E+00
DAV:   8    -0.473715301378E+03   -0.36272E-02   -0.76506E-03  5040   0.430E-01    0.157E+00
DAV:   9    -0.473712680924E+03    0.26205E-02   -0.59559E-03  5024   0.348E-01    0.789E-01
DAV:  10    -0.473711300607E+03    0.13803E-02   -0.23281E-03  4856   0.218E-01    0.106E+00
DAV:  11    -0.473711393715E+03   -0.93108E-04   -0.34717E-04  3592   0.437E-02    0.102E+00
DAV:  12    -0.473711515373E+03   -0.12166E-03   -0.54383E-05  3120   0.366E-02    0.800E-01
DAV:  13    -0.473710460411E+03    0.10550E-02   -0.93076E-04  4536   0.145E-01    0.753E-01
DAV:  14    -0.473710318729E+03    0.14168E-03   -0.23744E-04  3832   0.305E-02    0.630E-01
DAV:  15    -0.473710281127E+03    0.37602E-04   -0.10415E-05  2552   0.136E-02    0.605E-01
DAV:  16    -0.473710056069E+03    0.22506E-03   -0.67342E-05  3032   0.356E-02    0.490E-01
DAV:  17    -0.473709654536E+03    0.40153E-03   -0.55596E-04  4416   0.883E-02    0.272E-01
DAV:  18    -0.473709605844E+03    0.48693E-04   -0.11262E-04  3440   0.266E-02    0.215E-01
DAV:  19    -0.473709592550E+03    0.13294E-04   -0.69411E-06  2040   0.126E-02    0.207E-01
DAV:  20    -0.473709561338E+03    0.31212E-04   -0.87642E-06  2056   0.128E-02    0.178E-01
DAV:  21    -0.473709464937E+03    0.96401E-04   -0.18539E-04  3728   0.547E-02    0.101E-01
DAV:  22    -0.473709435291E+03    0.29645E-04   -0.82011E-05  3392   0.280E-02    0.202E-02
DAV:  23    -0.473709431870E+03    0.34211E-05   -0.80901E-06  1936   0.125E-02
   1 F= -.47370943E+03 E0= -.47370943E+03  d E =-.144024E-22
```

This is critic2's table, with the atoms in order of atomic number. Volumes are in bohr³, each of 0.14818 Å³. The last column has the valence electrons in each basin, and the columns cp, ncp and mult, which label the sites, aren't used. Nor are Pop and Lap, the sums of the whole density and its Laplacian, which the cusps spoil.

```
* Integrated atomic properties
# Integrable properties 1 to 4
# Id   cp   ncp   Name  Z   mult     Volume            Pop             Lap          electrons
  1    1    1      Li   3   --   2.66567939E+01  2.09413350E+00  2.86848052E-01  2.09250394E+00
  2    2    2      Na   11  --   6.59994069E+01  1.01398223E+01  9.40343861E-02  6.11923882E+00
  3    3    3      Na   11  --   6.59378976E+01  1.00575551E+01 -5.02486194E-01  6.12836401E+00
  4    4    4      Na   11  --   6.42196696E+01  1.00935974E+01 -6.63734838E-01  6.13264551E+00
  5    5    5      Na   11  --   6.70823338E+01  1.00989983E+01 -4.16346800E-02  6.11612926E+00
  6    6    6      Na   11  --   6.70923616E+01  1.02423562E+01  4.84801069E-02  6.12702792E+00
  7    7    7      Na   11  --   6.58778621E+01  1.00799939E+01  1.48399464E-01  6.13055811E+00
  8    8    8      Na   11  --   6.72288001E+01  1.01177988E+01 -9.31429270E-02  6.11608451E+00
  9    9    9      Na   11  --   6.49054787E+01  1.00719510E+01 -3.65469634E-01  6.13149355E+00
  10   10   10     Cl   17  --   2.40925116E+02  1.86709797E+01 -1.44470716E-01  7.86292835E+00
  11   11   11     Cl   17  --   2.35104524E+02  1.77174945E+01 -1.23717066E+00  7.84133018E+00
  12   12   12     Cl   17  --   2.17142088E+02  1.75185172E+01 -9.37697642E-01  7.76242602E+00
  13   13   13     Cl   17  --   2.61721274E+02  1.78892336E+01 -3.75628899E-01  7.88285022E+00
  14   14   14     Cl   17  --   2.30202372E+02  1.80525961E+01  5.35400590E-01  7.78577433E+00
  15   15   15     Cl   17  --   2.45600402E+02  1.76278149E+01  2.97849126E-01  7.85099452E+00
  16   16   16     Cl   17  --   2.30309782E+02  1.75666463E+01 -8.67733648E-04  7.83367272E+00
  17   17   17     Cl   17  --   2.45014728E+02  1.76554471E+01 -1.27745793E-02  7.87304721E+00
  18   18   18     Cl   17  --   2.44143062E+02  1.76899524E+01 -3.44503025E-01  7.84526860E+00
  19   19   19     Cl   17  --   2.48404671E+02  1.79325246E+01  1.50638621E+00  7.86015389E+00
  20   20   20     Cl   17  --   2.41019730E+02  1.75994063E+01 -4.17689980E-02  7.84901526E+00
  21   21   21     Cl   17  --   2.50258746E+02  1.87160119E+01 -7.71696138E-05  7.86437645E+00
  22   22   22     Cl   17  --   2.52016740E+02  1.83574076E+01  3.00319050E-01  7.86403997E+00
  23   23   23     Cl   17  --   2.22872268E+02  1.74293640E+01 -7.68506865E-01  7.78933875E+00
  24   24   24     Cl   17  --   2.35035341E+02  1.95583179E+01  3.84263984E-01  7.79276235E+00
  25   25   25     Cl   17  --   1.95338575E+02  1.76099324E+01 -3.94174121E-01  7.73316143E+00
  26   26   26     Cl   17  --   2.34594787E+02  1.77366829E+01  4.12872115E-01  7.80880433E+00
  27   27   27     Cl   17  --   2.45365417E+02  1.77634547E+01  5.32694904E-01  7.83652446E+00
  28   28   28     Cl   17  --   2.47671527E+02  1.85250522E+01 -6.06340287E-01  7.82218601E+00
  29   29   29     Cl   17  --   2.34188981E+02  1.76069517E+01  1.34706167E+00  7.79797435E+00
  30   30   30     Cu   29  --   1.02714340E+02  2.79282425E+01  3.78973547E-01  1.03807005E+01
  31   31   31     Ga   31  --   1.68319620E+02  3.11731319E+01  5.17051099E-02  1.23082652E+01
  32   32   32     Ag   47  --   1.51649631E+02  4.48579501E+01 -2.88447954E-01  1.84406036E+01
  33   33   33     Cs   55  --   2.56284567E+02  5.27445232E+01  1.62893288E+00  8.15390243E+00
  34   34   34     Cs   55  --   2.53278753E+02  5.38100864E+01 -3.18805818E-01  8.15082495E+00
  35   35   35     Cs   55  --   2.54939934E+02  5.24447412E+01 -1.76364091E-01  8.15357741E+00
  36   36   36     Cs   55  --   2.49739693E+02  5.26994255E+01 -5.21542775E-01  8.15483907E+00
  37   37   37     Cs   55  --   2.59483909E+02  5.26164573E+01 -9.49461425E-02  8.15276239E+00
  38   38   38     Cs   55  --   2.49009739E+02  5.27437714E+01 -1.88809242E-01  8.14986222E+00
  39   39   39     Cs   55  --   2.55849889E+02  5.27527670E+01  2.33625995E-01  8.15147837E+00
  40   40   40     Cs   55  --   2.45813570E+02  5.28009906E+01 -6.84822038E-02  8.15250934E+00
------------------------------------------------------------------------------------------------
  Sum                            7.75901438E+03  9.68792082E+02 -1.18074023E-11  3.14000001E+02
```

critic2 took 25.9 s, reading the grids included, with 16 threads (AMD EPYC).

The basins hold 314.000 of the cell's 314 valence electrons, and fill 1149.77 of its 1149.77 Å³. An atom's charge is the valence count that the calculation gives it, less the electrons N in its basin. Its radius is that of a sphere of the basin's volume.

| Site | Atoms | Fractional position | Valence | N | Charge (e) | Volume (Å³) | Radius (Å) |
| --- | --- | --- | --- | --- | --- | --- | --- |
| Cs1 | 1 | 0.245 0.188 0.589 | 9 | 8.154 | +0.846 | 37.98 | 2.09 |
| Cs2 | 1 | 0.773 0.267 0.838 | 9 | 8.151 | +0.849 | 37.53 | 2.08 |
| Cs3 | 1 | 0.247 0.452 0.830 | 9 | 8.154 | +0.846 | 37.78 | 2.08 |
| Cs4 | 1 | 0.757 0.497 0.104 | 9 | 8.155 | +0.845 | 37.01 | 2.07 |
| Cs5 | 1 | 0.228 0.678 0.087 | 9 | 8.153 | +0.847 | 38.45 | 2.09 |
| Cs6 | 1 | 0.744 0.741 0.353 | 9 | 8.150 | +0.850 | 36.90 | 2.07 |
| Cs7 | 1 | 0.228 0.922 0.341 | 9 | 8.152 | +0.848 | 37.91 | 2.08 |
| Cs8 | 1 | 0.743 0.992 0.593 | 9 | 8.152 | +0.848 | 36.43 | 2.06 |
| Na1 | 1 | 0.998 0.856 0.847 | 7 | 6.119 | +0.881 | 9.78 | 1.33 |
| Na2 | 1 | 0.373 0.259 0.108 | 7 | 6.128 | +0.872 | 9.77 | 1.33 |
| Na3 | 1 | 0.641 0.412 0.574 | 7 | 6.133 | +0.867 | 9.52 | 1.31 |
| Na4 | 1 | 0.998 0.089 0.091 | 7 | 6.116 | +0.884 | 9.94 | 1.33 |
| Na5 | 1 | 0.364 0.511 0.370 | 7 | 6.127 | +0.873 | 9.94 | 1.33 |
| Na6 | 1 | 0.639 0.685 0.822 | 7 | 6.131 | +0.869 | 9.76 | 1.33 |
| Na7 | 1 | 0.998 0.327 0.337 | 7 | 6.116 | +0.884 | 9.96 | 1.33 |
| Na8 | 1 | 0.622 0.919 0.067 | 7 | 6.131 | +0.869 | 9.62 | 1.32 |
| Li | 1 | 0.343 0.033 0.859 | 3 | 2.092 | +0.908 | 3.95 | 0.98 |
| Ga | 1 | 0.018 0.576 0.605 | 13 | 12.308 | +0.692 | 24.94 | 1.81 |
| Cu | 1 | 0.323 0.785 0.617 | 11 | 10.381 | +0.619 | 15.22 | 1.54 |
| Ag | 1 | 0.620 0.147 0.323 | 19 | 18.441 | +0.559 | 22.47 | 1.75 |
| Cl1 | 1 | 0.493 0.212 0.729 | 7 | 7.863 | -0.863 | 35.70 | 2.04 |
| Cl2 | 1 | 0.911 0.297 0.562 | 7 | 7.841 | -0.841 | 34.84 | 2.03 |
| Cl3 | 1 | 0.086 0.863 0.619 | 7 | 7.762 | -0.762 | 32.18 | 1.97 |
| Cl4 | 1 | 0.326 0.018 0.049 | 7 | 7.883 | -0.883 | 38.78 | 2.10 |
| Cl5 | 1 | 0.744 0.639 0.619 | 7 | 7.786 | -0.786 | 34.11 | 2.01 |
| Cl6 | 1 | 0.501 0.475 0.963 | 7 | 7.851 | -0.851 | 36.39 | 2.06 |
| Cl7 | 1 | 0.915 0.590 0.840 | 7 | 7.834 | -0.834 | 34.13 | 2.01 |
| Cl8 | 1 | 0.096 0.115 0.864 | 7 | 7.873 | -0.873 | 36.31 | 2.05 |
| Cl9 | 1 | 0.306 0.269 0.318 | 7 | 7.845 | -0.845 | 36.18 | 2.05 |
| Cl10 | 1 | 0.706 0.925 0.858 | 7 | 7.860 | -0.860 | 36.81 | 2.06 |
| Cl11 | 1 | 0.490 0.713 0.215 | 7 | 7.849 | -0.849 | 35.72 | 2.04 |
| Cl12 | 1 | 0.906 0.829 0.075 | 7 | 7.864 | -0.864 | 37.08 | 2.07 |
| Cl13 | 1 | 0.089 0.351 0.108 | 7 | 7.864 | -0.864 | 37.35 | 2.07 |
| Cl14 | 1 | 0.397 0.580 0.556 | 7 | 7.789 | -0.789 | 33.03 | 1.99 |
| Cl15 | 1 | 0.669 0.161 0.117 | 7 | 7.793 | -0.793 | 34.83 | 2.03 |
| Cl16 | 1 | 0.479 0.955 0.474 | 7 | 7.733 | -0.733 | 28.95 | 1.90 |
| Cl17 | 1 | 0.905 0.063 0.316 | 7 | 7.809 | -0.809 | 34.76 | 2.02 |
| Cl18 | 1 | 0.080 0.597 0.363 | 7 | 7.837 | -0.837 | 36.36 | 2.06 |
| Cl19 | 1 | 0.350 0.812 0.787 | 7 | 7.822 | -0.822 | 36.70 | 2.06 |
| Cl20 | 1 | 0.663 0.386 0.372 | 7 | 7.798 | -0.798 | 34.70 | 2.02 |

For an error bar the charges were found again in r²SCAN with lighter settings: 500 eV, a 2×2×1 mesh, a grid of 144×144×192 points and no rVV10.

```
* Integrated atomic properties
# Integrable properties 1 to 4
# Id   cp   ncp   Name  Z   mult     Volume            Pop             Lap          electrons
  1    1    1      Li   3   --   2.67397849E+01  2.09227328E+00  2.25508456E-02  2.09243884E+00
  2    2    2      Na   11  --   6.61727314E+01  1.00184249E+01  5.38524979E-02  6.11861668E+00
  3    3    3      Na   11  --   6.60569801E+01  1.00431081E+01 -1.60236478E-01  6.12760931E+00
  4    4    4      Na   11  --   6.43165814E+01  1.00225206E+01 -4.01514150E-01  6.13190619E+00
  5    5    5      Na   11  --   6.72046681E+01  1.00581902E+01  7.13471008E-01  6.11524274E+00
  6    6    6      Na   11  --   6.72462667E+01  1.00187546E+01  2.56113480E-01  6.12626800E+00
  7    7    7      Na   11  --   6.59784245E+01  1.00972969E+01  6.92903336E-02  6.12975928E+00
  8    8    8      Na   11  --   6.74093525E+01  1.01125284E+01 -2.56197540E-01  6.11542946E+00
  9    9    9      Na   11  --   6.50215457E+01  1.00759189E+01 -5.14125303E-01  6.13078775E+00
  10   10   10     Cl   17  --   2.41280956E+02  1.77880961E+01  1.19263227E+00  7.86494074E+00
  11   11   11     Cl   17  --   2.35031075E+02  1.79018885E+01  1.01273980E+00  7.84255339E+00
  12   12   12     Cl   17  --   2.17441713E+02  1.77154172E+01  1.61609885E+00  7.76419418E+00
  13   13   13     Cl   17  --   2.61662940E+02  1.77007647E+01 -6.28773607E-02  7.88395509E+00
  14   14   14     Cl   17  --   2.30302455E+02  2.00870729E+01 -2.30005736E-01  7.78797067E+00
  15   15   15     Cl   17  --   2.46023231E+02  1.77602258E+01  3.82030022E-01  7.85332462E+00
  16   16   16     Cl   17  --   2.30225293E+02  1.84375475E+01 -7.87110868E-01  7.83472256E+00
  17   17   17     Cl   17  --   2.45131686E+02  1.76386382E+01 -9.33866613E-02  7.87456564E+00
  18   18   18     Cl   17  --   2.44156156E+02  1.88753937E+01  1.83936039E+00  7.84697227E+00
  19   19   19     Cl   17  --   2.48207133E+02  1.77714894E+01  3.28967484E-01  7.86107806E+00
  20   20   20     Cl   17  --   2.41330962E+02  1.74347621E+01  1.19756227E+00  7.85119023E+00
  21   21   21     Cl   17  --   2.50235609E+02  1.73635560E+01 -1.63565545E-01  7.86593916E+00
  22   22   22     Cl   17  --   2.52031837E+02  1.74463903E+01 -2.70902882E-01  7.86557373E+00
  23   23   23     Cl   17  --   2.23008507E+02  1.76360291E+01 -1.42209012E+00  7.79108046E+00
  24   24   24     Cl   17  --   2.34830901E+02  1.75192834E+01  5.05164346E-01  7.79359800E+00
  25   25   25     Cl   17  --   1.95664869E+02  1.76754426E+01 -1.59392855E-01  7.73609357E+00
  26   26   26     Cl   17  --   2.34854230E+02  1.77759517E+01  9.96508845E-01  7.81081953E+00
  27   27   27     Cl   17  --   2.45339508E+02  1.75793784E+01 -1.95329956E-01  7.83774271E+00
  28   28   28     Cl   17  --   2.47614136E+02  1.78868623E+01  2.09645965E+00  7.82325356E+00
  29   29   29     Cl   17  --   2.33966974E+02  1.72357225E+01  3.46196918E-01  7.79892813E+00
  30   30   30     Cu   29  --   1.02502347E+02  2.72869350E+01 -2.07679617E+00  1.03794607E+01
  31   31   31     Ga   31  --   1.68388921E+02  3.03318709E+01  3.03550979E-01  1.23069112E+01
  32   32   32     Ag   47  --   1.51623264E+02  4.68079817E+01 -1.91491545E+00  1.84392499E+01
  33   33   33     Cs   55  --   2.55895376E+02  5.42447459E+01 -3.71155155E+00  8.15064494E+00
  34   34   34     Cs   55  --   2.52949114E+02  5.22528543E+01 -8.32698128E-02  8.14808013E+00
  35   35   35     Cs   55  --   2.54647634E+02  5.27303689E+01  8.31295160E-01  8.15095742E+00
  36   36   36     Cs   55  --   2.49460238E+02  5.30221815E+01 -1.59247410E+00  8.15219612E+00
  37   37   37     Cs   55  --   2.59204685E+02  5.19685699E+01  9.76126706E-02  8.15013686E+00
  38   38   38     Cs   55  --   2.48788482E+02  5.28189488E+01  1.27915684E+00  8.14733178E+00
  39   39   39     Cs   55  --   2.55573970E+02  5.23709987E+01 -4.60168593E-01  8.14872862E+00
  40   40   40     Cs   55  --   2.45493842E+02  5.90937109E+01 -5.84703531E-01  8.14974978E+00
------------------------------------------------------------------------------------------------
  Sum                            7.75901438E+03  9.72698094E+02  1.06273879E-11  3.14000002E+02
```

critic2 took 9.9 s, reading the grids included, with 16 threads (Intel(R) Xeon(R) Processor).

Then they were found with those settings in the hybrid HSE06.

```
       N       E                     dE             d eps       ncg     rms          rms(c)
DAV:   1    -0.165646006743E+03   -0.16565E+03   -0.44395E+00  1904   0.104E+01    0.335E+01
DAV:   2    -0.165690399521E+03   -0.44393E-01   -0.45607E-01  2056   0.320E+00    0.284E+01
DAV:   3    -0.165685041359E+03    0.53582E-02   -0.38019E-02  2296   0.102E+00    0.229E+01
DAV:   4    -0.165683006843E+03    0.20345E-02   -0.96678E-03  1912   0.444E-01    0.175E+01
DAV:   5    -0.165682433971E+03    0.57287E-03   -0.22203E-03  1272   0.245E-01    0.134E+01
DAV:   6    -0.165682409020E+03    0.24951E-04   -0.15609E-03  1184   0.155E-01    0.102E+01
DAV:   7    -0.165682517645E+03   -0.10863E-03   -0.68467E-04   968   0.111E-01    0.781E+00
DAV:   8    -0.165682636262E+03   -0.11862E-03   -0.45887E-04   896   0.106E-01    0.597E+00
DAV:   9    -0.165682741220E+03   -0.10496E-03   -0.35178E-04   872   0.879E-02    0.458E+00
DAV:  10    -0.165682823499E+03   -0.82280E-04   -0.24013E-04   832   0.817E-02    0.351E+00
DAV:  11    -0.165682887809E+03   -0.64310E-04   -0.20159E-04   848   0.664E-02    0.270E+00
DAV:  12    -0.165682937438E+03   -0.49629E-04   -0.15585E-04   848   0.585E-02    0.208E+00
DAV:  13    -0.165682972233E+03   -0.34795E-04   -0.95784E-05   832   0.471E-02    0.159E+00
DAV:  14    -0.165682997115E+03   -0.24882E-04   -0.73714E-05   832   0.409E-02
   1 F= -.16568300E+03 E0= -.16568300E+03  d E =-.585063E-46
```

```
* Integrated atomic properties
# Integrable properties 1 to 4
# Id   cp   ncp   Name  Z   mult     Volume            Pop             Lap          electrons
  1    1    1      Li   3   --   2.71314525E+01  2.09771818E+00 -5.16674706E-02  2.09769202E+00
  2    2    2      Na   11  --   6.65300134E+01  1.00211635E+01  1.54106942E-02  6.12122930E+00
  3    3    3      Na   11  --   6.64007844E+01  1.00461586E+01 -1.69467134E-01  6.13056364E+00
  4    4    4      Na   11  --   6.46253026E+01  1.00254883E+01 -4.00894808E-01  6.13474992E+00
  5    5    5      Na   11  --   6.75694484E+01  1.00608831E+01  6.83896032E-01  6.11786564E+00
  6    6    6      Na   11  --   6.75865649E+01  1.00217096E+01  2.19057750E-01  6.12912031E+00
  7    7    7      Na   11  --   6.63223762E+01  1.01003930E+01  1.13276010E-01  6.13272649E+00
  8    8    8      Na   11  --   6.77712021E+01  1.01150989E+01 -3.45239026E-01  6.11796109E+00
  9    9    9      Na   11  --   6.53617478E+01  1.00790800E+01 -5.13571006E-01  6.13384225E+00
  10   10   10     Cl   17  --   2.41231813E+02  1.77874306E+01  1.16541217E+00  7.86419183E+00
  11   11   11     Cl   17  --   2.35249832E+02  1.79067224E+01  8.56243615E-01  7.84754865E+00
  12   12   12     Cl   17  --   2.17923106E+02  1.77190514E+01  1.51974653E+00  7.76752394E+00
  13   13   13     Cl   17  --   2.61478319E+02  1.76992196E+01  1.93343758E-02  7.88242504E+00
  14   14   14     Cl   17  --   2.30722532E+02  2.00944086E+01 -2.44432426E-01  7.79546969E+00
  15   15   15     Cl   17  --   2.45975333E+02  1.77598984E+01  4.02153487E-01  7.85310991E+00
  16   16   16     Cl   17  --   2.30539408E+02  1.84435022E+01 -8.56815002E-01  7.84081789E+00
  17   17   17     Cl   17  --   2.45006614E+02  1.76373577E+01 -1.49207061E-01  7.87325509E+00
  18   18   18     Cl   17  --   2.44194943E+02  1.88758306E+01  1.74706912E+00  7.84762558E+00
  19   19   19     Cl   17  --   2.48052732E+02  1.77697616E+01  2.24764030E-01  7.85938993E+00
  20   20   20     Cl   17  --   2.41379438E+02  1.74346206E+01  1.17990450E+00  7.85116830E+00
  21   21   21     Cl   17  --   2.50164009E+02  1.73633034E+01 -1.46004818E-01  7.86578460E+00
  22   22   22     Cl   17  --   2.51981747E+02  1.74462095E+01 -2.48825945E-01  7.86555360E+00
  23   23   23     Cl   17  --   2.23311940E+02  1.76361452E+01 -1.33195662E+00  7.79098038E+00
  24   24   24     Cl   17  --   2.34892269E+02  1.75185193E+01  2.47724055E-01  7.79301907E+00
  25   25   25     Cl   17  --   1.96108453E+02  1.76741735E+01 -3.88229872E-01  7.73464052E+00
  26   26   26     Cl   17  --   2.34955804E+02  1.77768081E+01  1.05606817E+00  7.81173668E+00
  27   27   27     Cl   17  --   2.45626276E+02  1.75861170E+01 -1.35164797E-01  7.84463746E+00
  28   28   28     Cl   17  --   2.47769214E+02  1.78844720E+01  2.08544238E+00  7.82036920E+00
  29   29   29     Cl   17  --   2.34014341E+02  1.72352017E+01  4.55078557E-01  7.79849326E+00
  30   30   30     Cu   29  --   1.01380645E+02  2.73065744E+01 -2.04581725E+00  1.03988078E+01
  31   31   31     Ga   31  --   1.67256088E+02  3.02951030E+01  2.12448541E-01  1.22714024E+01
  32   32   32     Ag   47  --   1.50494570E+02  4.68038395E+01 -1.65476719E+00  1.84347908E+01
  33   33   33     Cs   55  --   2.55679859E+02  5.42412600E+01 -3.50402011E+00  8.14716420E+00
  34   34   34     Cs   55  --   2.52661741E+02  5.22499457E+01 -3.10437605E-02  8.14528159E+00
  35   35   35     Cs   55  --   2.54397928E+02  5.27268987E+01  8.16832462E-01  8.14754414E+00
  36   36   36     Cs   55  --   2.49195324E+02  5.30192734E+01 -1.59661209E+00  8.14926271E+00
  37   37   37     Cs   55  --   2.58956425E+02  5.19655459E+01  1.29989702E-01  8.14703992E+00
  38   38   38     Cs   55  --   2.48519852E+02  5.28156682E+01  1.15616635E+00  8.14397769E+00
  39   39   39     Cs   55  --   2.55416468E+02  5.23673662E+01 -4.27775111E-01  8.14513376E+00
  40   40   40     Cs   55  --   2.45178458E+02  5.90903367E+01 -6.45070283E-02  8.14610583E+00
------------------------------------------------------------------------------------------------
  Sum                            7.75901438E+03  9.72698258E+02 -1.68222380E-12  3.14000002E+02
```

The error bar is the root of the sum of the squares of the two changes in each element's mean. It covers the settings and the choice between these two functionals, and not the choice of how to divide space.

| Element | First run (e) | Lighter settings (e) | HSE06 (e) | ± |
| --- | --- | --- | --- | --- |
| Cs | +0.848 | +0.850 | +0.854 | 0.004 |
| Na | +0.875 | +0.876 | +0.873 | 0.003 |
| Li | +0.908 | +0.908 | +0.902 | 0.005 |
| Ga | +0.692 | +0.693 | +0.729 | 0.036 |
| Cu | +0.619 | +0.620 | +0.601 | 0.019 |
| Ag | +0.559 | +0.561 | +0.565 | 0.005 |
| Cl | -0.828 | -0.829 | -0.830 | 0.002 |

Hirshfeld's rule divides space otherwise. It shares the density at each point among the atoms in proportion to their free, neutral densities, and usually gives smaller charges. Here it was applied to the smooth valence density of the first run.

```
* Integrated atomic properties
# Integrable properties 1 to 4
# Id   cp   ncp   Name  Z   mult     Volume            Pop             Lap          electrons
  1    1    1      Li   3   --   1.22988759E+02  2.87479932E+00  1.64308693E+00  2.85628399E+00
  2    2    2      Na   11  --   1.54575317E+02  1.08158699E+01  1.31828900E+00  6.79122748E+00
  3    3    3      Na   11  --   1.57490167E+02  1.07196933E+01  1.23748717E+00  6.78614365E+00
  4    4    4      Na   11  --   1.50744102E+02  1.07689918E+01  1.24192045E+00  6.80288418E+00
  5    5    5      Na   11  --   1.59680449E+02  1.07705478E+01  1.33039599E+00  6.78407879E+00
  6    6    6      Na   11  --   1.55626366E+02  1.09119045E+01  1.24665928E+00  6.79170362E+00
  7    7    7      Na   11  --   1.56035947E+02  1.07422782E+01  1.21610455E+00  6.78806347E+00
  8    8    8      Na   11  --   1.59714281E+02  1.07958767E+01  1.34996642E+00  6.79006881E+00
  9    9    9      Na   11  --   1.56357336E+02  1.07350298E+01  1.22060095E+00  6.79016144E+00
  10   10   10     Cl   17  --   1.64636106E+02  1.80585545E+01 -1.38378982E+00  7.25685184E+00
  11   11   11     Cl   17  --   1.64499192E+02  1.71425923E+01 -1.30814860E+00  7.27017446E+00
  12   12   12     Cl   17  --   1.56003902E+02  1.69546846E+01 -1.12789528E+00  7.20025654E+00
  13   13   13     Cl   17  --   1.68291579E+02  1.72206939E+01 -1.45732390E+00  7.22045085E+00
  14   14   14     Cl   17  --   1.59970722E+02  1.74512062E+01 -1.28429696E+00  7.18787342E+00
  15   15   15     Cl   17  --   1.66243710E+02  1.70429625E+01 -1.30706733E+00  7.27028551E+00
  16   16   16     Cl   17  --   1.61847961E+02  1.69895170E+01 -1.32048904E+00  7.26027570E+00
  17   17   17     Cl   17  --   1.65485024E+02  1.70204122E+01 -1.40827376E+00  7.24435538E+00
  18   18   18     Cl   17  --   1.64472245E+02  1.70883901E+01 -1.28612668E+00  7.24768898E+00
  19   19   19     Cl   17  --   1.64841043E+02  1.73144383E+01 -1.30658597E+00  7.24629413E+00
  20   20   20     Cl   17  --   1.65138677E+02  1.70175385E+01 -1.29407369E+00  7.27129936E+00
  21   21   21     Cl   17  --   1.68442939E+02  1.81100742E+01 -1.35511274E+00  7.26250199E+00
  22   22   22     Cl   17  --   1.69260416E+02  1.77531824E+01 -1.35112348E+00  7.26383926E+00
  23   23   23     Cl   17  --   1.57395885E+02  1.68401999E+01 -1.12810262E+00  7.20200935E+00
  24   24   24     Cl   17  --   1.60064936E+02  1.89677768E+01 -1.22350029E+00  7.20646164E+00
  25   25   25     Cl   17  --   1.48951346E+02  1.71035871E+01 -1.01501442E+00  7.22932859E+00
  26   26   26     Cl   17  --   1.63391794E+02  1.71755498E+01 -1.22959811E+00  7.25157247E+00
  27   27   27     Cl   17  --   1.67987821E+02  1.71840875E+01 -1.33256742E+00  7.26078662E+00
  28   28   28     Cl   17  --   1.63810220E+02  1.78782743E+01 -1.30840898E+00  7.17926594E+00
  29   29   29     Cl   17  --   1.60121537E+02  1.70171752E+01 -1.22778589E+00  7.21244356E+00
  30   30   30     Cu   29  --   1.32483174E+02  2.83721571E+01  1.15727711E-01  1.08322543E+01
  31   31   31     Ga   31  --   2.03402025E+02  3.16101218E+01  9.67394387E-01  1.27449727E+01
  32   32   32     Ag   47  --   1.75171213E+02  4.51573351E+01  8.59417041E-02  1.87372022E+01
  33   33   33     Cs   55  --   3.25492423E+02  5.33101666E+01  1.56655607E+00  8.71578342E+00
  34   34   34     Cs   55  --   3.26254448E+02  5.43719130E+01  1.55129911E+00  8.70889297E+00
  35   35   35     Cs   55  --   3.28906835E+02  5.30088953E+01  1.53501094E+00  8.71365467E+00
  36   36   36     Cs   55  --   3.25124017E+02  5.32746680E+01  1.60749673E+00  8.72595648E+00
  37   37   37     Cs   55  --   3.34452531E+02  5.31640195E+01  1.50539937E+00  8.69705787E+00
  38   38   38     Cs   55  --   3.23870296E+02  5.33297376E+01  1.63905178E+00  8.73116341E+00
  39   39   39     Cs   55  --   3.28625980E+02  5.33314248E+01  1.61388376E+00  8.72538828E+00
  40   40   40     Cs   55  --   3.21161657E+02  5.33957540E+01  1.66301271E+00  8.74304321E+00
------------------------------------------------------------------------------------------------
  Sum                            7.75901438E+03  9.68792082E+02  1.52162727E-11  3.14000001E+02
```

critic2 took 56.7 s, reading the grids included, with 16 threads (AMD EPYC).

| Element | Valence | Mean N | Hirshfeld charge (e) | Bader charge (e) |
| --- | --- | --- | --- | --- |
| Cs | 9 | 8.720 | +0.280 | +0.848 |
| Na | 7 | 6.791 | +0.209 | +0.875 |
| Li | 3 | 2.856 | +0.144 | +0.908 |
| Ga | 13 | 12.745 | +0.255 | +0.692 |
| Cu | 11 | 10.832 | +0.168 | +0.619 |
| Ag | 19 | 18.737 | +0.263 | +0.559 |
| Cl | 7 | 7.237 | -0.237 | -0.828 |

The nominal charges are oxidation states that were assumed with the composition, and not calculated, so they need not be this structure's. Against them the mean Bader charges are Cs +0.85 for +1 (85%), Na +0.87 for +1 (87%), Li +0.91 for +1 (91%), Ga +0.69 for +1 (69%), Cu +0.62 for +1 (62%), Ag +0.56 for +1 (56%) and Cl -0.83 for -1 (83%).

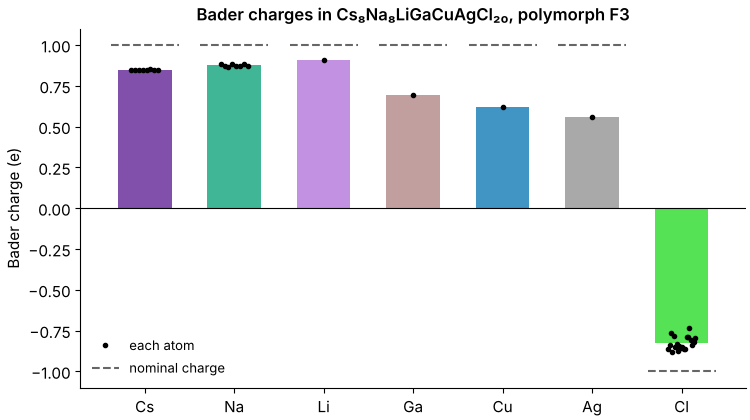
Ordering F3-125 (P1). The Bader charge of each atom (dots) and each element's mean (bars), with the assumed nominal charges (dashed).

Neighbours are pairs with no third atom in the sphere that they span, and within 1.2 times either atom's nearest distance, with each distance scaled by the two covalent radii. A contact with under a fifth of the density of the densest one between the same elements is left out, as is one whose line dips twice. Along each pair's straight line the density of all electrons was interpolated, and its least value found. That lies close to the bond critical point of an unbent bond. It is low where closed shells touch, and higher where electrons are shared. Its place divides the distance into two radii.

| Pair | Distance (Å) | In the cell | Least density (e/Å³) | First radius (Å) | Second radius (Å) |
| --- | --- | --- | --- | --- | --- |
| Cu–Cl14 | 2.303 | 1 | 0.446 | 1.06 | 1.24 |
| Cu–Cl3 | 2.321 | 1 | 0.432 | 1.07 | 1.25 |
| Cu–Cl19 | 2.376 | 1 | 0.382 | 1.07 | 1.31 |
| Cu–Cl16 | 2.459 | 1 | 0.319 | 1.13 | 1.33 |
| Ag–Cl15 | 2.597 | 1 | 0.317 | 1.27 | 1.32 |
| Ag–Cl16 | 2.607 | 1 | 0.309 | 1.28 | 1.33 |
| Ag–Cl20 | 2.612 | 1 | 0.307 | 1.28 | 1.33 |
| Ag–Cl17 | 2.753 | 1 | 0.235 | 1.35 | 1.40 |
| Ga–Cl5 | 2.576 | 1 | 0.294 | 1.16 | 1.42 |
| Ga–Cl3 | 2.971 | 1 | 0.141 | 1.40 | 1.57 |
| Ga–Cl7 | 2.988 | 1 | 0.140 | 1.40 | 1.58 |
| Ga–Cl18 | 3.045 | 1 | 0.126 | 1.43 | 1.61 |
| Li–Cl1 | 2.410 | 1 | 0.112 | 0.82 | 1.59 |
| Li–Cl8 | 2.415 | 1 | 0.113 | 0.80 | 1.62 |
| Li–Cl4 | 2.443 | 1 | 0.105 | 0.81 | 1.64 |
| Li–Cl19 | 2.502 | 1 | 0.090 | 0.83 | 1.68 |
| Na8–Cl10 | 2.620 | 1 | 0.127 | 1.07 | 1.55 |
| Na6–Cl10 | 2.622 | 1 | 0.127 | 1.08 | 1.55 |
| Na8–Cl11 | 2.648 | 1 | 0.117 | 1.09 | 1.56 |
| Na6–Cl6 | 2.649 | 1 | 0.118 | 1.09 | 1.56 |
| Na8–Cl15 | 2.649 | 1 | 0.118 | 1.09 | 1.56 |
| Na5–Cl11 | 2.654 | 1 | 0.116 | 1.09 | 1.57 |
| Na3–Cl20 | 2.656 | 1 | 0.116 | 1.09 | 1.57 |
| Na6–Cl5 | 2.656 | 1 | 0.115 | 1.09 | 1.57 |
| Na2–Cl9 | 2.672 | 1 | 0.112 | 1.10 | 1.58 |
| Na3–Cl5 | 2.678 | 1 | 0.109 | 1.10 | 1.58 |
| Na2–Cl6 | 2.687 | 1 | 0.107 | 1.10 | 1.59 |
| Na5–Cl9 | 2.691 | 1 | 0.108 | 1.10 | 1.59 |
| Na2–Cl4 | 2.694 | 1 | 0.107 | 1.10 | 1.59 |
| Na3–Cl1 | 2.700 | 1 | 0.104 | 1.11 | 1.59 |
| Na3–Cl2 | 2.712 | 1 | 0.104 | 1.11 | 1.60 |
| Na5–Cl14 | 2.750 | 1 | 0.094 | 1.13 | 1.62 |
| Na1–Cl10 | 2.757 | 1 | 0.092 | 1.13 | 1.63 |
| Na2–Cl13 | 2.780 | 1 | 0.088 | 1.14 | 1.64 |
| Na1–Cl7 | 2.781 | 1 | 0.087 | 1.14 | 1.64 |
| Na6–Cl7 | 2.785 | 1 | 0.087 | 1.14 | 1.64 |
| Na5–Cl18 | 2.789 | 1 | 0.087 | 1.14 | 1.65 |
| Na4–Cl12 | 2.792 | 1 | 0.085 | 1.14 | 1.65 |
| Na7–Cl2 | 2.794 | 1 | 0.084 | 1.15 | 1.65 |
| Na8–Cl12 | 2.794 | 1 | 0.085 | 1.15 | 1.65 |
| Na1–Cl8 | 2.803 | 1 | 0.083 | 1.15 | 1.65 |
| Na4–Cl13 | 2.808 | 1 | 0.082 | 1.15 | 1.66 |
| Na4–Cl17 | 2.808 | 1 | 0.082 | 1.15 | 1.66 |
| Na4–Cl8 | 2.828 | 1 | 0.078 | 1.16 | 1.67 |
| Na3–Cl14 | 2.841 | 1 | 0.076 | 1.16 | 1.68 |
| Na1–Cl12 | 2.842 | 1 | 0.076 | 1.14 | 1.71 |
| Na7–Cl17 | 2.848 | 1 | 0.075 | 1.14 | 1.71 |
| Na1–Cl3 | 2.856 | 1 | 0.072 | 1.17 | 1.69 |
| Na7–Cl13 | 2.862 | 1 | 0.073 | 1.14 | 1.72 |
| Na7–Cl9 | 2.862 | 1 | 0.072 | 1.14 | 1.72 |
| Na7–Cl18 | 2.886 | 1 | 0.069 | 1.15 | 1.73 |
| Na2–Cl15 | 2.935 | 1 | 0.061 | 1.17 | 1.76 |
| Na8–Cl4 | 2.985 | 1 | 0.055 | 1.19 | 1.79 |
| Na4–Cl4 | 3.026 | 1 | 0.050 | 1.21 | 1.82 |
| Na5–Cl20 | 3.029 | 1 | 0.050 | 1.21 | 1.82 |
| Na4–Cl15 | 3.065 | 1 | 0.045 | 1.23 | 1.84 |
| Na7–Cl20 | 3.076 | 1 | 0.044 | 1.23 | 1.85 |
| Na6–Cl19 | 3.080 | 1 | 0.045 | 1.23 | 1.85 |
| Na1–Cl19 | 3.178 | 1 | 0.036 | 1.27 | 1.91 |
| Cs3–Cl7 | 3.325 | 1 | 0.102 | 1.70 | 1.63 |
| Cs8–Cl16 | 3.341 | 1 | 0.098 | 1.70 | 1.64 |
| Cs4–Cl7 | 3.344 | 1 | 0.098 | 1.71 | 1.64 |
| Cs8–Cl2 | 3.345 | 1 | 0.098 | 1.71 | 1.64 |
| Cs1–Cl16 | 3.354 | 1 | 0.095 | 1.71 | 1.64 |
| Cs5–Cl12 | 3.366 | 1 | 0.094 | 1.72 | 1.65 |
| Cs7–Cl16 | 3.367 | 1 | 0.093 | 1.72 | 1.65 |
| Cs1–Cl2 | 3.372 | 1 | 0.093 | 1.72 | 1.65 |
| Cs4–Cl11 | 3.373 | 1 | 0.093 | 1.72 | 1.65 |
| Cs7–Cl17 | 3.374 | 1 | 0.092 | 1.72 | 1.65 |
| Cs7–Cl11 | 3.378 | 1 | 0.092 | 1.72 | 1.66 |
| Cs5–Cl6 | 3.380 | 1 | 0.092 | 1.72 | 1.66 |
| Cs8–Cl10 | 3.381 | 1 | 0.091 | 1.72 | 1.66 |
| Cs3–Cl6 | 3.385 | 1 | 0.091 | 1.73 | 1.66 |
| Cs6–Cl16 | 3.392 | 1 | 0.089 | 1.73 | 1.66 |
| Cs3–Cl1 | 3.393 | 1 | 0.090 | 1.73 | 1.66 |
| Cs1–Cl1 | 3.399 | 1 | 0.089 | 1.73 | 1.67 |
| Cs4–Cl13 | 3.400 | 1 | 0.088 | 1.73 | 1.67 |
| Cs4–Cl20 | 3.405 | 1 | 0.087 | 1.74 | 1.67 |
| Cs2–Cl10 | 3.409 | 1 | 0.086 | 1.74 | 1.67 |
| Cs5–Cl11 | 3.411 | 1 | 0.086 | 1.74 | 1.67 |
| Cs2–Cl6 | 3.413 | 1 | 0.086 | 1.74 | 1.67 |
| Cs2–Cl1 | 3.416 | 1 | 0.085 | 1.74 | 1.67 |
| Cs2–Cl8 | 3.421 | 1 | 0.084 | 1.74 | 1.68 |
| Cs4–Cl15 | 3.421 | 1 | 0.084 | 1.74 | 1.68 |
| Cs6–Cl11 | 3.421 | 1 | 0.085 | 1.74 | 1.68 |
| Cs1–Cl9 | 3.423 | 1 | 0.085 | 1.75 | 1.68 |
| Cs5–Cl4 | 3.439 | 1 | 0.082 | 1.75 | 1.69 |
| Cs8–Cl1 | 3.440 | 1 | 0.081 | 1.75 | 1.69 |
| Cs6–Cl18 | 3.445 | 1 | 0.081 | 1.76 | 1.69 |
| Cs1–Cl8 | 3.446 | 1 | 0.081 | 1.76 | 1.69 |
| Cs2–Cl2 | 3.454 | 1 | 0.080 | 1.76 | 1.69 |
| Cs4–Cl6 | 3.454 | 1 | 0.079 | 1.76 | 1.69 |
| Cs5–Cl13 | 3.455 | 1 | 0.080 | 1.76 | 1.69 |
| Cs8–Cl5 | 3.458 | 1 | 0.079 | 1.76 | 1.69 |
| Cs5–Cl18 | 3.461 | 1 | 0.079 | 1.77 | 1.70 |
| Cs6–Cl17 | 3.466 | 1 | 0.078 | 1.77 | 1.70 |
| Cs7–Cl18 | 3.472 | 1 | 0.078 | 1.77 | 1.70 |
| Cs7–Cl3 | 3.477 | 1 | 0.076 | 1.77 | 1.70 |
| Cs7–Cl9 | 3.479 | 1 | 0.076 | 1.77 | 1.70 |
| Cs8–Cl17 | 3.481 | 1 | 0.076 | 1.78 | 1.71 |
| Cs1–Cl3 | 3.495 | 1 | 0.073 | 1.78 | 1.71 |
| Cs2–Cl7 | 3.502 | 1 | 0.074 | 1.79 | 1.72 |
| Cs3–Cl14 | 3.507 | 1 | 0.072 | 1.79 | 1.72 |
| Cs6–Cl12 | 3.507 | 1 | 0.072 | 1.79 | 1.72 |
| Cs8–Cl3 | 3.510 | 1 | 0.068 | 1.79 | 1.72 |
| Cs6–Cl5 | 3.512 | 1 | 0.070 | 1.79 | 1.72 |
| Cs4–Cl12 | 3.513 | 1 | 0.072 | 1.79 | 1.72 |
| Cs2–Cl15 | 3.516 | 1 | 0.070 | 1.79 | 1.72 |
| Cs3–Cl13 | 3.525 | 1 | 0.070 | 1.80 | 1.73 |
| Cs3–Cl8 | 3.559 | 1 | 0.065 | 1.82 | 1.74 |
| Cs6–Cl20 | 3.569 | 1 | 0.064 | 1.82 | 1.75 |
| Cs3–Cl19 | 3.635 | 1 | 0.056 | 1.85 | 1.78 |
| Cs7–Cl4 | 3.672 | 1 | 0.053 | 1.87 | 1.80 |
| Cs6–Cl14 | 3.745 | 1 | 0.046 | 1.91 | 1.84 |
| Cs5–Cl19 | 3.819 | 1 | 0.040 | 1.95 | 1.87 |
| Cs8–Cl19 | 4.067 | 1 | 0.025 | 2.07 | 1.99 |
| Cs1–Cl14 | 4.084 | 1 | 0.026 | 2.04 | 2.04 |
| Cs3–Cu | 3.934 | 1 | 0.035 | 2.01 | 1.93 |
| Cs1–Cu | 4.022 | 1 | 0.034 | 2.05 | 1.97 |
| Cs7–Cu | 4.039 | 1 | 0.034 | 2.06 | 1.98 |
| Cs4–Ag | 4.131 | 1 | 0.030 | 2.07 | 2.07 |
| Cs8–Ag | 4.141 | 1 | 0.029 | 2.07 | 2.07 |
| Cs6–Ag | 4.156 | 1 | 0.028 | 2.08 | 2.08 |
| Cs1–Ag | 4.216 | 1 | 0.026 | 2.11 | 2.11 |
| Cs7–Ag | 4.253 | 1 | 0.025 | 2.13 | 2.13 |
| Cs1–Li | 4.013 | 1 | 0.026 | 2.21 | 1.81 |
| Cs5–Li | 4.213 | 1 | 0.021 | 2.28 | 1.94 |
| Cs2–Ga | 4.176 | 1 | 0.022 | 2.13 | 2.05 |
| Cs3–Ga | 4.178 | 1 | 0.026 | 2.09 | 2.09 |
| Cs1–Ga | 4.343 | 1 | 0.021 | 2.17 | 2.17 |
| Cs7–Ga | 4.520 | 1 | 0.017 | 2.26 | 2.26 |
| Na5–Ga | 3.865 | 1 | 0.021 | 1.51 | 2.36 |
| Cs8–Na6 | 3.876 | 1 | 0.018 | 2.33 | 1.55 |
| Cs1–Na5 | 3.915 | 1 | 0.014 | 2.35 | 1.57 |
| Cs6–Na3 | 3.966 | 1 | 0.016 | 2.34 | 1.63 |
| Cs2–Na3 | 4.084 | 1 | 0.017 | 2.37 | 1.72 |
| Cs7–Na2 | 4.138 | 1 | 0.015 | 2.40 | 1.74 |
| Cs6–Na5 | 4.190 | 1 | 0.017 | 2.39 | 1.80 |
| Cs2–Na8 | 4.200 | 1 | 0.019 | 2.35 | 1.85 |
| Cs8–Na3 | 4.231 | 1 | 0.020 | 2.37 | 1.86 |
| Cs7–Na5 | 4.236 | 1 | 0.019 | 2.37 | 1.86 |
| Cs3–Na3 | 4.243 | 1 | 0.017 | 2.42 | 1.82 |
| Cs4–Na5 | 4.273 | 1 | 0.018 | 2.44 | 1.84 |
| Cs2–Na6 | 4.286 | 1 | 0.019 | 2.36 | 1.93 |
| Cs1–Na3 | 4.296 | 1 | 0.015 | 2.45 | 1.85 |
| Cs2–Na2 | 4.315 | 1 | 0.017 | 2.42 | 1.90 |
| Cs4–Na2 | 4.324 | 1 | 0.017 | 2.46 | 1.86 |
| Cs4–Na6 | 4.333 | 1 | 0.021 | 2.34 | 1.99 |
| Cs3–Cs5 | 4.288 | 1 | 0.019 | 2.14 | 2.14 |
| Cs6–Cs8 | 4.298 | 1 | 0.019 | 2.15 | 2.15 |
| Cs4–Cs6 | 4.323 | 1 | 0.018 | 2.16 | 2.16 |
| Cs1–Cs3 | 4.394 | 1 | 0.016 | 2.20 | 2.20 |
| Cs5–Cs7 | 4.410 | 1 | 0.016 | 2.21 | 2.21 |
| Cs2–Cs4 | 4.418 | 1 | 0.016 | 2.21 | 2.21 |
| Cs1–Cs7 | 4.529 | 1 | 0.014 | 2.26 | 2.26 |
| Cs2–Cs8 | 4.589 | 1 | 0.014 | 2.29 | 2.29 |

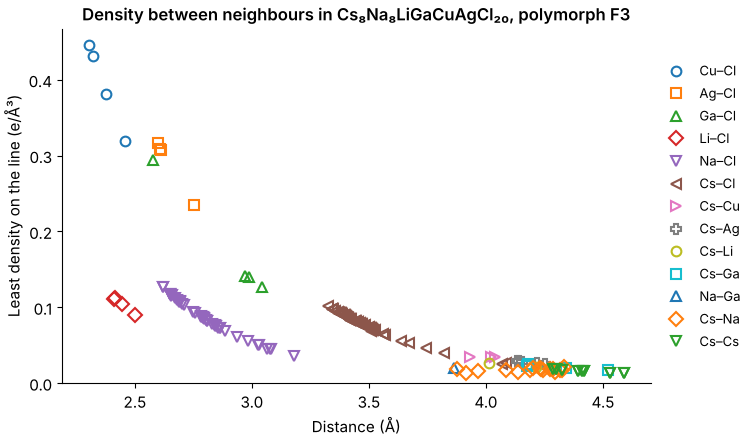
Ordering F3-125 (P1). The least electron density on the straight line between each pair of neighbours, against their distance.

This is the density in e/Å³ along the densest contact of each pair of elements, against the share of the way from the first atom to the second.

| Share | Cu–Cl, 2.30 Å | Ag–Cl, 2.60 Å | Ga–Cl, 2.58 Å | Li–Cl, 2.42 Å | Na–Cl, 2.62 Å | Cs–Cl, 3.33 Å | Cs–Cu, 3.93 Å | Cs–Ag, 4.13 Å | Cs–Li, 4.01 Å | Cs–Ga, 4.18 Å | Na–Ga, 3.86 Å | Cs–Na, 4.33 Å | Cs–Cs, 4.30 Å |
| --- | --- | --- | --- | --- | --- | --- | --- | --- | --- | --- | --- | --- | --- |
| 0.15 | 28.3 | 17.6 | 21.5 | 2.03 | 8.08 | 11.1 | 4.97 | 3.97 | 4.53 | 3.77 | 1.87 | 3.23 | 3.35 |
| 0.20 | 11.3 | 10.2 | 6.38 | 0.658 | 2.9 | 2.94 | 1.67 | 1.45 | 1.58 | 1.41 | 0.421 | 1.27 | 1.3 |
| 0.25 | 4.27 | 4.71 | 2.09 | 0.243 | 1.04 | 1.42 | 0.857 | 0.725 | 0.801 | 0.699 | 0.107 | 0.604 | 0.628 |
| 0.30 | 1.75 | 2.07 | 0.864 | 0.127 | 0.397 | 0.812 | 0.42 | 0.335 | 0.383 | 0.32 | 0.0368 | 0.263 | 0.277 |
| 0.35 | 0.849 | 0.958 | 0.466 | 0.115 | 0.184 | 0.446 | 0.194 | 0.148 | 0.173 | 0.139 | 0.0226 | 0.111 | 0.117 |
| 0.40 | 0.531 | 0.507 | 0.328 | 0.144 | 0.128 | 0.24 | 0.0903 | 0.0673 | 0.079 | 0.0619 | 0.0207 | 0.0497 | 0.0498 |
| 0.45 | 0.446 | 0.344 | 0.294 | 0.204 | 0.144 | 0.138 | 0.0479 | 0.0372 | 0.0413 | 0.0328 | 0.0229 | 0.0281 | 0.0248 |
| 0.50 | 0.486 | 0.32 | 0.322 | 0.299 | 0.205 | 0.103 | 0.035 | 0.0299 | 0.0285 | 0.0256 | 0.0288 | 0.0218 | 0.0187 |
| 0.55 | 0.617 | 0.387 | 0.411 | 0.448 | 0.315 | 0.116 | 0.0379 | 0.0347 | 0.026 | 0.0307 | 0.0409 | 0.0209 | 0.0253 |
| 0.60 | 0.833 | 0.542 | 0.578 | 0.672 | 0.495 | 0.177 | 0.0523 | 0.0512 | 0.0275 | 0.0478 | 0.0644 | 0.0216 | 0.0508 |
| 0.65 | 1.14 | 0.802 | 0.846 | 0.991 | 0.774 | 0.31 | 0.085 | 0.0909 | 0.03 | 0.0829 | 0.109 | 0.0228 | 0.119 |
| 0.70 | 1.53 | 1.18 | 1.23 | 1.41 | 1.17 | 0.564 | 0.155 | 0.193 | 0.0323 | 0.151 | 0.194 | 0.0278 | 0.281 |
| 0.75 | 1.93 | 1.65 | 1.69 | 1.84 | 1.66 | 0.995 | 0.338 | 0.496 | 0.0364 | 0.287 | 0.372 | 0.0554 | 0.632 |
| 0.80 | 2.61 | 2.12 | 2.17 | 2.4 | 2.13 | 1.6 | 0.965 | 1.57 | 0.0586 | 0.647 | 0.902 | 0.212 | 1.3 |
| 0.85 | 7.76 | 4.46 | 4.64 | 6.19 | 4.31 | 2.26 | 3.88 | 5.66 | 0.226 | 2.42 | 3.58 | 1.08 | 3.35 |

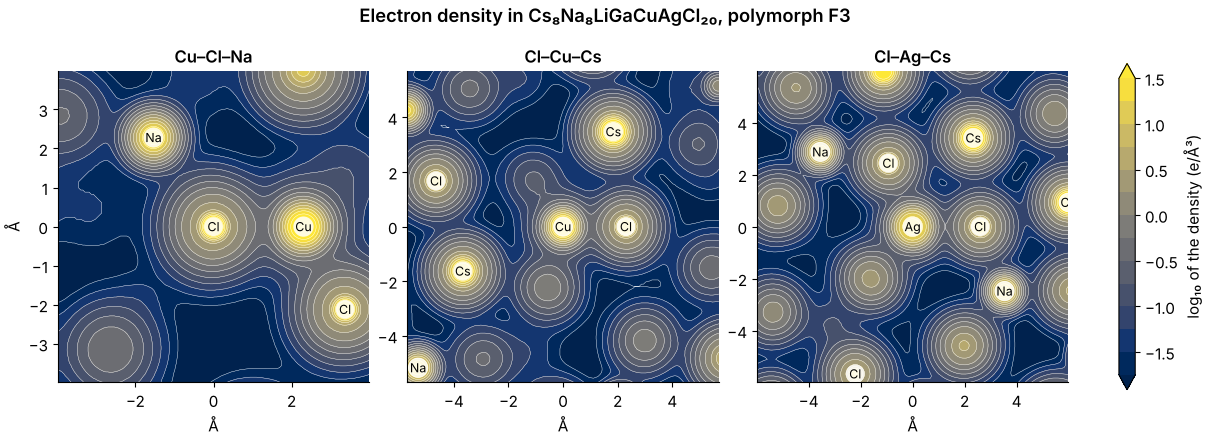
Ordering F3-125 (P1). The density of all electrons in planes through Cu–Cl–Na, Cl–Cu–Cs and Cl–Ag–Cs, with contours a quarter of a decade apart. Atoms within 0.35 Å of a plane are labelled.

The electron localisation function, ELF, is near 1 where electrons pair, 0.5 in a uniform gas, and near 0 between closed shells. It was found from the smooth valence orbitals on a grid of 56×60×80 points, so it is only qualitative near a nucleus, and means nothing inside the cores. These are its values along the same lines.

| Share | Cu–Cl | Ag–Cl | Ga–Cl | Li–Cl | Na–Cl | Cs–Cl | Cs–Cu | Cs–Ag | Cs–Li | Cs–Ga | Na–Ga | Cs–Na | Cs–Cs |
| --- | --- | --- | --- | --- | --- | --- | --- | --- | --- | --- | --- | --- | --- |
| 0.25 | 0.11 | 0.59 | 0.17 | 0.14 | 0.33 | 0.90 | 0.90 | 0.89 | 0.90 | 0.89 | 0.07 | 0.88 | 0.89 |
| 0.30 | 0.15 | 0.47 | 0.20 | 0.02 | 0.19 | 0.89 | 0.84 | 0.81 | 0.83 | 0.81 | 0.01 | 0.77 | 0.80 |
| 0.35 | 0.14 | 0.30 | 0.17 | 0.03 | 0.04 | 0.81 | 0.67 | 0.56 | 0.62 | 0.59 | 0.01 | 0.41 | 0.58 |
| 0.40 | 0.11 | 0.16 | 0.18 | 0.26 | 0.02 | 0.54 | 0.27 | 0.15 | 0.21 | 0.17 | 0.01 | 0.08 | 0.17 |
| 0.45 | 0.18 | 0.10 | 0.27 | 0.64 | 0.15 | 0.17 | 0.05 | 0.03 | 0.04 | 0.03 | 0.02 | 0.02 | 0.02 |
| 0.50 | 0.39 | 0.17 | 0.42 | 0.80 | 0.48 | 0.05 | 0.02 | 0.02 | 0.02 | 0.02 | 0.04 | 0.01 | 0.01 |
| 0.55 | 0.65 | 0.40 | 0.61 | 0.84 | 0.76 | 0.12 | 0.03 | 0.03 | 0.02 | 0.05 | 0.11 | 0.01 | 0.02 |
| 0.60 | 0.81 | 0.70 | 0.78 | 0.87 | 0.84 | 0.42 | 0.08 | 0.06 | 0.02 | 0.25 | 0.31 | 0.02 | 0.18 |
| 0.65 | 0.86 | 0.83 | 0.84 | 0.88 | 0.87 | 0.73 | 0.12 | 0.10 | 0.03 | 0.53 | 0.50 | 0.01 | 0.58 |
| 0.70 | 0.86 | 0.86 | 0.87 | 0.88 | 0.88 | 0.84 | 0.16 | 0.17 | 0.02 | 0.61 | 0.52 | 0.01 | 0.81 |
| 0.75 | 0.82 | 0.85 | 0.85 | 0.85 | 0.86 | 0.88 | 0.18 | 0.27 | 0.01 | 0.42 | 0.32 | 0.01 | 0.89 |

| Pair | Mean ELF where the density is least |
| --- | --- |
| Cu–Cl | 0.18 |
| Ag–Cl | 0.13 |
| Ga–Cl | 0.17 |
| Li–Cl | 0.01 |
| Na–Cl | 0.02 |
| Cs–Cl | 0.04 |
| Cs–Cu | 0.02 |
| Cs–Ag | 0.02 |
| Cs–Li | 0.02 |
| Cs–Ga | 0.01 |
| Na–Ga | 0.01 |
| Cs–Na | 0.01 |
| Cs–Cs | 0.01 |

Its maxima above 0.6 that lie over 0.45 Å from every nucleus mark bonding pairs, lone pairs, or the closed outer shell of an anion or a cation. One this close to a heavy atom can lie inside its core. In a void with almost no density the function is unreliable. Those over 0.5 Å beyond the nearest atom's covalent radius aren't listed. This is the highest beside each site.

| Nearest site | ELF | Fractional position | Distance (Å) | Next nearest | Its distance (Å) |
| --- | --- | --- | --- | --- | --- |
| Cs5 | 0.91 | 0.268 0.600 0.112 | 0.91 | Cl6 | 2.86 |
| Cs1 | 0.91 | 0.196 0.150 0.550 | 0.90 | Cl3 | 2.96 |
| Cs7 | 0.91 | 0.268 0.850 0.375 | 0.92 | Cl16 | 2.95 |
| Cs3 | 0.91 | 0.286 0.383 0.862 | 0.88 | Cl1 | 2.90 |
| Cs4 | 0.91 | 0.732 0.567 0.062 | 0.88 | Cl7 | 2.90 |
| Cs8 | 0.91 | 0.714 0.067 0.562 | 0.86 | Cl2 | 2.96 |
| Cs2 | 0.91 | 0.732 0.333 0.800 | 0.91 | Cl1 | 2.99 |
| Cs6 | 0.91 | 0.696 0.800 0.312 | 0.93 | Cl11 | 2.82 |
| Cl14 | 0.89 | 0.482 0.567 0.550 | 0.79 | Na3 | 2.16 |
| Cl3 | 0.89 | 0.036 0.867 0.675 | 0.75 | Na1 | 2.18 |
| Cl19 | 0.89 | 0.411 0.767 0.800 | 0.76 | Na6 | 2.35 |
| Cl16 | 0.89 | 0.554 0.917 0.475 | 0.78 | Cu | 2.62 |
| Cl5 | 0.89 | 0.714 0.667 0.675 | 0.79 | Na6 | 1.89 |
| Cl20 | 0.89 | 0.643 0.383 0.438 | 0.82 | Na3 | 1.86 |
| Cl15 | 0.89 | 0.661 0.083 0.112 | 0.78 | Na8 | 1.89 |
| Cl17 | 0.89 | 0.929 0.133 0.325 | 0.77 | Na7 | 2.08 |
| Cl8 | 0.89 | 0.054 0.117 0.925 | 0.78 | Na4 | 2.07 |
| Cl10 | 0.89 | 0.679 0.983 0.825 | 0.76 | Cs8 | 2.93 |
| Cl4 | 0.89 | 0.375 0.967 0.075 | 0.79 | Na8 | 2.32 |
| Cl18 | 0.88 | 0.036 0.533 0.362 | 0.76 | Na7 | 2.17 |
| Cl13 | 0.88 | 0.054 0.283 0.100 | 0.79 | Na4 | 2.03 |
| Cl1 | 0.88 | 0.571 0.200 0.738 | 0.77 | Li | 2.68 |
| Cl2 | 0.88 | 0.964 0.317 0.500 | 0.81 | Na7 | 2.06 |
| Cl7 | 0.88 | 0.946 0.667 0.838 | 0.81 | Na1 | 1.98 |
| Cl9 | 0.88 | 0.339 0.333 0.338 | 0.82 | Na5 | 1.90 |
| Cl12 | 0.88 | 0.893 0.767 0.125 | 0.82 | Cs6 | 2.89 |
| Cl11 | 0.88 | 0.411 0.733 0.212 | 0.78 | Na5 | 2.74 |
| Cl6 | 0.88 | 0.571 0.433 0.938 | 0.78 | Cs2 | 2.64 |
| Ga | 0.76 | 0.107 0.467 0.650 | 1.51 | Cl14 | 2.80 |
| Ag | 0.63 | 0.679 0.133 0.312 | 0.54 | Cl17 | 2.22 |

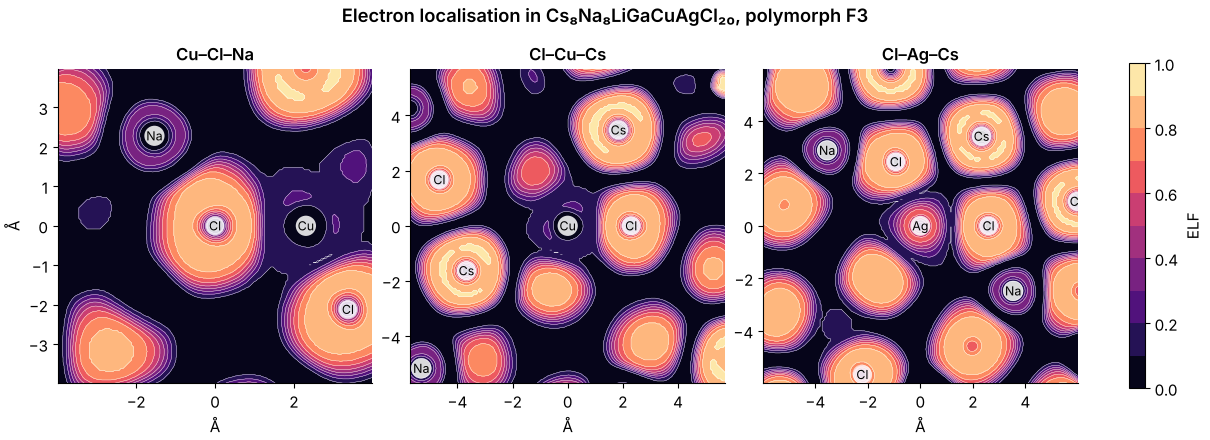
Ordering F3-125 (P1). The electron localisation function of the valence electrons in planes through Cu–Cl–Na, Cl–Cu–Cs and Cl–Ag–Cs. Atoms within 0.35 Å of a plane are labelled, and values inside their cores mean nothing. Any specks or ragged edges where the density is low are numerical noise.

VASP averages an electron's electrostatic energy in the smooth density over a small sphere round each nucleus. Between atoms of one element, a lower energy tends to bind the core electrons more tightly. It isn't a core level, which also feels exchange and correlation, and the true shape of the atom's own shells inside its sphere. So calculated core levels can split by more or less. These are VASP's values in eV, with the atoms in order of atomic number.

```
 average (electrostatic) potential at core
       1 -43.5806       2 -51.4872       3 -51.5312       4 -51.5904       5 -51.5141
       6 -51.6875       7 -51.5942       8 -51.5003       9 -51.4194      10-151.1793
      11-150.9218      12-151.4759      13-151.2100      14-151.5780      15-151.1339
      16-151.0061      17-151.1111      18-151.1005      19-150.9554      20-151.0964
      21-150.9003      22-150.9266      23-151.4791      24-151.4189      25-151.4905
      26-151.0528      27-150.9713      28-151.5649      29-151.3730      30 -60.7586
      31-118.5408      32 -96.1462      33 -76.0464      34 -75.9200      35 -76.0106
      36 -75.7885      37 -75.9671      38 -75.9010      39 -75.9148      40 -75.7587
```

| Site | Energy at the core (eV) | Below the element's mean (eV) | Madelung potential of the Bader charges (V) | Of the nominal charges (V) |
| --- | --- | --- | --- | --- |
| Cs1 | -76.046 | +0.13 | -5.52 | -6.44 |
| Cs2 | -75.920 | +0.01 | -5.92 | -7.07 |
| Cs3 | -76.011 | +0.10 | -5.49 | -6.43 |
| Cs4 | -75.788 | -0.12 | -6.04 | -7.19 |
| Cs5 | -75.967 | +0.05 | -5.77 | -6.94 |
| Cs6 | -75.901 | -0.01 | -6.11 | -7.27 |
| Cs7 | -75.915 | 0.00 | -5.95 | -6.98 |
| Cs8 | -75.759 | -0.15 | -6.33 | -7.56 |
| Na1 | -51.487 | -0.05 | -8.06 | -9.39 |
| Na2 | -51.531 | -0.01 | -7.98 | -9.28 |
| Na3 | -51.590 | +0.05 | -7.95 | -9.41 |
| Na4 | -51.514 | -0.03 | -8.15 | -9.42 |
| Na5 | -51.688 | +0.15 | -7.58 | -8.75 |
| Na6 | -51.594 | +0.05 | -8.00 | -9.49 |
| Na7 | -51.500 | -0.04 | -8.16 | -9.45 |
| Na8 | -51.419 | -0.12 | -8.08 | -9.49 |
| Li | -43.581 | 0.00 | -9.15 | -10.46 |
| Ga | -118.541 | 0.00 | -6.09 | -8.16 |
| Cu | -60.759 | 0.00 | -7.44 | -10.52 |
| Ag | -96.146 | 0.00 | -6.24 | -9.28 |
| Cl1 | -151.179 | -0.02 | +7.38 | +8.40 |
| Cl2 | -150.922 | -0.28 | +6.73 | +8.00 |
| Cl3 | -151.476 | +0.28 | +5.99 | +8.20 |
| Cl4 | -151.210 | +0.01 | +7.48 | +8.29 |
| Cl5 | -151.578 | +0.38 | +6.24 | +7.88 |
| Cl6 | -151.134 | -0.06 | +7.16 | +8.23 |
| Cl7 | -151.006 | -0.19 | +6.80 | +8.17 |
| Cl8 | -151.111 | -0.09 | +7.48 | +8.40 |
| Cl9 | -151.101 | -0.10 | +6.97 | +8.38 |
| Cl10 | -150.955 | -0.24 | +7.00 | +7.86 |
| Cl11 | -151.096 | -0.10 | +7.13 | +8.30 |
| Cl12 | -150.900 | -0.30 | +6.96 | +7.89 |
| Cl13 | -150.927 | -0.27 | +6.95 | +7.92 |
| Cl14 | -151.479 | +0.28 | +6.76 | +8.88 |
| Cl15 | -151.419 | +0.22 | +6.44 | +8.33 |
| Cl16 | -151.490 | +0.29 | +5.76 | +8.47 |
| Cl17 | -151.053 | -0.14 | +6.24 | +7.89 |
| Cl18 | -150.971 | -0.23 | +6.52 | +7.80 |
| Cl19 | -151.565 | +0.37 | +6.85 | +8.47 |
| Cl20 | -151.373 | +0.18 | +6.46 | +8.29 |

The Madelung potentials are Ewald sums over point charges at the other nuclei. A higher one binds electrons more tightly, but it leaves out the atom's own charge and the shapes of its neighbours, so it need not follow small shifts. Their energy, E = ½ Σ qV, is -2.86 eV per atom with the Bader charges and -4.16 with the nominal ones.

### Means over the orderings

The weights are scaled to add to one: 0.392, 0.360 and 0.248. The spread is the weighted standard deviation.

| Element | Bader charge (e) | Spread between orderings (e) | Volume (Å³) |
| --- | --- | --- | --- |
| Cs | +0.849 | 0.001 | 37.51 |
| Na | +0.874 | 0.000 | 9.76 |
| Li | +0.903 | 0.003 | 3.86 |
| Ga | +0.696 | 0.006 | 25.08 |
| Cu | +0.618 | 0.001 | 15.00 |
| Ag | +0.551 | 0.005 | 22.57 |
| Cl | -0.828 | 0.000 | 35.32 |

| Pair | Distance (Å) | Least density (e/Å³) | Orderings that have it |
| --- | --- | --- | --- |
| Cu–Cl | 2.354 | 0.402 | F3-21 (P1), F3-1 (P1) and F3-125 (P1) |
| Ag–Cl | 2.610 | 0.313 | F3-21 (P1), F3-1 (P1) and F3-125 (P1) |
| Ga–Cl | 2.819 | 0.193 | F3-21 (P1), F3-1 (P1) and F3-125 (P1) |
| Li–Cl | 2.415 | 0.112 | F3-21 (P1), F3-1 (P1) and F3-125 (P1) |
| Na–Cl | 2.799 | 0.087 | F3-21 (P1), F3-1 (P1) and F3-125 (P1) |
| Cs–Cl | 3.486 | 0.078 | F3-21 (P1), F3-1 (P1) and F3-125 (P1) |
| Na–Ag | 3.731 | 0.033 | F3-21 (P1) and F3-1 (P1) |
| Cs–Cu | 3.981 | 0.035 | F3-21 (P1), F3-1 (P1) and F3-125 (P1) |
| Cs–Ag | 4.092 | 0.031 | F3-21 (P1), F3-1 (P1) and F3-125 (P1) |
| Na–Li | 3.601 | 0.033 | F3-21 (P1) and F3-1 (P1) |
| Na–Cu | 3.611 | 0.036 | F3-21 (P1) and F3-1 (P1) |
| Cs–Li | 4.073 | 0.024 | F3-21 (P1), F3-1 (P1) and F3-125 (P1) |
| Cs–Ga | 4.322 | 0.021 | F3-21 (P1), F3-1 (P1) and F3-125 (P1) |
| Cs–Cs | 4.382 | 0.017 | F3-21 (P1), F3-1 (P1) and F3-125 (P1) |
| Cs–Na | 4.214 | 0.017 | F3-21 (P1), F3-1 (P1) and F3-125 (P1) |
| Ga–Ag | 3.493 | 0.063 | F3-1 (P1) |
| Na–Na | 3.873 | 0.029 | F3-1 (P1) |
| Na–Ga | 3.865 | 0.021 | F3-125 (P1) |

## Thermal expansion and heat capacity of polymorph F3

The phonons here are calculated in the learned interatomic potential that was used for the structure search.

A harmonic crystal doesn't expand. A real one does because its frequencies change with strain, so that straining it can lower the phonons' free energy at the cost of some elastic energy. Two routes are taken. The first expands to first order about the static structure, which gives every direction. The second finds the least of the free energy over several volumes, which also gives the bulk modulus against temperature, but it keeps the static shape of the cell at each volume. Neither includes the change of frequency that the phonons' own amplitudes bring.

Polymorph F3 is an ensemble of orderings. The values are for ordering F3-21 (P1, 40 atoms), ordering F3-1 (P1, 40 atoms) and ordering F3-125 (P1, 40 atoms), which stand for 39%, 36% and 25% of its weight at 300 K, each for itself and for any uncalculated orderings that are assigned to it. Its values are their averages with those weights, scaled to add up to one, at every temperature, and a spread is their weighted standard deviation. Each is a periodic ordering, so disorder within a crystal isn't included.

### Ordering F3-21

The ordering (P1, 40 atoms) was taken from DFT and relaxed again in the learned potential, since phonons need a structure at rest in the forces that are used. Its volume went from 28.724 to 28.836 Å³ per atom, a change of 0.4%, and the furthest that an atom moved within the cell was 0.181 Å. The conventional cell is then a = 9.352, b = 9.882 and c = 13.222 Å, with α = 82.0°, β = 72.4° and γ = 89.1°.

The force constants come from moving each of the 40 atoms of the primitive cell by ±0.02 Å along three axes, in a supercell of 1360 atoms whose shortest repeat is 36.7 Å. On a mesh of 8×8×6 wave vectors, which avoids Γ, the frequencies reach 10.29 THz and average 3.61 THz. The lowest is 0.14 THz, so none is imaginary.

The mesh's modes are spread as follows, per atom of the crystal. Each mode is divided among the elements by their shares of its kinetic energy.

| Frequency (THz) | All | Cs | Na | Cu | Cl | Ag | Ga | Li |
| --- | --- | --- | --- | --- | --- | --- | --- | --- |
| 0.00 to 0.34 | 0.0029 | 0.0014 | 0.0002 | 0.0001 | 0.0009 | 0.0002 | 0.0001 | 0.0000 |
| 0.34 to 0.69 | 0.0259 | 0.0128 | 0.0014 | 0.0007 | 0.0069 | 0.0030 | 0.0010 | 0.0001 |
| 0.69 to 1.03 | 0.1066 | 0.0537 | 0.0038 | 0.0032 | 0.0247 | 0.0156 | 0.0056 | 0.0001 |
| 1.03 to 1.37 | 0.2000 | 0.1244 | 0.0069 | 0.0059 | 0.0388 | 0.0139 | 0.0099 | 0.0002 |
| 1.37 to 1.71 | 0.2297 | 0.1413 | 0.0077 | 0.0114 | 0.0415 | 0.0162 | 0.0114 | 0.0003 |
| 1.71 to 2.06 | 0.2310 | 0.1223 | 0.0115 | 0.0252 | 0.0508 | 0.0085 | 0.0124 | 0.0003 |
| 2.06 to 2.40 | 0.1391 | 0.0408 | 0.0197 | 0.0060 | 0.0576 | 0.0031 | 0.0114 | 0.0004 |
| 2.40 to 2.74 | 0.1733 | 0.0229 | 0.0389 | 0.0026 | 0.1021 | 0.0013 | 0.0045 | 0.0010 |
| 2.74 to 3.09 | 0.2124 | 0.0214 | 0.0467 | 0.0032 | 0.1336 | 0.0008 | 0.0061 | 0.0007 |
| 3.09 to 3.43 | 0.2065 | 0.0183 | 0.0434 | 0.0022 | 0.1392 | 0.0006 | 0.0022 | 0.0007 |
| 3.43 to 3.77 | 0.1880 | 0.0144 | 0.0330 | 0.0015 | 0.1360 | 0.0008 | 0.0020 | 0.0003 |
| 3.77 to 4.12 | 0.1715 | 0.0087 | 0.0322 | 0.0017 | 0.1255 | 0.0008 | 0.0019 | 0.0006 |
| 4.12 to 4.46 | 0.1831 | 0.0065 | 0.0370 | 0.0014 | 0.1352 | 0.0011 | 0.0013 | 0.0006 |
| 4.46 to 4.80 | 0.1772 | 0.0051 | 0.0450 | 0.0011 | 0.1239 | 0.0006 | 0.0009 | 0.0005 |
| 4.80 to 5.14 | 0.1559 | 0.0026 | 0.0494 | 0.0014 | 0.0990 | 0.0012 | 0.0019 | 0.0004 |
| 5.14 to 5.49 | 0.1060 | 0.0012 | 0.0434 | 0.0016 | 0.0577 | 0.0009 | 0.0010 | 0.0002 |
| 5.49 to 5.83 | 0.1023 | 0.0009 | 0.0332 | 0.0042 | 0.0616 | 0.0014 | 0.0007 | 0.0004 |
| 5.83 to 6.17 | 0.0642 | 0.0004 | 0.0228 | 0.0010 | 0.0379 | 0.0016 | 0.0003 | 0.0003 |
| 6.17 to 6.52 | 0.0921 | 0.0004 | 0.0455 | 0.0002 | 0.0434 | 0.0021 | 0.0002 | 0.0003 |
| 6.52 to 6.86 | 0.0819 | 0.0003 | 0.0380 | 0.0002 | 0.0420 | 0.0009 | 0.0001 | 0.0004 |
| 6.86 to 7.20 | 0.0464 | 0.0002 | 0.0229 | 0.0001 | 0.0223 | 0.0004 | 0.0001 | 0.0004 |
| 7.20 to 7.55 | 0.0284 | 0.0001 | 0.0158 | 0.0000 | 0.0121 | 0.0000 | 0.0000 | 0.0003 |
| 7.55 to 7.89 | 0.0008 | 0.0000 | 0.0004 | 0.0000 | 0.0003 | 0.0000 | 0.0000 | 0.0000 |
| 8.57 to 8.92 | 0.0077 | 0.0000 | 0.0002 | 0.0000 | 0.0008 | 0.0000 | 0.0000 | 0.0067 |
| 8.92 to 9.26 | 0.0228 | 0.0000 | 0.0006 | 0.0000 | 0.0024 | 0.0000 | 0.0000 | 0.0198 |
| 9.26 to 9.60 | 0.0195 | 0.0000 | 0.0004 | 0.0000 | 0.0018 | 0.0000 | 0.0000 | 0.0172 |
| 9.95 to 10.29 | 0.0250 | 0.0000 | 0.0003 | 0.0000 | 0.0018 | 0.0000 | 0.0000 | 0.0229 |

#### Heat capacity and entropy

With x = hν/kT, a mode adds k·x²eˣ/(eˣ − 1)² to the heat capacity, k[x/(eˣ − 1) − ln(1 − e⁻ˣ)] to the entropy, and hν/2 + kT ln(1 − e⁻ˣ) to the free energy. These are averaged over the mesh, and given per atom. The mean square frequency is 16.77 THz², which corresponds to a Debye temperature of (h/k)·√(5⟨ν²⟩/3) = 254 K.

| T (K) | Free energy (meV) | Energy (meV) | Entropy (k) | Cv (k) | Cv (J/(g K)) |
| --- | --- | --- | --- | --- | --- |
| 0 | 22.40 | 22.40 | 0.0000 | 0.0000 | 0.0000 |
| 30 | 22.08 | 23.10 | 0.3955 | 0.7536 | 0.1137 |
| 40 | 21.63 | 23.90 | 0.6605 | 1.0998 | 0.1659 |
| 50 | 20.94 | 24.99 | 0.9396 | 1.4054 | 0.2120 |
| 75 | 18.17 | 28.67 | 1.6245 | 1.9649 | 0.2965 |
| 100 | 13.99 | 33.29 | 2.2398 | 2.3005 | 0.3471 |
| 125 | 8.57 | 38.48 | 2.7769 | 2.5047 | 0.3779 |
| 150 | 2.07 | 44.03 | 3.2459 | 2.6345 | 0.3975 |
| 200 | −13.66 | 55.73 | 4.0263 | 2.7804 | 0.4195 |
| 250 | −32.41 | 67.89 | 4.6556 | 2.8548 | 0.4307 |
| 300 | −53.63 | 80.29 | 5.1802 | 2.8973 | 0.4371 |
| 350 | −76.94 | 92.83 | 5.6289 | 2.9237 | 0.4411 |
| 400 | −102.05 | 105.47 | 6.0205 | 2.9411 | 0.4438 |
| 450 | −128.76 | 118.17 | 6.3677 | 2.9532 | 0.4456 |
| 500 | −156.87 | 130.92 | 6.6793 | 2.9620 | 0.4469 |
| 600 | −216.83 | 156.49 | 7.2205 | 2.9735 | 0.4486 |
| 700 | −281.08 | 182.15 | 7.6794 | 2.9805 | 0.4497 |
| 800 | −349.01 | 207.85 | 8.0777 | 2.9850 | 0.4504 |
| 900 | −420.16 | 233.59 | 8.4295 | 2.9881 | 0.4509 |
| 1000 | −494.18 | 259.35 | 8.7444 | 2.9904 | 0.4512 |

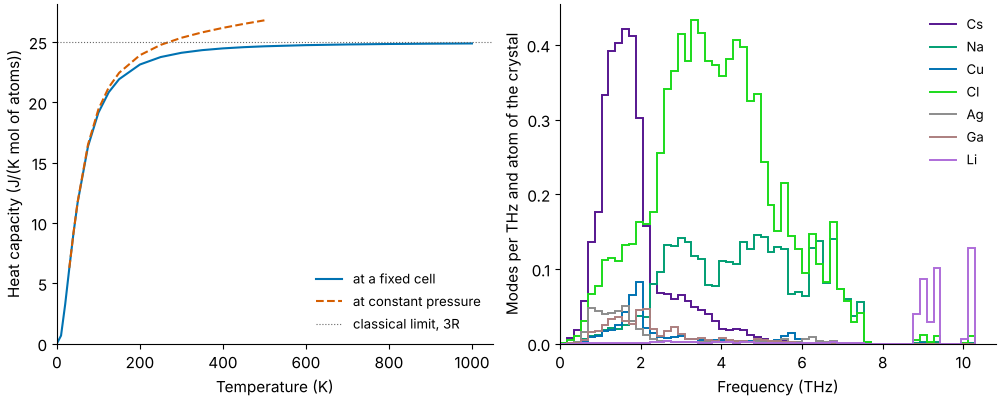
The lattice's heat capacity in ordering F3-21 (left), and the density of the phonons from which it comes, divided among the elements by their shares of each mode's kinetic energy (right). The curve at constant pressure ends before the strain from warming passes 1.7% in the mean or 3% in one direction.

#### Stiffness

The cell was strained by ±0.6% in each of the six Voigt directions, with shears as engineering strains, and its atoms were relaxed each time. x, y and z are the Cartesian axes in which the conventional cell's unit vectors are a = (1.000, 0.000, 0.004), b = (0.016, 1.000, 0.007), c = (0.298, 0.127, 0.946). Stresses are in GPa, and positive in tension.

| Strain | xx | yy | zz | yz | xz | xy | Energy (meV/atom) | Largest shift (Å) |
| --- | --- | --- | --- | --- | --- | --- | --- | --- |
| +xx | 0.188 | 0.077 | 0.067 | 0.006 | 0.001 | −0.004 | 0.104 | 0.029 |
| −xx | −0.197 | −0.083 | −0.069 | −0.007 | −0.001 | 0.005 | 0.108 | 0.032 |
| +yy | 0.078 | 0.215 | 0.083 | −0.006 | −0.002 | 0.017 | 0.119 | 0.021 |
| −yy | −0.082 | −0.231 | −0.086 | 0.005 | 0.002 | −0.020 | 0.123 | 0.019 |
| +zz | 0.067 | 0.082 | 0.227 | −0.007 | −0.001 | −0.001 | 0.126 | 0.012 |
| −zz | −0.069 | −0.087 | −0.242 | 0.007 | 0.000 | 0.001 | 0.130 | 0.013 |
| +yz | 0.007 | −0.006 | −0.007 | 0.046 | −0.001 | −0.006 | 0.026 | 0.009 |
| −yz | −0.007 | 0.005 | 0.007 | −0.046 | 0.001 | 0.005 | 0.025 | 0.008 |
| +xz | 0.001 | −0.002 | 0.000 | −0.001 | 0.041 | 0.007 | 0.022 | 0.013 |
| −xz | −0.001 | 0.001 | 0.000 | 0.001 | −0.041 | −0.006 | 0.024 | 0.012 |
| +xy | −0.005 | 0.017 | −0.001 | −0.006 | 0.006 | 0.052 | 0.030 | 0.023 |
| −xy | 0.003 | −0.020 | 0.000 | 0.005 | −0.007 | −0.053 | 0.030 | 0.021 |

Each column of the stiffness is the difference between two such stresses over 0.012. So C₁₁ = (0.188 − (−0.197))/0.012 = 32.1 GPa. Making the matrix symmetric and giving it the relaxed structure's symmetry changes no entry by more than 0.1 GPa.

| C (GPa) | xx | yy | zz | yz | xz | xy |
| --- | --- | --- | --- | --- | --- | --- |
| xx | 32.1 | 13.4 | 11.4 | 1.1 | 0.2 | −0.7 |
| yy | 13.4 | 37.2 | 14.1 | −0.9 | −0.3 | 3.1 |
| zz | 11.4 | 14.1 | 39.1 | −1.2 | 0.0 | −0.1 |
| yz | 1.1 | −0.9 | −1.2 | 7.7 | −0.2 | −0.9 |
| xz | 0.2 | −0.3 | 0.0 | −0.2 | 6.9 | 1.1 |
| xy | −0.7 | 3.1 | −0.1 | −0.9 | 1.1 | 8.7 |

Its least eigenvalue is 6.2 GPa, so it resists every strain. Its inverse is the compliance S, and one over the sum of S's upper left nine entries is the static bulk modulus under even pressure, 20.4 GPa.

#### Grüneisen parameters

The force constants were calculated again in each of the twelve strained cells. A mode with eigenvector e and angular frequency ω then has γᵢ = −⟨e|∂D/∂εᵢ|e⟩/(2ω²) = −∂ln ω/∂εᵢ, where D is the dynamical matrix, and its volume parameter is the mean of γ along x, y and z. The optical modes at Γ are these. Modes within 0.005 THz share their mean. No separate long-range electric term is added to the phonons, so the splitting of longitudinal from transverse optical modes is missing at Γ and rough near it.

| Mode | THz | Mostly | γ xx | γ yy | γ zz | γ volume |
| --- | --- | --- | --- | --- | --- | --- |
| 4 | 0.70 | Cs 51% | −0.78 | 0.39 | 1.45 | 0.35 |
| 5 | 0.80 | Cs 38% | −0.26 | 1.04 | 1.32 | 0.70 |
| 6 | 0.91 | Cs 51% | 0.65 | 0.32 | −2.22 | −0.42 |
| 7 | 1.01 | Cs 49% | 2.61 | −0.03 | −0.48 | 0.70 |
| 8 | 1.08 | Cs 60% | 0.88 | 0.97 | 0.14 | 0.66 |
| 9 | 1.14 | Cs 70% | 0.70 | 1.24 | 1.54 | 1.16 |
| 10 | 1.16 | Cs 66% | 0.78 | −0.14 | 2.99 | 1.21 |
| 11 | 1.20 | Cs 63% | 0.90 | 0.43 | 1.73 | 1.02 |
| 12 | 1.29 | Cs 52% | 2.68 | −0.02 | 0.55 | 1.07 |
| 13 | 1.32 | Cs 48% | 2.35 | 1.06 | 1.29 | 1.57 |
| 14 | 1.33 | Cs 60% | 0.83 | 0.05 | 0.95 | 0.61 |
| 15 | 1.38 | Cs 64% | 1.52 | 0.60 | 1.21 | 1.11 |
| 16 | 1.39 | Cs 78% | 1.32 | 0.20 | 3.70 | 1.74 |
| 17 | 1.46 | Cs 68% | 1.40 | 0.52 | 1.27 | 1.06 |
| 18 | 1.53 | Cs 46% | 2.34 | 1.46 | 2.02 | 1.94 |
| 19 | 1.54 | Cs 76% | 2.48 | 2.04 | 0.98 | 1.83 |
| 20 | 1.64 | Cs 47% | 1.57 | 1.26 | 0.82 | 1.22 |
| 21 | 1.66 | Cs 54% | 1.60 | 0.57 | 1.69 | 1.29 |
| 22 | 1.69 | Cs 58% | 1.78 | 1.38 | 1.22 | 1.46 |
| 23 | 1.72 | Cs 65% | 2.72 | 0.39 | 1.46 | 1.52 |
| 24 | 1.73 | Cs 56% | 2.64 | 0.91 | 0.89 | 1.48 |
| 25 | 1.77 | Cs 56% | 1.45 | 1.05 | 0.72 | 1.07 |
| 26 | 1.82 | Cs 78% | 1.44 | 1.98 | 0.67 | 1.36 |
| 27 | 1.84 | Cs 64% | 2.17 | 1.01 | 1.33 | 1.50 |
| 28 | 1.85 | Cs 60% | 1.95 | 2.42 | 0.95 | 1.77 |
| 29 | 1.91 | Cs 37% | 1.16 | 0.95 | 1.01 | 1.04 |
| 30 | 1.95 | Cs 38% | 5.25 | 0.95 | 1.18 | 2.46 |
| 31 | 1.99 | Cs 42% | 2.61 | 0.85 | 0.99 | 1.48 |
| 32 | 2.05 | Cs 58% | 1.83 | 1.03 | 0.96 | 1.27 |
| 33 | 2.09 | Cl 45% | 5.31 | 1.66 | 0.77 | 2.58 |
| 34 | 2.14 | Cs 43% | 3.51 | 1.17 | 0.62 | 1.77 |
| 35 | 2.20 | Cs 40% | 1.86 | 1.59 | 0.90 | 1.45 |
| 36 | 2.26 | Cl 41% | 5.55 | 1.52 | 0.29 | 2.45 |
| 37 | 2.39 | Cl 50% | 2.61 | 0.98 | 1.58 | 1.72 |
| 38 | 2.43 | Cl 37% | 4.55 | 0.95 | 0.99 | 2.16 |
| 39 | 2.55 | Cl 64% | 1.47 | 2.83 | 1.79 | 2.03 |
| 40 | 2.56 | Cl 63% | 1.73 | 0.85 | 0.51 | 1.03 |
| 41 | 2.57 | Cl 62% | 3.13 | 1.10 | 1.02 | 1.75 |
| 42 | 2.65 | Cl 66% | 3.90 | 1.88 | 1.48 | 2.42 |
| 43 | 2.66 | Cl 50% | 2.96 | 1.69 | 1.53 | 2.06 |
| 44 | 2.70 | Cl 64% | 1.13 | 1.12 | 1.52 | 1.26 |
| 45 | 2.79 | Cl 62% | 0.76 | 1.27 | 3.01 | 1.68 |
| 46 | 2.81 | Cl 69% | 1.63 | 1.37 | 1.64 | 1.55 |
| 47 | 2.86 | Cl 54% | 3.55 | 1.57 | 2.04 | 2.39 |
| 48 | 2.89 | Cl 63% | 1.63 | 1.45 | 1.57 | 1.55 |
| 49 | 2.92 | Cl 61% | 1.81 | 2.10 | 1.09 | 1.67 |
| 50 | 2.97 | Cl 65% | 3.21 | 1.95 | 1.43 | 2.20 |
| 51 | 2.99 | Cl 62% | 2.13 | 2.65 | 1.27 | 2.02 |
| 52 | 3.00 | Cl 65% | 2.95 | 2.31 | 1.69 | 2.31 |
| 53 | 3.07 | Cl 58% | 2.47 | 2.27 | 1.08 | 1.94 |
| 54 | 3.12 | Cl 62% | 2.06 | 1.72 | 1.48 | 1.75 |
| 55 | 3.15 | Cl 57% | 1.75 | 2.32 | 0.72 | 1.60 |
| 56 | 3.21 | Cl 56% | 1.53 | 1.48 | 1.24 | 1.42 |
| 57 | 3.25 | Cl 72% | 1.43 | 2.31 | 1.43 | 1.72 |
| 58 | 3.29 | Cl 72% | 1.62 | 1.05 | 1.18 | 1.28 |
| 59 | 3.32 | Cl 76% | 2.40 | 1.30 | 0.63 | 1.44 |
| 60 | 3.34 | Cl 63% | 1.31 | 0.87 | 2.05 | 1.41 |
| 61 | 3.37 | Cl 72% | 1.74 | 1.79 | 1.52 | 1.69 |
| 62 | 3.42 | Cl 61% | 1.46 | 1.72 | 1.13 | 1.43 |
| 63 | 3.43 | Cl 77% | 1.53 | 2.36 | 1.29 | 1.72 |
| 64 | 3.50 | Cl 77% | 1.46 | 1.80 | 2.32 | 1.86 |
| 65 | 3.57 | Cl 62% | 1.51 | 1.50 | 1.47 | 1.49 |
| 66 | 3.58 | Cl 69% | 1.69 | 1.31 | 1.34 | 1.44 |
| 67 | 3.63 | Cl 80% | 2.03 | 1.48 | 1.33 | 1.61 |
| 68 | 3.74 | Cl 76% | 1.80 | 1.26 | 1.39 | 1.48 |
| 69 | 3.78 | Cl 77% | 1.61 | 1.50 | 1.31 | 1.47 |
| 70 | 3.79 | Cl 73% | 1.61 | 1.38 | 1.32 | 1.44 |
| 71 | 3.86 | Cl 71% | 2.32 | 1.50 | 1.64 | 1.82 |
| 72 | 3.89 | Cl 80% | 1.53 | 1.31 | 1.29 | 1.37 |
| 73 | 4.01 | Cl 69% | 2.13 | 1.34 | 2.08 | 1.85 |
| 74 | 4.03 | Cl 73% | 2.28 | 1.14 | 1.48 | 1.63 |
| 75 | 4.10 | Cl 66% | 2.25 | 1.45 | 0.89 | 1.53 |
| 76 | 4.12 | Cl 67% | 2.77 | 1.30 | 1.28 | 1.78 |
| 77 | 4.16 | Cl 84% | 1.17 | 1.43 | 1.69 | 1.43 |
| 78 | 4.23 | Cl 74% | 1.67 | 1.06 | 1.61 | 1.45 |
| 79 | 4.28 | Cl 67% | 2.35 | 1.42 | 1.09 | 1.62 |
| 80 | 4.32 | Cl 83% | 2.02 | 1.44 | 1.37 | 1.61 |
| 81 | 4.36 | Cl 71% | 2.47 | 1.87 | 1.61 | 1.98 |
| 82 | 4.41 | Cl 70% | 3.06 | 1.49 | 1.09 | 1.88 |
| 83 | 4.44 | Cl 84% | 1.51 | 1.66 | 1.45 | 1.54 |
| 84 | 4.47 | Cl 72% | 2.28 | 1.54 | 1.29 | 1.71 |
| 85 | 4.55 | Cl 69% | 2.34 | 1.51 | 1.02 | 1.62 |
| 86 | 4.57 | Cl 69% | 2.31 | 1.92 | 1.65 | 1.96 |
| 87 | 4.63 | Cl 65% | 1.78 | 3.10 | 2.03 | 2.30 |
| 88 | 4.66 | Cl 72% | 1.31 | 1.90 | 2.36 | 1.86 |
| 89 | 4.74 | Cl 82% | 1.39 | 1.37 | 1.96 | 1.57 |
| 90 | 4.76 | Cl 75% | 2.33 | 1.71 | 1.19 | 1.74 |
| 91 | 4.81 | Cl 53% | 2.23 | 1.26 | 1.79 | 1.76 |
| 92 | 4.87 | Cl 65% | 1.48 | 1.35 | 1.46 | 1.43 |
| 93 | 4.93 | Cl 62% | 1.71 | 1.32 | 0.70 | 1.24 |
| 94 | 4.95 | Cl 71% | 2.43 | 1.18 | 1.08 | 1.56 |
| 95 | 4.96 | Cl 62% | 0.81 | 1.09 | 1.51 | 1.14 |
| 96 | 5.10 | Na 57% | 1.38 | 1.36 | 1.89 | 1.54 |
| 97 | 5.13 | Na 51% | 1.39 | 1.74 | 1.19 | 1.44 |
| 98 | 5.17 | Cl 65% | 1.61 | 1.70 | 1.59 | 1.63 |
| 99 | 5.26 | Cl 78% | 0.99 | 1.15 | 1.07 | 1.07 |
| 100 | 5.31 | Na 53% | 3.25 | 1.70 | 0.56 | 1.84 |
| 101 | 5.42 | Na 56% | 1.41 | 1.87 | 2.36 | 1.88 |
| 102 | 5.52 | Cl 63% | 0.60 | 1.36 | 1.84 | 1.26 |
| 103 | 5.55 | Cl 58% | 0.61 | 1.60 | 1.40 | 1.20 |
| 104 | 5.68 | Cl 70% | 0.74 | 1.09 | 1.73 | 1.19 |
| 105 | 5.71 | Cl 59% | 0.66 | 1.55 | 1.80 | 1.34 |
| 106 | 5.87 | Cl 63% | 0.69 | 2.11 | 2.35 | 1.72 |
| 107 | 6.11 | Cl 57% | 0.59 | 1.82 | 2.07 | 1.49 |
| 108 | 6.16 | Cl 54% | 0.43 | 2.13 | 1.82 | 1.46 |
| 109 | 6.24 | Na 50% | 0.50 | 2.29 | 2.52 | 1.77 |
| 110 | 6.43 | Na 61% | 0.28 | 2.74 | 2.29 | 1.77 |
| 111 | 6.51 | Na 53% | 0.37 | 2.52 | 1.73 | 1.54 |
| 112 | 6.60 | Na 52% | 0.29 | 1.99 | 2.37 | 1.55 |
| 113 | 6.71 | Cl 58% | 0.38 | 2.02 | 2.67 | 1.69 |
| 114 | 6.75 | Cl 56% | 0.51 | 1.85 | 2.53 | 1.63 |
| 115 | 6.83 | Cl 50% | 0.39 | 1.85 | 2.78 | 1.67 |
| 116 | 7.02 | Na 51% | 0.20 | 1.97 | 2.29 | 1.49 |
| 117 | 7.36 | Na 57% | 0.08 | 2.03 | 2.57 | 1.56 |
| 118 | 8.83 | Li 88% | −0.05 | 0.73 | 0.49 | 0.39 |
| 119 | 9.19 | Li 90% | −0.04 | 1.69 | 1.53 | 1.06 |
| 120 | 10.12 | Li 92% | 0.52 | 1.97 | 2.35 | 1.61 |

Over the whole mesh, with the branches numbered by frequency at each wave vector:

| Branch | Range (THz) | Mean γ | Its standard deviation | Heat capacity at 300 K (k) | Mostly |
| --- | --- | --- | --- | --- | --- |
| 1 | 0.14 to 0.81 | 0.52 | 0.69 | 0.999 | Cs 49% |
| 2 | 0.18 to 0.85 | 0.97 | 0.69 | 0.999 | Cs 47% |
| 3 | 0.30 to 0.94 | 0.97 | 0.58 | 0.999 | Cs 49% |
| 4 | 0.64 to 1.00 | 0.97 | 0.53 | 0.998 | Cs 52% |
| 5 | 0.77 to 1.09 | 1.01 | 0.46 | 0.998 | Cs 54% |
| 6 | 0.84 to 1.13 | 1.02 | 0.50 | 0.998 | Cs 56% |
| 7 | 0.99 to 1.15 | 1.10 | 0.35 | 0.998 | Cs 58% |
| 8 | 1.04 to 1.20 | 1.27 | 0.38 | 0.997 | Cs 62% |
| 9 | 1.11 to 1.23 | 1.24 | 0.34 | 0.997 | Cs 64% |
| 10 | 1.15 to 1.27 | 1.32 | 0.32 | 0.997 | Cs 65% |
| 11 | 1.17 to 1.33 | 1.27 | 0.24 | 0.997 | Cs 65% |
| 12 | 1.22 to 1.37 | 1.29 | 0.25 | 0.996 | Cs 62% |
| 13 | 1.28 to 1.39 | 1.24 | 0.24 | 0.996 | Cs 60% |
| 14 | 1.31 to 1.44 | 1.23 | 0.21 | 0.996 | Cs 62% |
| 15 | 1.36 to 1.47 | 1.31 | 0.25 | 0.996 | Cs 64% |
| 16 | 1.39 to 1.51 | 1.31 | 0.21 | 0.995 | Cs 62% |
| 17 | 1.45 to 1.54 | 1.33 | 0.22 | 0.995 | Cs 63% |
| 18 | 1.48 to 1.58 | 1.40 | 0.21 | 0.995 | Cs 66% |
| 19 | 1.53 to 1.59 | 1.41 | 0.20 | 0.995 | Cs 65% |
| 20 | 1.57 to 1.64 | 1.26 | 0.16 | 0.994 | Cs 60% |
| 21 | 1.62 to 1.67 | 1.26 | 0.18 | 0.994 | Cs 57% |
| 22 | 1.65 to 1.71 | 1.32 | 0.19 | 0.994 | Cs 57% |
| 23 | 1.68 to 1.75 | 1.33 | 0.18 | 0.994 | Cs 57% |
| 24 | 1.72 to 1.79 | 1.29 | 0.18 | 0.993 | Cs 61% |
| 25 | 1.74 to 1.82 | 1.30 | 0.18 | 0.993 | Cs 59% |
| 26 | 1.78 to 1.84 | 1.35 | 0.14 | 0.993 | Cs 61% |
| 27 | 1.83 to 1.89 | 1.39 | 0.15 | 0.993 | Cs 58% |
| 28 | 1.85 to 1.93 | 1.43 | 0.14 | 0.992 | Cs 52% |
| 29 | 1.89 to 1.97 | 1.38 | 0.20 | 0.992 | Cs 50% |
| 30 | 1.93 to 2.00 | 1.40 | 0.25 | 0.992 | Cs 48% |
| 31 | 1.96 to 2.05 | 1.41 | 0.19 | 0.992 | Cs 45% |
| 32 | 2.01 to 2.08 | 1.78 | 0.33 | 0.991 | Cs 40% |
| 33 | 2.06 to 2.12 | 1.80 | 0.42 | 0.991 | Cs 41% |
| 34 | 2.09 to 2.18 | 1.97 | 0.26 | 0.990 | Cl 42% |
| 35 | 2.15 to 2.26 | 1.58 | 0.31 | 0.990 | Cs 34% |
| 36 | 2.24 to 2.33 | 1.98 | 0.33 | 0.989 | Cl 45% |
| 37 | 2.28 to 2.41 | 2.01 | 0.32 | 0.988 | Cl 50% |
| 38 | 2.33 to 2.46 | 2.08 | 0.28 | 0.988 | Cl 50% |
| 39 | 2.45 to 2.54 | 1.72 | 0.26 | 0.987 | Cl 57% |
| 40 | 2.48 to 2.57 | 1.79 | 0.29 | 0.986 | Cl 60% |
| 41 | 2.52 to 2.62 | 1.82 | 0.30 | 0.986 | Cl 61% |
| 42 | 2.57 to 2.67 | 1.92 | 0.30 | 0.985 | Cl 60% |
| 43 | 2.63 to 2.71 | 1.74 | 0.25 | 0.985 | Cl 60% |
| 44 | 2.67 to 2.75 | 1.75 | 0.23 | 0.984 | Cl 59% |
| 45 | 2.71 to 2.80 | 1.74 | 0.21 | 0.984 | Cl 60% |
| 46 | 2.75 to 2.85 | 1.91 | 0.22 | 0.984 | Cl 61% |
| 47 | 2.80 to 2.88 | 1.92 | 0.20 | 0.983 | Cl 62% |
| 48 | 2.84 to 2.93 | 1.92 | 0.19 | 0.982 | Cl 63% |
| 49 | 2.88 to 2.95 | 1.93 | 0.18 | 0.982 | Cl 63% |
| 50 | 2.92 to 3.00 | 1.94 | 0.25 | 0.982 | Cl 65% |
| 51 | 2.96 to 3.03 | 1.85 | 0.24 | 0.981 | Cl 65% |
| 52 | 2.99 to 3.06 | 1.67 | 0.21 | 0.981 | Cl 64% |
| 53 | 3.04 to 3.12 | 1.64 | 0.18 | 0.980 | Cl 64% |
| 54 | 3.09 to 3.15 | 1.57 | 0.13 | 0.979 | Cl 66% |
| 55 | 3.12 to 3.20 | 1.58 | 0.13 | 0.979 | Cl 64% |
| 56 | 3.17 to 3.26 | 1.64 | 0.12 | 0.978 | Cl 63% |
| 57 | 3.20 to 3.29 | 1.68 | 0.18 | 0.978 | Cl 64% |
| 58 | 3.24 to 3.34 | 1.72 | 0.16 | 0.977 | Cl 70% |
| 59 | 3.27 to 3.37 | 1.72 | 0.16 | 0.977 | Cl 71% |
| 60 | 3.33 to 3.40 | 1.65 | 0.12 | 0.976 | Cl 71% |
| 61 | 3.36 to 3.43 | 1.67 | 0.15 | 0.976 | Cl 71% |
| 62 | 3.41 to 3.48 | 1.70 | 0.14 | 0.975 | Cl 71% |
| 63 | 3.44 to 3.53 | 1.60 | 0.12 | 0.974 | Cl 70% |
| 64 | 3.47 to 3.56 | 1.56 | 0.14 | 0.974 | Cl 71% |
| 65 | 3.54 to 3.60 | 1.56 | 0.13 | 0.973 | Cl 70% |
| 66 | 3.59 to 3.66 | 1.51 | 0.11 | 0.973 | Cl 72% |
| 67 | 3.63 to 3.69 | 1.49 | 0.11 | 0.972 | Cl 75% |
| 68 | 3.68 to 3.74 | 1.48 | 0.13 | 0.971 | Cl 75% |
| 69 | 3.72 to 3.80 | 1.48 | 0.09 | 0.970 | Cl 75% |
| 70 | 3.78 to 3.86 | 1.49 | 0.11 | 0.970 | Cl 75% |
| 71 | 3.82 to 3.90 | 1.49 | 0.11 | 0.969 | Cl 77% |
| 72 | 3.85 to 3.96 | 1.47 | 0.10 | 0.968 | Cl 75% |
| 73 | 3.93 to 4.01 | 1.64 | 0.15 | 0.967 | Cl 70% |
| 74 | 3.99 to 4.04 | 1.62 | 0.15 | 0.966 | Cl 71% |
| 75 | 4.00 to 4.13 | 1.50 | 0.12 | 0.966 | Cl 69% |
| 76 | 4.07 to 4.18 | 1.54 | 0.10 | 0.965 | Cl 73% |
| 77 | 4.13 to 4.20 | 1.55 | 0.12 | 0.964 | Cl 72% |
| 78 | 4.19 to 4.27 | 1.47 | 0.11 | 0.963 | Cl 74% |
| 79 | 4.22 to 4.32 | 1.52 | 0.13 | 0.962 | Cl 73% |
| 80 | 4.26 to 4.37 | 1.67 | 0.12 | 0.961 | Cl 75% |
| 81 | 4.30 to 4.41 | 1.71 | 0.11 | 0.960 | Cl 76% |
| 82 | 4.33 to 4.46 | 1.75 | 0.13 | 0.960 | Cl 74% |
| 83 | 4.41 to 4.49 | 1.77 | 0.15 | 0.959 | Cl 74% |
| 84 | 4.45 to 4.53 | 1.87 | 0.18 | 0.958 | Cl 72% |
| 85 | 4.48 to 4.55 | 1.85 | 0.18 | 0.957 | Cl 73% |
| 86 | 4.55 to 4.64 | 1.98 | 0.19 | 0.956 | Cl 67% |
| 87 | 4.60 to 4.67 | 1.88 | 0.16 | 0.956 | Cl 70% |
| 88 | 4.62 to 4.72 | 1.89 | 0.12 | 0.955 | Cl 67% |
| 89 | 4.69 to 4.78 | 1.85 | 0.14 | 0.954 | Cl 69% |
| 90 | 4.73 to 4.82 | 1.74 | 0.11 | 0.953 | Cl 71% |
| 91 | 4.79 to 4.89 | 1.67 | 0.18 | 0.952 | Cl 69% |
| 92 | 4.85 to 4.94 | 1.62 | 0.19 | 0.950 | Cl 67% |
| 93 | 4.90 to 4.97 | 1.44 | 0.18 | 0.950 | Cl 65% |
| 94 | 4.95 to 5.01 | 1.39 | 0.18 | 0.949 | Cl 59% |
| 95 | 4.97 to 5.09 | 1.43 | 0.20 | 0.948 | Cl 60% |
| 96 | 5.04 to 5.14 | 1.42 | 0.16 | 0.946 | Cl 61% |
| 97 | 5.12 to 5.23 | 1.51 | 0.17 | 0.945 | Cl 59% |
| 98 | 5.17 to 5.30 | 1.57 | 0.15 | 0.943 | Cl 58% |
| 99 | 5.25 to 5.44 | 1.51 | 0.13 | 0.941 | Cl 51% |
| 100 | 5.32 to 5.50 | 1.53 | 0.14 | 0.940 | Cl 52% |
| 101 | 5.42 to 5.55 | 1.52 | 0.16 | 0.938 | Cl 54% |
| 102 | 5.47 to 5.65 | 1.41 | 0.14 | 0.937 | Cl 57% |
| 103 | 5.55 to 5.71 | 1.29 | 0.08 | 0.935 | Cl 62% |
| 104 | 5.61 to 5.77 | 1.28 | 0.08 | 0.933 | Cl 62% |
| 105 | 5.73 to 5.92 | 1.44 | 0.09 | 0.930 | Cl 63% |
| 106 | 5.87 to 6.07 | 1.40 | 0.12 | 0.928 | Cl 60% |
| 107 | 6.09 to 6.17 | 1.53 | 0.07 | 0.924 | Cl 56% |
| 108 | 6.17 to 6.29 | 1.55 | 0.12 | 0.921 | Cl 51% |
| 109 | 6.24 to 6.33 | 1.61 | 0.12 | 0.919 | Cl 51% |
| 110 | 6.39 to 6.45 | 1.69 | 0.08 | 0.917 | Na 55% |
| 111 | 6.45 to 6.57 | 1.57 | 0.06 | 0.915 | Na 55% |
| 112 | 6.60 to 6.72 | 1.55 | 0.06 | 0.911 | Cl 51% |
| 113 | 6.71 to 6.82 | 1.67 | 0.08 | 0.908 | Cl 54% |
| 114 | 6.76 to 6.88 | 1.67 | 0.08 | 0.906 | Cl 50% |
| 115 | 6.83 to 7.09 | 1.51 | 0.09 | 0.903 | Cl 49% |
| 116 | 7.01 to 7.30 | 1.35 | 0.07 | 0.898 | Na 50% |
| 117 | 7.35 to 7.61 | 1.53 | 0.03 | 0.891 | Na 57% |
| 118 | 8.83 to 9.07 | 0.50 | 0.26 | 0.846 | Li 86% |
| 119 | 9.20 to 9.43 | 0.95 | 0.24 | 0.834 | Li 89% |
| 120 | 10.11 to 10.29 | 1.61 | 0.02 | 0.806 | Li 92% |

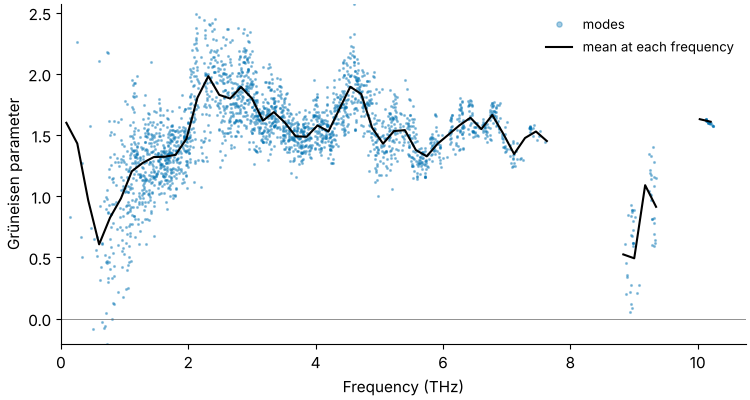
The volume Grüneisen parameters of 2,500 modes of ordering F3-21 picked at random from the mesh, of which 17 lie outside the plot. A positive one softens as the crystal swells. Modes with a negative one hold 0.4% of the heat capacity at 300 K.

#### Expansion to first order

Warming at a fixed cell builds up a thermal pressure, positive in compression, whose slope with temperature is Σ c·γᵢ/V over the modes, where c is a mode's heat capacity. Letting the cell yield turns that into α = S·Σ c·γ/V. At 300 K, Cv = 2.8973 k per atom and V = 28.836 Å³ per atom, so Cv/V = 1.3872 MPa/K.

| Direction | γ, weighted by heat capacity | Thermal pressure's slope (MPa/K) | α (10⁻⁶/K) |
| --- | --- | --- | --- |
| xx | 1.683 | 2.335 | 50.63 |
| yy | 1.471 | 2.041 | 29.28 |
| zz | 1.430 | 1.984 | 25.56 |
| yz | 0.035 | 0.049 | 4.61 |
| xz | 0.150 | 0.208 | 33.93 |
| xy | −0.082 | −0.114 | −22.86 |

The first three add up to a volume coefficient of 105.5×10⁻⁶/K, and the shears are engineering strains. The tensor's principal values are 13.3, 30.3, 61.9×10⁻⁶/K. Zero-point motion alone swells the static cell by 0.94% in volume. The heat capacity at constant pressure adds T·V·α·C·α, which is 0.1495 k per atom at 300 K.

| T (K) | γ = αBV/Cv | α along a (10⁻⁶/K) | along b | along c | α volume | Volume over the static one (%) | Cp (J/(K mol of atoms)) |
| --- | --- | --- | --- | --- | --- | --- | --- |
| 30 | 1.435 | 14.25 | 6.37 | 11.34 | 25.34 | 0.960 | 6.275 |
| 40 | 1.504 | 22.18 | 9.54 | 15.58 | 38.76 | 0.993 | 9.171 |
| 50 | 1.536 | 28.65 | 12.51 | 19.26 | 50.59 | 1.037 | 11.740 |
| 75 | 1.560 | 38.85 | 18.32 | 25.98 | 71.85 | 1.193 | 16.493 |
| 100 | 1.562 | 43.88 | 22.02 | 30.00 | 84.24 | 1.389 | 19.404 |
| 125 | 1.561 | 46.53 | 24.34 | 32.43 | 91.63 | 1.610 | 21.228 |
| 150 | 1.559 | 48.06 | 25.85 | 33.97 | 96.25 | 1.845 | 22.431 |
| 200 | 1.556 | 49.63 | 27.56 | 35.70 | 101.39 | 2.341 | 23.889 |
| 250 | 1.554 | 50.38 | 28.45 | 36.58 | 103.99 | 2.855 | 24.746 |
| 300 | 1.553 | 50.78 | 28.96 | 37.08 | 105.46 | 3.379 | 25.332 |
| 350 | 1.552 | 51.03 | 29.27 | 37.39 | 106.38 | 3.909 | 25.781 |
| 400 | 1.552 | 51.19 | 29.48 | 37.60 | 106.98 | 4.442 | 26.154 |
| 450 | 1.552 | 51.30 | 29.63 | 37.74 | 107.40 | 4.978 | 26.481 |
| 500 | 1.551 | 51.38 | 29.73 | 37.84 | 107.70 | 5.516 | 26.778 |

Under 30 K the mesh is too coarse for the few modes that count. By 600 K the strain from warming has passed 1.7% in the mean or 3% in one direction, and a theory of first order gives no value.

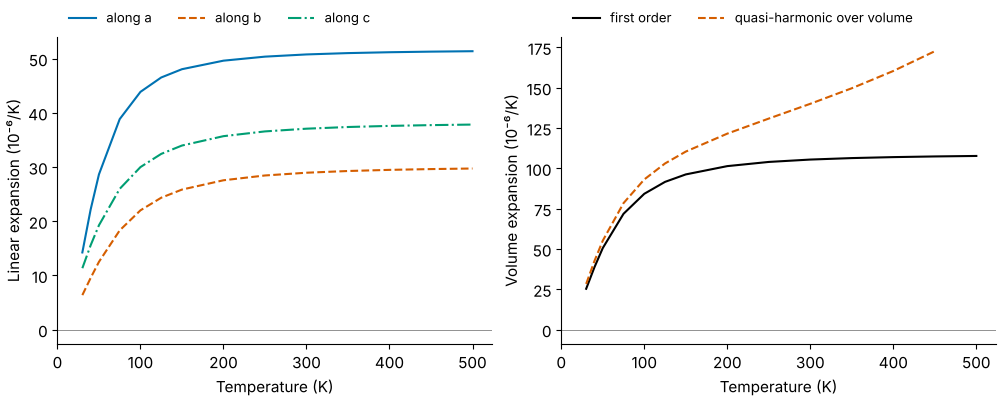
The coefficients of thermal expansion of ordering F3-21, along the conventional cell's axes to first order (left) and of its volume (right). The first-order curves end before the strain from warming passes 1.7% in the mean or 3% in one direction. The quasi-harmonic curve ends where its least free energy leaves the volumes in the fit, or at 1,000 K.

#### The quasi-harmonic approximation over volume

At each of these volumes the cell's shape and the atoms were relaxed in the static potential, and the phonons were calculated again. Energies are in meV per atom, the static one being measured from the static minimum.

| Change (%) | Volume (Å³/atom) | Static energy | Static pressure (GPa) | Lowest mode (THz) | Mean (THz) | Phonons' free energy at 0 K | 300 K | 600 K | 900 K | In the fit |
| --- | --- | --- | --- | --- | --- | --- | --- | --- | --- | --- |
| −3.5 | 27.826 | 2.42 | 0.796 | 0.15 | 3.812 | 23.65 | −49.37 | −208.55 | −407.80 | yes |
| −2.0 | 28.259 | 0.77 | 0.435 | 0.14 | 3.725 | 23.11 | −51.14 | −211.98 | −412.93 | yes |
| −1.0 | 28.547 | 0.19 | 0.211 | 0.14 | 3.667 | 22.75 | −52.38 | −214.39 | −416.52 | yes |
| 0.0 | 28.836 | 0.00 | 0.000 | 0.14 | 3.611 | 22.40 | −53.63 | −216.83 | −420.16 | yes |
| 1.0 | 29.124 | 0.18 | −0.198 | 0.14 | 3.556 | 22.06 | −54.87 | −219.26 | −423.78 | yes |
| 2.0 | 29.412 | 0.70 | −0.384 | 0.14 | 3.504 | 21.73 | −56.06 | −221.58 | −427.26 | yes |
| 3.5 | 29.845 | 2.09 | −0.639 | 0.14 | 3.426 | 21.25 | −58.00 | −225.39 | −432.95 | yes |
| 5.0 | 30.277 | 4.12 | −0.861 | 0.11 | 3.356 | 20.82 | −59.87 | −229.06 | −438.43 | yes |
| 7.0 | 30.854 | 7.68 | −1.110 | 0.08 | 3.273 | 20.30 | −62.33 | −233.91 | −445.68 | yes |
| 9.5 | 31.575 | 12.51 | −1.120 | 0.04 | 3.319 | 20.59 | −62.48 | −234.31 | −446.31 | no |

Modes that are imaginary or under 0.1 THz are left out of the sums, and take their entropy with them. So the fit uses the longest run of volumes round the static one in which a real lowest mode keeps a third of its frequency, the share that is left out changes by under 0.05%, the cell relaxed, and the results lie on smooth curves.

The static energy is fitted by a third-order Birch–Murnaghan curve, which gives the calculated pressures within 0.02 GPa, and the phonons' free energy by a parabola, which misses it at 300 K by at most 0.039 meV per atom. Their sum F is least at the equilibrium volume. There B = V·∂²F/∂V², α = (∂s/∂V)/B with s the entropy, and Cp = Cv + T·V·B·α².

| T (K) | Volume (Å³/atom) | B (GPa) | α volume (10⁻⁶/K) | The same to first order | Cp (J/(K mol of atoms)) |
| --- | --- | --- | --- | --- | --- |
| 0 | 29.1003 | 19.9 | 0.0 | 0.0 | 0.000 |
| 50 | 29.1329 | 19.6 | 55.2 | 50.6 | 11.937 |
| 75 | 29.1828 | 19.2 | 78.5 | 71.8 | 16.698 |
| 100 | 29.2457 | 18.9 | 93.1 | 84.2 | 19.602 |
| 125 | 29.3176 | 18.5 | 103.0 | 91.6 | 21.424 |
| 150 | 29.3963 | 18.1 | 110.4 | 96.3 | 22.638 |
| 200 | 29.5674 | 17.3 | 121.5 | 101.4 | 24.148 |
| 250 | 29.7543 | 16.5 | 130.9 | 104.0 | 25.103 |
| 300 | 29.9572 | 15.7 | 140.0 | 105.5 | 25.841 |
| 350 | 30.1744 | 14.9 | 149.7 | 106.4 | 26.502 |
| 400 | 30.4091 | 14.0 | 160.4 | 107.0 | 27.159 |
| 450 | 30.6634 | 13.1 | 172.6 | 107.4 | 27.864 |

By 500 K the least free energy has left the volumes in the fit, and no value is given.

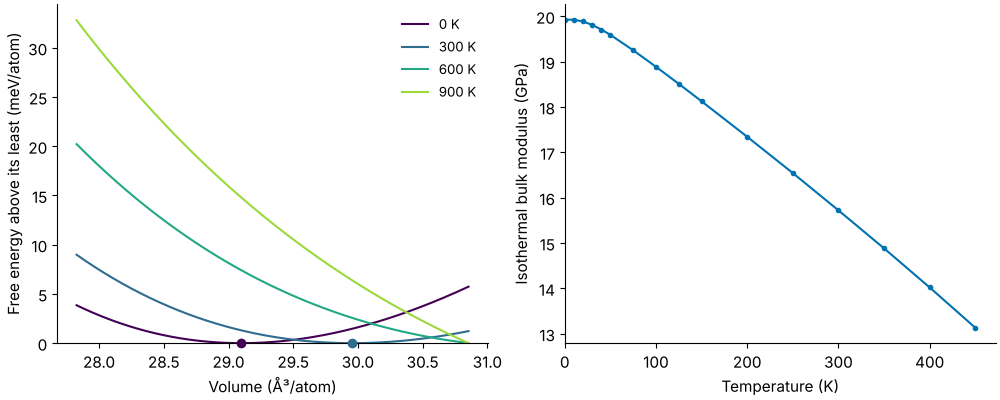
The fitted quasi-harmonic free energy of ordering F3-21 against volume, each curve measured from its own lowest value, with a dot on each minimum that lies inside the range (left). The bulk modulus is the curvature at the minimum (right).

#### Error bars

The first-order calculation was repeated with a supercell of 600 atoms, a mesh of 6×6×4 and strains of ±1.0%. Its lowest mode is 0.16 THz. At 300 K the two runs give the following.

| Run | α along a (10⁻⁶/K) | along b | along c | α volume | γ = αBV/Cv | Static B (GPa) | Cp (J/(K mol of atoms)) | Entropy (J/(K mol of atoms)) |
| --- | --- | --- | --- | --- | --- | --- | --- | --- |
| Main | 50.78 | 28.96 | 37.08 | 105.46 | 1.55 | 20.43 | 25.33 | 43.07 |
| Repeated | 50.72 | 28.75 | 34.87 | 105.10 | 1.55 | 20.44 | 25.31 | 43.08 |

The fit over volume was repeated without an outer volume.

| Fit | B (GPa) | α volume (10⁻⁶/K) |
| --- | --- | --- |
| All volumes | 15.72 | 140.04 |
| Without the smallest | 15.85 | 138.57 |
| Without the largest | 15.82 | 141.06 |

| Value | Source | Arithmetic | Change |
| --- | --- | --- | --- |
| Volume expansion, first order (10⁻⁶/K) | supercell, mesh and strain | 105.10 − 105.46 | −0.36 |
| Volume expansion, first order (10⁻⁶/K) | the two theories | 140.04 − 105.46 | 34.58 |
| Volume expansion, quasi-harmonic over volume (10⁻⁶/K) | the two theories | 105.46 − 140.04 | −34.58 |
| Volume expansion, quasi-harmonic over volume (10⁻⁶/K) | the fit's range | 138.57 − 140.04 | −1.47 |
| Grüneisen parameter, αBV/Cv | supercell, mesh and strain | 1.55 − 1.55 | 0.00 |
| Grüneisen parameter, αBV/Cv | the two theories | 34.58 × 0.0147, which is BV/Cv in 10⁶ K | 0.51 |
| Cp (J/(K mol of atoms)) | supercell, mesh and strain | 25.31 − 25.33 | −0.02 |
| Cp (J/(K mol of atoms)) | the expansion's bar | 2 × 34.58/105.46 × 1.24, which is Cp − Cv | 0.81 |
| Vibrational entropy (J/(K mol of atoms)) | supercell, mesh and strain | 43.08 − 43.07 | 0.01 |
| Static bulk modulus (GPa) | supercell, mesh and strain | 20.44 − 20.43 | 0.01 |
| Bulk modulus, quasi-harmonic over volume (GPa) | the fit's range | 15.85 − 15.72 | 0.13 |

A value's bar is the root of the sum of the squares of its changes, and at least one in the last place that is printed.

### Ordering F3-1

The ordering (P1, 40 atoms) was taken from DFT and relaxed again in the learned potential, since phonons need a structure at rest in the forces that are used. Its volume went from 28.856 to 28.886 Å³ per atom, a change of 0.1%, and the furthest that an atom moved within the cell was 0.119 Å. The conventional cell is then a = 9.349, b = 9.883 and c = 13.273 Å, with α = 97.9°, β = 107.8° and γ = 89.9°.

The force constants come from moving each of the 40 atoms of the primitive cell by ±0.02 Å along three axes, in a supercell of 1360 atoms whose shortest repeat is 36.5 Å. On a mesh of 8×8×6 wave vectors, which avoids Γ, the frequencies reach 10.54 THz and average 3.62 THz. The lowest is 0.14 THz, so none is imaginary.

The mesh's modes are spread as follows, per atom of the crystal. Each mode is divided among the elements by their shares of its kinetic energy.

| Frequency (THz) | All | Li | Na | Cl | Cu | Ga | Ag | Cs |
| --- | --- | --- | --- | --- | --- | --- | --- | --- |
| 0.00 to 0.35 | 0.0029 | 0.0000 | 0.0002 | 0.0009 | 0.0001 | 0.0001 | 0.0002 | 0.0014 |
| 0.35 to 0.70 | 0.0314 | 0.0001 | 0.0018 | 0.0087 | 0.0011 | 0.0010 | 0.0021 | 0.0166 |
| 0.70 to 1.05 | 0.1146 | 0.0002 | 0.0043 | 0.0279 | 0.0046 | 0.0040 | 0.0109 | 0.0628 |
| 1.05 to 1.41 | 0.2112 | 0.0002 | 0.0078 | 0.0412 | 0.0084 | 0.0095 | 0.0153 | 0.1287 |
| 1.41 to 1.76 | 0.2436 | 0.0003 | 0.0092 | 0.0480 | 0.0137 | 0.0121 | 0.0218 | 0.1385 |
| 1.76 to 2.11 | 0.2211 | 0.0002 | 0.0125 | 0.0530 | 0.0179 | 0.0168 | 0.0087 | 0.1120 |
| 2.11 to 2.46 | 0.1423 | 0.0004 | 0.0212 | 0.0617 | 0.0070 | 0.0081 | 0.0022 | 0.0417 |
| 2.46 to 2.81 | 0.2081 | 0.0009 | 0.0439 | 0.1257 | 0.0024 | 0.0087 | 0.0011 | 0.0254 |
| 2.81 to 3.16 | 0.2089 | 0.0007 | 0.0470 | 0.1330 | 0.0015 | 0.0044 | 0.0009 | 0.0213 |
| 3.16 to 3.51 | 0.2109 | 0.0007 | 0.0443 | 0.1441 | 0.0015 | 0.0026 | 0.0009 | 0.0168 |
| 3.51 to 3.87 | 0.1870 | 0.0005 | 0.0339 | 0.1354 | 0.0014 | 0.0022 | 0.0008 | 0.0128 |
| 3.87 to 4.22 | 0.1694 | 0.0006 | 0.0394 | 0.1183 | 0.0019 | 0.0013 | 0.0011 | 0.0068 |
| 4.22 to 4.57 | 0.1900 | 0.0006 | 0.0370 | 0.1424 | 0.0014 | 0.0010 | 0.0008 | 0.0067 |
| 4.57 to 4.92 | 0.1616 | 0.0004 | 0.0401 | 0.1145 | 0.0010 | 0.0009 | 0.0009 | 0.0038 |
| 4.92 to 5.27 | 0.1104 | 0.0003 | 0.0333 | 0.0712 | 0.0017 | 0.0009 | 0.0012 | 0.0018 |
| 5.27 to 5.62 | 0.1204 | 0.0003 | 0.0506 | 0.0638 | 0.0024 | 0.0006 | 0.0017 | 0.0009 |
| 5.62 to 5.97 | 0.0883 | 0.0003 | 0.0294 | 0.0533 | 0.0016 | 0.0003 | 0.0027 | 0.0006 |
| 5.97 to 6.33 | 0.0780 | 0.0002 | 0.0284 | 0.0445 | 0.0034 | 0.0001 | 0.0011 | 0.0004 |
| 6.33 to 6.68 | 0.0964 | 0.0002 | 0.0489 | 0.0452 | 0.0012 | 0.0001 | 0.0003 | 0.0004 |
| 6.68 to 7.03 | 0.0544 | 0.0002 | 0.0290 | 0.0244 | 0.0004 | 0.0001 | 0.0001 | 0.0002 |
| 7.03 to 7.38 | 0.0490 | 0.0003 | 0.0232 | 0.0248 | 0.0003 | 0.0001 | 0.0001 | 0.0002 |
| 7.38 to 7.73 | 0.0253 | 0.0002 | 0.0136 | 0.0114 | 0.0000 | 0.0000 | 0.0000 | 0.0001 |
| 9.14 to 9.49 | 0.0221 | 0.0193 | 0.0004 | 0.0023 | 0.0000 | 0.0000 | 0.0000 | 0.0000 |
| 9.49 to 9.84 | 0.0029 | 0.0025 | 0.0001 | 0.0003 | 0.0000 | 0.0000 | 0.0000 | 0.0000 |
| 9.84 to 10.19 | 0.0250 | 0.0226 | 0.0003 | 0.0020 | 0.0000 | 0.0000 | 0.0000 | 0.0000 |
| 10.19 to 10.54 | 0.0250 | 0.0229 | 0.0002 | 0.0019 | 0.0000 | 0.0000 | 0.0000 | 0.0000 |

#### Heat capacity and entropy

With x = hν/kT, a mode adds k·x²eˣ/(eˣ − 1)² to the heat capacity, k[x/(eˣ − 1) − ln(1 − e⁻ˣ)] to the entropy, and hν/2 + kT ln(1 − e⁻ˣ) to the free energy. These are averaged over the mesh, and given per atom. The mean square frequency is 17.06 THz², which corresponds to a Debye temperature of (h/k)·√(5⟨ν²⟩/3) = 256 K.

| T (K) | Free energy (meV) | Energy (meV) | Entropy (k) | Cv (k) | Cv (J/(g K)) |
| --- | --- | --- | --- | --- | --- |
| 0 | 22.45 | 22.45 | 0.0000 | 0.0000 | 0.0000 |
| 30 | 22.13 | 23.17 | 0.4019 | 0.7633 | 0.1152 |
| 40 | 21.67 | 23.98 | 0.6696 | 1.1090 | 0.1673 |
| 50 | 20.97 | 25.07 | 0.9506 | 1.4122 | 0.2131 |
| 75 | 18.17 | 28.75 | 1.6371 | 1.9658 | 0.2966 |
| 100 | 13.97 | 33.38 | 2.2522 | 2.2985 | 0.3468 |
| 125 | 8.53 | 38.56 | 2.7887 | 2.5018 | 0.3775 |
| 150 | 2.00 | 44.10 | 3.2571 | 2.6314 | 0.3970 |
| 200 | −13.78 | 55.80 | 4.0368 | 2.7779 | 0.4191 |
| 250 | −32.57 | 67.94 | 4.6655 | 2.8528 | 0.4304 |
| 300 | −53.83 | 80.33 | 5.1898 | 2.8958 | 0.4369 |
| 350 | −77.18 | 92.87 | 5.6383 | 2.9225 | 0.4410 |
| 400 | −102.34 | 105.51 | 6.0298 | 2.9402 | 0.4436 |
| 450 | −129.08 | 118.20 | 6.3769 | 2.9525 | 0.4455 |
| 500 | −157.24 | 130.94 | 6.6884 | 2.9614 | 0.4468 |
| 600 | −217.28 | 156.52 | 7.2295 | 2.9730 | 0.4486 |
| 700 | −281.60 | 182.17 | 7.6883 | 2.9801 | 0.4496 |
| 800 | −349.61 | 207.87 | 8.0866 | 2.9848 | 0.4503 |
| 900 | −420.84 | 233.61 | 8.4383 | 2.9879 | 0.4508 |
| 1000 | −494.93 | 259.37 | 8.7533 | 2.9902 | 0.4512 |

#### Stiffness

The cell was strained by ±0.6% in each of the six Voigt directions, with shears as engineering strains, and its atoms were relaxed each time. x, y and z are the Cartesian axes in which the conventional cell's unit vectors are a = (−1.000, 0.000, 0.000), b = (−0.002, −1.000, 0.000), c = (0.306, 0.137, 0.942). Stresses are in GPa, and positive in tension.

| Strain | xx | yy | zz | yz | xz | xy | Energy (meV/atom) | Largest shift (Å) |
| --- | --- | --- | --- | --- | --- | --- | --- | --- |
| +xx | 0.178 | 0.080 | 0.068 | 0.007 | 0.000 | 0.001 | 0.098 | 0.032 |
| −xx | −0.192 | −0.085 | −0.069 | −0.008 | −0.001 | 0.002 | 0.104 | 0.034 |
| +yy | 0.080 | 0.220 | 0.087 | −0.005 | −0.001 | 0.018 | 0.122 | 0.022 |
| −yy | −0.084 | −0.234 | −0.091 | 0.004 | 0.000 | −0.020 | 0.127 | 0.022 |
| +zz | 0.067 | 0.086 | 0.219 | −0.005 | 0.002 | −0.004 | 0.120 | 0.020 |
| −zz | −0.070 | −0.090 | −0.237 | 0.005 | −0.003 | 0.004 | 0.129 | 0.018 |
| +yz | 0.007 | −0.005 | −0.005 | 0.045 | −0.002 | −0.004 | 0.024 | 0.008 |
| −yz | −0.007 | 0.005 | 0.004 | −0.045 | 0.002 | 0.003 | 0.026 | 0.008 |
| +xz | 0.001 | −0.001 | 0.002 | −0.002 | 0.039 | 0.009 | 0.023 | 0.011 |
| −xz | −0.001 | 0.000 | −0.002 | 0.002 | −0.039 | −0.009 | 0.021 | 0.010 |
| +xy | −0.002 | 0.018 | −0.004 | −0.004 | 0.009 | 0.047 | 0.025 | 0.021 |
| −xy | −0.001 | −0.019 | 0.003 | 0.004 | −0.010 | −0.048 | 0.027 | 0.017 |

Each column of the stiffness is the difference between two such stresses over 0.012. So C₁₁ = (0.178 − (−0.192))/0.012 = 30.8 GPa. Making the matrix symmetric and giving it the relaxed structure's symmetry changes no entry by more than 0.1 GPa.

| C (GPa) | xx | yy | zz | yz | xz | xy |
| --- | --- | --- | --- | --- | --- | --- |
| xx | 30.8 | 13.7 | 11.4 | 1.2 | 0.1 | −0.1 |
| yy | 13.7 | 37.8 | 14.8 | −0.8 | −0.1 | 3.1 |
| zz | 11.4 | 14.8 | 38.0 | −0.8 | 0.4 | −0.6 |
| yz | 1.2 | −0.8 | −0.8 | 7.5 | −0.3 | −0.6 |
| xz | 0.1 | −0.1 | 0.4 | −0.3 | 6.5 | 1.5 |
| xy | −0.1 | 3.1 | −0.6 | −0.6 | 1.5 | 7.9 |

Its least eigenvalue is 5.3 GPa, so it resists every strain. Its inverse is the compliance S, and one over the sum of S's upper left nine entries is the static bulk modulus under even pressure, 20.3 GPa.

#### Grüneisen parameters

The force constants were calculated again in each of the twelve strained cells. A mode with eigenvector e and angular frequency ω then has γᵢ = −⟨e|∂D/∂εᵢ|e⟩/(2ω²) = −∂ln ω/∂εᵢ, where D is the dynamical matrix, and its volume parameter is the mean of γ along x, y and z. The optical modes at Γ are these. Modes within 0.005 THz share their mean. No separate long-range electric term is added to the phonons, so the splitting of longitudinal from transverse optical modes is missing at Γ and rough near it.

| Mode | THz | Mostly | γ xx | γ yy | γ zz | γ volume |
| --- | --- | --- | --- | --- | --- | --- |
| 4 | 0.72 | Cs 54% | 3.62 | 1.01 | −2.95 | 0.56 |
| 5 | 0.78 | Cs 54% | −0.61 | 2.04 | 1.84 | 1.09 |
| 6 | 0.93 | Cs 51% | 0.21 | −0.74 | 0.19 | −0.12 |
| 7 | 1.02 | Cs 57% | 1.06 | −0.53 | −0.15 | 0.13 |
| 8 | 1.07 | Cs 63% | 1.78 | −0.22 | 3.26 | 1.61 |
| 9 | 1.10 | Cs 52% | 1.44 | 1.32 | 0.89 | 1.22 |
| 10 | 1.15 | Cs 67% | 1.17 | 0.75 | 2.45 | 1.46 |
| 11 | 1.19 | Cs 58% | 0.78 | 0.55 | 2.20 | 1.18 |
| 12 | 1.23 | Cs 70% | 2.50 | 1.82 | 2.00 | 2.11 |
| 13 | 1.28 | Cs 65% | 1.05 | 2.60 | 3.29 | 2.31 |
| 14 | 1.32 | Cs 49% | 1.12 | 1.64 | 1.09 | 1.28 |
| 15 | 1.37 | Cs 51% | 1.54 | 1.09 | 0.48 | 1.04 |
| 16 | 1.44 | Cs 63% | 5.04 | 1.98 | 1.03 | 2.68 |
| 17 | 1.45 | Cs 51% | 2.69 | 1.47 | 0.35 | 1.50 |
| 18 | 1.49 | Cs 58% | 0.82 | 0.39 | 1.81 | 1.01 |
| 19 | 1.54 | Cs 63% | 2.49 | 1.29 | 1.45 | 1.74 |
| 20 | 1.61 | Cs 50% | 2.95 | 2.58 | 2.59 | 2.71 |
| 21 | 1.62 | Cs 53% | 1.19 | 0.90 | 2.13 | 1.41 |
| 22 | 1.66 | Cs 55% | 1.71 | 1.35 | 1.21 | 1.42 |
| 23 | 1.68 | Cs 38% | 2.21 | 1.42 | 1.68 | 1.77 |
| 24 | 1.72 | Cs 53% | 1.91 | 1.33 | 0.99 | 1.41 |
| 25 | 1.79 | Cs 48% | 1.10 | 1.42 | 1.00 | 1.17 |
| 26 | 1.80 | Cs 71% | 2.18 | 1.55 | 0.95 | 1.56 |
| 27 | 1.82 | Cs 71% | 1.71 | 1.98 | 0.27 | 1.32 |
| 28 | 1.86 | Cs 64% | 1.87 | 1.66 | 1.34 | 1.63 |
| 29 | 1.88 | Cl 41% | 5.57 | 1.35 | 0.59 | 2.51 |
| 30 | 1.91 | Cs 62% | 1.74 | 1.49 | 1.08 | 1.43 |
| 31 | 1.99 | Cs 40% | 2.73 | 1.10 | 0.76 | 1.53 |
| 32 | 2.03 | Cs 71% | 2.24 | 1.04 | 1.22 | 1.50 |
| 33 | 2.12 | Cl 51% | 4.30 | 1.40 | 0.89 | 2.19 |
| 34 | 2.14 | Cs 44% | 2.31 | 1.12 | 1.93 | 1.79 |
| 35 | 2.18 | Ga 33% | 0.94 | 1.93 | 1.04 | 1.30 |
| 36 | 2.20 | Cl 45% | 3.27 | 1.14 | 0.46 | 1.62 |
| 37 | 2.31 | Cs 41% | 2.89 | 1.47 | 0.64 | 1.66 |
| 38 | 2.42 | Cl 44% | 2.00 | 1.59 | 3.09 | 2.23 |
| 39 | 2.50 | Cl 58% | 4.87 | 2.45 | 1.31 | 2.88 |
| 40 | 2.51 | Cl 52% | 1.91 | 2.35 | 0.47 | 1.57 |
| 41 | 2.55 | Cl 57% | 3.56 | 1.84 | 1.01 | 2.13 |
| 42 | 2.59 | Cl 62% | 1.72 | 2.14 | 2.90 | 2.25 |
| 43 | 2.62 | Cl 71% | 1.56 | 2.62 | 2.15 | 2.11 |
| 44 | 2.66 | Cl 51% | 1.36 | 1.52 | 0.99 | 1.29 |
| 45 | 2.73 | Cl 68% | 2.03 | 1.59 | 2.61 | 2.08 |
| 46 | 2.78 | Cl 51% | 1.70 | 1.89 | 1.64 | 1.74 |
| 47 | 2.79 | Cl 58% | 1.72 | 1.14 | 2.23 | 1.70 |
| 48 | 2.83 | Cl 65% | 2.62 | 1.04 | 1.19 | 1.62 |
| 49 | 2.86 | Cl 75% | 1.12 | 1.78 | 2.31 | 1.74 |
| 50 | 2.92 | Cl 69% | 2.58 | 2.23 | 1.96 | 2.25 |
| 51 | 2.95 | Cl 59% | 3.44 | 2.11 | 0.98 | 2.18 |
| 52 | 2.98 | Cl 61% | 3.13 | 1.80 | 0.62 | 1.85 |
| 53 | 3.05 | Cl 56% | 1.68 | 2.06 | 1.59 | 1.78 |
| 54 | 3.10 | Cl 59% | 1.51 | 1.45 | 1.60 | 1.52 |
| 55 | 3.12 | Cl 66% | 1.18 | 2.22 | 0.83 | 1.41 |
| 56 | 3.18 | Cl 64% | 1.21 | 1.25 | 1.74 | 1.40 |
| 57 | 3.22 | Cl 72% | 2.54 | 1.15 | 1.47 | 1.72 |
| 58 | 3.24 | Cl 70% | 1.90 | 1.92 | 1.22 | 1.68 |
| 59 | 3.28 | Cl 73% | 1.08 | 2.30 | 1.56 | 1.65 |
| 60 | 3.36 | Cl 58% | 1.43 | 1.27 | 1.35 | 1.35 |
| 61 | 3.39 | Cl 74% | 1.44 | 2.00 | 1.28 | 1.57 |
| 62 | 3.42 | Cl 61% | 1.39 | 1.69 | 1.11 | 1.40 |
| 63 | 3.45 | Cl 70% | 1.30 | 1.87 | 1.10 | 1.42 |
| 64 | 3.48 | Cl 79% | 1.65 | 1.83 | 2.28 | 1.92 |
| 65 | 3.54 | Cl 76% | 1.75 | 1.53 | 1.46 | 1.58 |
| 66 | 3.56 | Cl 65% | 1.39 | 1.26 | 1.32 | 1.32 |
| 67 | 3.57 | Cl 67% | 1.35 | 2.12 | 2.03 | 1.83 |
| 68 | 3.65 | Cl 70% | 1.22 | 2.13 | 1.78 | 1.71 |
| 69 | 3.76 | Cl 74% | 1.67 | 1.11 | 1.36 | 1.38 |
| 70 | 3.79 | Cl 79% | 1.88 | 1.74 | 1.18 | 1.60 |
| 71 | 3.84 | Cl 67% | 1.75 | 1.22 | 1.62 | 1.53 |
| 72 | 3.92 | Cl 82% | 1.94 | 1.20 | 1.21 | 1.45 |
| 73 | 3.94 | Cl 74% | 0.76 | 1.57 | 1.53 | 1.29 |
| 74 | 4.00 | Cl 73% | 1.64 | 1.11 | 1.47 | 1.40 |
| 75 | 4.06 | Cl 54% | 2.15 | 3.44 | 1.17 | 2.25 |
| 76 | 4.10 | Cl 81% | 1.76 | 1.10 | 1.31 | 1.39 |
| 77 | 4.13 | Cl 54% | 2.38 | 1.38 | 0.99 | 1.58 |
| 78 | 4.16 | Cl 60% | 1.69 | 1.37 | 1.41 | 1.49 |
| 79 | 4.23 | Cl 80% | 1.91 | 1.27 | 1.39 | 1.52 |
| 80 | 4.29 | Cl 74% | 1.65 | 1.38 | 1.11 | 1.38 |
| 81 | 4.29 | Cl 79% | 1.40 | 1.41 | 2.10 | 1.64 |
| 82 | 4.39 | Cl 77% | 1.96 | 1.38 | 1.45 | 1.59 |
| 83 | 4.45 | Cl 88% | 1.81 | 1.65 | 1.05 | 1.50 |
| 84 | 4.46 | Cl 68% | 1.64 | 1.08 | 1.36 | 1.36 |
| 85 | 4.51 | Cl 76% | 1.51 | 1.08 | 0.92 | 1.17 |
| 86 | 4.54 | Cl 78% | 1.79 | 1.05 | 1.53 | 1.45 |
| 87 | 4.62 | Cl 64% | 1.02 | 1.85 | 3.18 | 2.02 |
| 88 | 4.67 | Cl 67% | 1.26 | 1.74 | 2.96 | 1.99 |
| 89 | 4.72 | Cl 77% | 1.81 | 1.08 | 1.42 | 1.44 |
| 90 | 4.75 | Cl 70% | 2.14 | 1.75 | 2.04 | 1.97 |
| 91 | 4.82 | Cl 80% | 1.76 | 2.11 | 1.31 | 1.73 |
| 92 | 4.85 | Cl 77% | 1.59 | 1.51 | 1.32 | 1.47 |
| 93 | 4.93 | Na 49% | 2.69 | 1.70 | 0.74 | 1.71 |
| 94 | 4.96 | Cl 72% | 1.70 | 1.00 | 1.26 | 1.32 |
| 95 | 5.05 | Cl 66% | 1.05 | 1.70 | 1.98 | 1.58 |
| 96 | 5.11 | Cl 74% | 0.89 | 1.39 | 1.98 | 1.42 |
| 97 | 5.22 | Na 61% | 2.17 | 3.39 | 0.81 | 2.12 |
| 98 | 5.30 | Cl 81% | 1.22 | 1.30 | 1.07 | 1.20 |
| 99 | 5.39 | Na 61% | 1.97 | 3.12 | 1.73 | 2.27 |
| 100 | 5.47 | Na 56% | 2.75 | 1.36 | 0.12 | 1.41 |
| 101 | 5.50 | Na 53% | 1.42 | 1.04 | 0.63 | 1.03 |
| 102 | 5.60 | Cl 70% | 0.59 | 1.75 | 1.67 | 1.33 |
| 103 | 5.63 | Cl 64% | 0.93 | 1.28 | 1.58 | 1.26 |
| 104 | 5.77 | Cl 61% | 0.78 | 1.42 | 1.87 | 1.36 |
| 105 | 5.79 | Cl 60% | 0.70 | 1.95 | 1.49 | 1.38 |
| 106 | 6.06 | Cl 58% | 0.93 | 2.01 | 2.47 | 1.80 |
| 107 | 6.10 | Cl 68% | 0.84 | 1.76 | 2.13 | 1.58 |
| 108 | 6.21 | Cl 47% | 0.48 | 1.70 | 0.97 | 1.05 |
| 109 | 6.35 | Na 57% | 0.54 | 1.97 | 2.47 | 1.66 |
| 110 | 6.40 | Na 53% | 0.66 | 1.92 | 2.57 | 1.72 |
| 111 | 6.56 | Cl 67% | 0.59 | 2.01 | 1.97 | 1.52 |
| 112 | 6.67 | Na 71% | 0.09 | 2.43 | 2.32 | 1.61 |
| 113 | 6.70 | Na 54% | 0.43 | 1.68 | 2.38 | 1.50 |
| 114 | 6.73 | Na 54% | 0.15 | 2.17 | 2.78 | 1.70 |
| 115 | 7.01 | Cl 50% | 0.17 | 2.37 | 3.04 | 1.86 |
| 116 | 7.17 | Cl 57% | 0.33 | 1.53 | 1.98 | 1.28 |
| 117 | 7.39 | Na 53% | −0.05 | 2.29 | 2.49 | 1.58 |
| 118 | 9.32 | Li 89% | 0.76 | 0.15 | 0.54 | 0.48 |
| 119 | 9.85 | Li 91% | 0.71 | 2.18 | 1.55 | 1.48 |
| 120 | 10.40 | Li 92% | 0.73 | 2.02 | 1.92 | 1.56 |

Over the whole mesh, with the branches numbered by frequency at each wave vector:

| Branch | Range (THz) | Mean γ | Its standard deviation | Heat capacity at 300 K (k) | Mostly |
| --- | --- | --- | --- | --- | --- |
| 1 | 0.14 to 0.85 | 1.24 | 0.87 | 0.999 | Cs 54% |
| 2 | 0.18 to 0.88 | 1.74 | 0.82 | 0.999 | Cs 54% |
| 3 | 0.30 to 0.95 | 1.39 | 0.69 | 0.999 | Cs 55% |
| 4 | 0.64 to 1.03 | 1.48 | 0.57 | 0.998 | Cs 54% |
| 5 | 0.78 to 1.08 | 1.37 | 0.49 | 0.998 | Cs 54% |
| 6 | 0.84 to 1.11 | 1.30 | 0.59 | 0.998 | Cs 55% |
| 7 | 0.98 to 1.15 | 1.43 | 0.44 | 0.998 | Cs 59% |
| 8 | 1.02 to 1.19 | 1.50 | 0.44 | 0.997 | Cs 61% |
| 9 | 1.10 to 1.22 | 1.36 | 0.40 | 0.997 | Cs 61% |
| 10 | 1.13 to 1.25 | 1.47 | 0.41 | 0.997 | Cs 62% |
| 11 | 1.19 to 1.28 | 1.49 | 0.32 | 0.997 | Cs 62% |
| 12 | 1.23 to 1.33 | 1.54 | 0.33 | 0.997 | Cs 62% |
| 13 | 1.25 to 1.38 | 1.71 | 0.36 | 0.996 | Cs 60% |
| 14 | 1.30 to 1.41 | 1.59 | 0.30 | 0.996 | Cs 59% |
| 15 | 1.34 to 1.46 | 1.59 | 0.37 | 0.996 | Cs 59% |
| 16 | 1.39 to 1.50 | 1.56 | 0.30 | 0.996 | Cs 57% |
| 17 | 1.43 to 1.53 | 1.51 | 0.30 | 0.995 | Cs 58% |
| 18 | 1.46 to 1.57 | 1.63 | 0.31 | 0.995 | Cs 61% |
| 19 | 1.51 to 1.60 | 1.64 | 0.27 | 0.995 | Cs 58% |
| 20 | 1.56 to 1.62 | 1.68 | 0.29 | 0.995 | Cs 56% |
| 21 | 1.60 to 1.66 | 1.63 | 0.30 | 0.994 | Cs 55% |
| 22 | 1.63 to 1.70 | 1.50 | 0.22 | 0.994 | Cs 56% |
| 23 | 1.66 to 1.74 | 1.44 | 0.23 | 0.994 | Cs 54% |
| 24 | 1.69 to 1.76 | 1.46 | 0.20 | 0.994 | Cs 55% |
| 25 | 1.74 to 1.80 | 1.41 | 0.20 | 0.993 | Cs 55% |
| 26 | 1.77 to 1.83 | 1.51 | 0.22 | 0.993 | Cs 52% |
| 27 | 1.79 to 1.86 | 1.47 | 0.19 | 0.993 | Cs 53% |
| 28 | 1.83 to 1.90 | 1.56 | 0.21 | 0.993 | Cs 58% |
| 29 | 1.87 to 1.93 | 1.65 | 0.32 | 0.992 | Cs 56% |
| 30 | 1.90 to 1.98 | 1.85 | 0.29 | 0.992 | Cs 49% |
| 31 | 1.94 to 2.01 | 1.74 | 0.24 | 0.992 | Cs 48% |
| 32 | 1.97 to 2.05 | 1.69 | 0.22 | 0.991 | Cs 46% |
| 33 | 2.02 to 2.14 | 1.85 | 0.24 | 0.991 | Cs 40% |
| 34 | 2.06 to 2.18 | 1.85 | 0.25 | 0.990 | Cl 39% |
| 35 | 2.14 to 2.22 | 1.71 | 0.20 | 0.990 | Cl 37% |
| 36 | 2.19 to 2.27 | 1.80 | 0.23 | 0.989 | Cl 39% |
| 37 | 2.22 to 2.32 | 1.79 | 0.25 | 0.989 | Cl 37% |
| 38 | 2.31 to 2.43 | 1.89 | 0.28 | 0.988 | Cl 55% |
| 39 | 2.40 to 2.51 | 1.88 | 0.31 | 0.987 | Cl 60% |
| 40 | 2.46 to 2.55 | 1.78 | 0.32 | 0.987 | Cl 56% |
| 41 | 2.50 to 2.57 | 2.08 | 0.41 | 0.986 | Cl 55% |
| 42 | 2.55 to 2.64 | 1.88 | 0.19 | 0.986 | Cl 59% |
| 43 | 2.59 to 2.69 | 1.85 | 0.22 | 0.985 | Cl 60% |
| 44 | 2.63 to 2.71 | 1.79 | 0.23 | 0.985 | Cl 60% |
| 45 | 2.67 to 2.76 | 1.82 | 0.17 | 0.984 | Cl 65% |
| 46 | 2.73 to 2.79 | 1.91 | 0.23 | 0.984 | Cl 65% |
| 47 | 2.75 to 2.82 | 1.83 | 0.22 | 0.984 | Cl 62% |
| 48 | 2.80 to 2.86 | 1.91 | 0.22 | 0.983 | Cl 63% |
| 49 | 2.84 to 2.92 | 1.98 | 0.25 | 0.983 | Cl 63% |
| 50 | 2.87 to 2.95 | 1.87 | 0.24 | 0.982 | Cl 63% |
| 51 | 2.91 to 2.99 | 1.83 | 0.25 | 0.982 | Cl 63% |
| 52 | 2.96 to 3.05 | 1.64 | 0.30 | 0.981 | Cl 64% |
| 53 | 3.01 to 3.09 | 1.64 | 0.19 | 0.980 | Cl 64% |
| 54 | 3.05 to 3.13 | 1.71 | 0.15 | 0.980 | Cl 66% |
| 55 | 3.08 to 3.16 | 1.62 | 0.15 | 0.980 | Cl 63% |
| 56 | 3.12 to 3.21 | 1.62 | 0.16 | 0.979 | Cl 65% |
| 57 | 3.17 to 3.27 | 1.63 | 0.14 | 0.978 | Cl 67% |
| 58 | 3.21 to 3.30 | 1.64 | 0.14 | 0.978 | Cl 67% |
| 59 | 3.26 to 3.34 | 1.61 | 0.12 | 0.977 | Cl 69% |
| 60 | 3.30 to 3.38 | 1.59 | 0.14 | 0.977 | Cl 66% |
| 61 | 3.34 to 3.41 | 1.53 | 0.16 | 0.976 | Cl 69% |
| 62 | 3.39 to 3.47 | 1.66 | 0.19 | 0.975 | Cl 70% |
| 63 | 3.43 to 3.49 | 1.59 | 0.16 | 0.975 | Cl 70% |
| 64 | 3.47 to 3.53 | 1.57 | 0.13 | 0.974 | Cl 70% |
| 65 | 3.52 to 3.57 | 1.57 | 0.12 | 0.974 | Cl 69% |
| 66 | 3.55 to 3.61 | 1.57 | 0.13 | 0.973 | Cl 70% |
| 67 | 3.58 to 3.65 | 1.49 | 0.16 | 0.972 | Cl 72% |
| 68 | 3.62 to 3.71 | 1.49 | 0.11 | 0.972 | Cl 72% |
| 69 | 3.68 to 3.77 | 1.38 | 0.12 | 0.971 | Cl 74% |
| 70 | 3.72 to 3.82 | 1.45 | 0.12 | 0.970 | Cl 75% |
| 71 | 3.76 to 3.88 | 1.46 | 0.13 | 0.969 | Cl 74% |
| 72 | 3.82 to 3.92 | 1.49 | 0.11 | 0.969 | Cl 74% |
| 73 | 3.89 to 3.98 | 1.47 | 0.13 | 0.968 | Cl 76% |
| 74 | 3.92 to 4.01 | 1.63 | 0.14 | 0.967 | Cl 68% |
| 75 | 3.99 to 4.10 | 1.56 | 0.20 | 0.966 | Cl 67% |
| 76 | 4.02 to 4.13 | 1.53 | 0.17 | 0.965 | Cl 66% |
| 77 | 4.09 to 4.18 | 1.50 | 0.15 | 0.964 | Cl 69% |
| 78 | 4.15 to 4.23 | 1.50 | 0.15 | 0.963 | Cl 70% |
| 79 | 4.19 to 4.28 | 1.46 | 0.17 | 0.963 | Cl 73% |
| 80 | 4.23 to 4.32 | 1.49 | 0.13 | 0.962 | Cl 75% |
| 81 | 4.27 to 4.36 | 1.47 | 0.11 | 0.961 | Cl 76% |
| 82 | 4.32 to 4.42 | 1.55 | 0.13 | 0.960 | Cl 76% |
| 83 | 4.38 to 4.47 | 1.55 | 0.16 | 0.959 | Cl 75% |
| 84 | 4.44 to 4.51 | 1.55 | 0.15 | 0.958 | Cl 76% |
| 85 | 4.49 to 4.54 | 1.49 | 0.14 | 0.958 | Cl 74% |
| 86 | 4.52 to 4.62 | 1.66 | 0.21 | 0.957 | Cl 72% |
| 87 | 4.59 to 4.67 | 1.84 | 0.16 | 0.956 | Cl 67% |
| 88 | 4.64 to 4.71 | 1.72 | 0.16 | 0.955 | Cl 71% |
| 89 | 4.66 to 4.77 | 1.79 | 0.18 | 0.954 | Cl 72% |
| 90 | 4.74 to 4.82 | 1.78 | 0.14 | 0.953 | Cl 76% |
| 91 | 4.78 to 4.89 | 1.73 | 0.17 | 0.952 | Cl 71% |
| 92 | 4.83 to 4.92 | 1.68 | 0.17 | 0.951 | Cl 69% |
| 93 | 4.87 to 5.00 | 1.63 | 0.16 | 0.949 | Cl 67% |
| 94 | 4.94 to 5.12 | 1.63 | 0.13 | 0.948 | Cl 61% |
| 95 | 5.03 to 5.18 | 1.71 | 0.20 | 0.946 | Cl 60% |
| 96 | 5.12 to 5.24 | 1.43 | 0.11 | 0.945 | Cl 70% |
| 97 | 5.21 to 5.32 | 1.48 | 0.18 | 0.943 | Cl 67% |
| 98 | 5.27 to 5.44 | 1.58 | 0.14 | 0.941 | Cl 52% |
| 99 | 5.39 to 5.54 | 1.65 | 0.27 | 0.939 | Na 49% |
| 100 | 5.47 to 5.59 | 1.47 | 0.12 | 0.937 | Cl 49% |
| 101 | 5.50 to 5.63 | 1.35 | 0.13 | 0.936 | Cl 53% |
| 102 | 5.57 to 5.71 | 1.36 | 0.09 | 0.935 | Cl 60% |
| 103 | 5.63 to 5.81 | 1.37 | 0.07 | 0.933 | Cl 61% |
| 104 | 5.69 to 5.91 | 1.33 | 0.07 | 0.931 | Cl 58% |
| 105 | 5.80 to 6.05 | 1.33 | 0.07 | 0.928 | Cl 62% |
| 106 | 6.01 to 6.10 | 1.59 | 0.18 | 0.925 | Cl 62% |
| 107 | 6.09 to 6.18 | 1.65 | 0.22 | 0.924 | Cl 57% |
| 108 | 6.19 to 6.29 | 1.11 | 0.04 | 0.921 | Cl 52% |
| 109 | 6.34 to 6.46 | 1.68 | 0.08 | 0.917 | Na 54% |
| 110 | 6.39 to 6.55 | 1.59 | 0.07 | 0.915 | Na 53% |
| 111 | 6.52 to 6.62 | 1.54 | 0.05 | 0.913 | Cl 53% |
| 112 | 6.61 to 6.69 | 1.53 | 0.04 | 0.911 | Na 54% |
| 113 | 6.70 to 6.81 | 1.63 | 0.10 | 0.908 | Na 55% |
| 114 | 6.74 to 7.01 | 1.58 | 0.09 | 0.905 | Na 51% |
| 115 | 7.02 to 7.20 | 1.67 | 0.12 | 0.899 | Na 52% |
| 116 | 7.17 to 7.40 | 1.25 | 0.06 | 0.895 | Cl 55% |
| 117 | 7.39 to 7.66 | 1.56 | 0.06 | 0.890 | Na 54% |
| 118 | 9.33 to 9.53 | 0.49 | 0.06 | 0.830 | Li 87% |
| 119 | 9.86 to 10.03 | 1.43 | 0.05 | 0.814 | Li 90% |
| 120 | 10.39 to 10.54 | 1.55 | 0.02 | 0.797 | Li 91% |

#### Expansion to first order

Warming at a fixed cell builds up a thermal pressure, positive in compression, whose slope with temperature is Σ c·γᵢ/V over the modes, where c is a mode's heat capacity. Letting the cell yield turns that into α = S·Σ c·γ/V. At 300 K, Cv = 2.8958 k per atom and V = 28.886 Å³ per atom, so Cv/V = 1.3841 MPa/K.

| Direction | γ, weighted by heat capacity | Thermal pressure's slope (MPa/K) | α (10⁻⁶/K) |
| --- | --- | --- | --- |
| xx | 1.670 | 2.312 | 49.93 |
| yy | 1.617 | 2.237 | 33.69 |
| zz | 1.483 | 2.052 | 25.60 |
| yz | 0.086 | 0.119 | 12.09 |
| xz | 0.027 | 0.038 | 11.10 |
| xy | −0.091 | −0.125 | −28.05 |

The first three add up to a volume coefficient of 109.2×10⁻⁶/K, and the shears are engineering strains. The tensor's principal values are 17.6, 33.5, 58.1×10⁻⁶/K. Zero-point motion alone swells the static cell by 0.94% in volume. The heat capacity at constant pressure adds T·V·α·C·α, which is 0.1561 k per atom at 300 K.

| T (K) | γ = αBV/Cv | α along a (10⁻⁶/K) | along b | along c | α volume | Volume over the static one (%) | Cp (J/(K mol of atoms)) |
| --- | --- | --- | --- | --- | --- | --- | --- |
| 30 | 1.652 | 16.35 | 9.42 | 8.14 | 29.62 | 0.968 | 6.358 |
| 40 | 1.665 | 23.81 | 13.40 | 11.88 | 43.39 | 1.005 | 9.252 |
| 50 | 1.664 | 29.71 | 16.83 | 15.22 | 55.20 | 1.054 | 11.804 |
| 75 | 1.648 | 38.89 | 23.07 | 21.37 | 76.09 | 1.221 | 16.512 |
| 100 | 1.634 | 43.44 | 26.83 | 25.06 | 88.22 | 1.427 | 19.403 |
| 125 | 1.625 | 45.89 | 29.13 | 27.31 | 95.48 | 1.658 | 21.223 |
| 150 | 1.619 | 47.32 | 30.60 | 28.73 | 100.05 | 1.903 | 22.431 |
| 200 | 1.611 | 48.81 | 32.27 | 30.33 | 105.15 | 2.417 | 23.903 |
| 250 | 1.608 | 49.53 | 33.13 | 31.15 | 107.74 | 2.950 | 24.775 |
| 300 | 1.606 | 49.93 | 33.62 | 31.61 | 109.22 | 3.493 | 25.375 |
| 350 | 1.604 | 50.18 | 33.92 | 31.90 | 110.13 | 4.041 | 25.837 |
| 400 | 1.603 | 50.33 | 34.13 | 32.09 | 110.74 | 4.594 | 26.222 |
| 450 | 1.603 | 50.44 | 34.27 | 32.22 | 111.16 | 5.148 | 26.560 |
| 500 | 1.602 | 50.52 | 34.37 | 32.32 | 111.46 | 5.705 | 26.869 |

Under 30 K the mesh is too coarse for the few modes that count. By 600 K the strain from warming has passed 1.7% in the mean or 3% in one direction, and a theory of first order gives no value.

#### The quasi-harmonic approximation over volume

At each of these volumes the cell's shape and the atoms were relaxed in the static potential, and the phonons were calculated again. Energies are in meV per atom, the static one being measured from the static minimum.

| Change (%) | Volume (Å³/atom) | Static energy | Static pressure (GPa) | Lowest mode (THz) | Mean (THz) | Phonons' free energy at 0 K | 300 K | 600 K | 900 K | In the fit |
| --- | --- | --- | --- | --- | --- | --- | --- | --- | --- | --- |
| −3.5 | 27.875 | 2.43 | 0.800 | 0.15 | 3.817 | 23.68 | −49.62 | −209.08 | −408.61 | yes |
| −2.0 | 28.308 | 0.77 | 0.435 | 0.14 | 3.730 | 23.14 | −51.41 | −212.56 | −413.79 | yes |
| −1.0 | 28.597 | 0.19 | 0.211 | 0.14 | 3.674 | 22.79 | −52.60 | −214.87 | −417.24 | yes |
| 0.0 | 28.886 | 0.00 | 0.000 | 0.14 | 3.619 | 22.45 | −53.83 | −217.28 | −420.84 | yes |
| 1.0 | 29.175 | 0.18 | −0.197 | 0.14 | 3.565 | 22.12 | −55.10 | −219.75 | −424.54 | yes |
| 2.0 | 29.463 | 0.70 | −0.379 | 0.14 | 3.511 | 21.78 | −56.45 | −222.39 | −428.48 | yes |
| 3.5 | 29.897 | 2.06 | −0.623 | 0.11 | 3.438 | 21.33 | −58.37 | −226.16 | −434.11 | yes |
| 5.0 | 30.330 | 4.05 | −0.841 | 0.11 | 3.378 | 20.96 | −59.79 | −228.95 | −438.27 | no |
| 7.0 | 30.908 | 7.56 | −1.094 | 0.07 | 3.298 | 20.46 | −62.07 | −233.43 | −444.98 | no |
| 9.5 | 31.630 | 13.05 | −1.343 | 0.11i | 3.222 | 19.98 | −64.35 | −237.91 | −451.67 | no |

Modes that are imaginary or under 0.1 THz are left out of the sums, and take their entropy with them. So the fit uses the longest run of volumes round the static one in which a real lowest mode keeps a third of its frequency, the share that is left out changes by under 0.05%, the cell relaxed, and the results lie on smooth curves.

The static energy is fitted by a third-order Birch–Murnaghan curve, which gives the calculated pressures within 0.01 GPa, and the phonons' free energy by a parabola, which misses it at 300 K by at most 0.044 meV per atom. Their sum F is least at the equilibrium volume. There B = V·∂²F/∂V², α = (∂s/∂V)/B with s the entropy, and Cp = Cv + T·V·B·α².

| T (K) | Volume (Å³/atom) | B (GPa) | α volume (10⁻⁶/K) | The same to first order | Cp (J/(K mol of atoms)) |
| --- | --- | --- | --- | --- | --- |
| 0 | 29.1542 | 19.6 | 0.0 | 0.0 | 0.000 |
| 50 | 29.1936 | 19.2 | 61.6 | 55.2 | 12.005 |
| 75 | 29.2477 | 18.8 | 85.7 | 76.1 | 16.730 |
| 100 | 29.3169 | 18.3 | 101.6 | 88.2 | 19.632 |
| 125 | 29.3958 | 17.8 | 113.1 | 95.5 | 21.473 |
| 150 | 29.4822 | 17.3 | 122.3 | 100.1 | 22.720 |
| 200 | 29.6753 | 16.3 | 138.2 | 105.2 | 24.332 |
| 250 | 29.8927 | 15.2 | 153.7 | 107.7 | 25.442 |

By 300 K the least free energy has left the volumes in the fit, and no value is given.

#### Error bars

The first-order calculation was repeated with a supercell of 560 atoms, a mesh of 6×6×4 and strains of ±1.0%. Its lowest mode is 0.16 THz. At 300 K the two runs give the following.

| Run | α along a (10⁻⁶/K) | along b | along c | α volume | γ = αBV/Cv | Static B (GPa) | Cp (J/(K mol of atoms)) | Entropy (J/(K mol of atoms)) |
| --- | --- | --- | --- | --- | --- | --- | --- | --- |
| Main | 49.93 | 33.62 | 31.61 | 109.22 | 1.61 | 20.35 | 25.38 | 43.15 |
| Repeated | 48.26 | 35.00 | 31.79 | 108.02 | 1.59 | 20.33 | 25.36 | 43.16 |

The route over volume ends at 250 K, so the two theories' difference there is carried to 300 K in proportion to the temperature.

| Value | Source | Arithmetic | Change |
| --- | --- | --- | --- |
| Volume expansion, first order (10⁻⁶/K) | supercell, mesh and strain | 108.02 − 109.22 | −1.20 |
| Volume expansion, first order (10⁻⁶/K) | the two theories | (153.73 − 107.74) × 300/250 | 55.19 |
| Grüneisen parameter, αBV/Cv | supercell, mesh and strain | 1.59 − 1.61 | −0.02 |
| Grüneisen parameter, αBV/Cv | the two theories | 55.19 × 0.0147, which is BV/Cv in 10⁶ K | 0.81 |
| Cp (J/(K mol of atoms)) | supercell, mesh and strain | 25.36 − 25.38 | −0.02 |
| Cp (J/(K mol of atoms)) | the expansion's bar | 2 × 55.20/109.22 × 1.30, which is Cp − Cv | 1.31 |
| Vibrational entropy (J/(K mol of atoms)) | supercell, mesh and strain | 43.16 − 43.15 | 0.01 |
| Static bulk modulus (GPa) | supercell, mesh and strain | 20.33 − 20.35 | −0.02 |

A value's bar is the root of the sum of the squares of its changes, and at least one in the last place that is printed.

### Ordering F3-125

The ordering (P1, 40 atoms) was taken from DFT and relaxed again in the learned potential, since phonons need a structure at rest in the forces that are used. Its volume went from 28.744 to 28.779 Å³ per atom, a change of 0.1%, and the furthest that an atom moved within the cell was 0.114 Å. The conventional cell is then a = 9.352, b = 9.883 and c = 13.175 Å, with α = 81.8°, β = 72.8° and γ = 88.7°.

The force constants come from moving each of the 40 atoms of the primitive cell by ±0.02 Å along three axes, in a supercell of 1360 atoms whose shortest repeat is 36.6 Å. On a mesh of 8×8×6 wave vectors, which avoids Γ, the frequencies reach 10.17 THz and average 3.60 THz. The lowest is 0.15 THz, so none is imaginary.

The mesh's modes are spread as follows, per atom of the crystal. Each mode is divided among the elements by their shares of its kinetic energy.

| Frequency (THz) | All | Cs | Na | Cl | Cu | Ga | Li | Ag |
| --- | --- | --- | --- | --- | --- | --- | --- | --- |
| 0.00 to 0.34 | 0.0026 | 0.0013 | 0.0002 | 0.0008 | 0.0001 | 0.0001 | 0.0000 | 0.0001 |
| 0.34 to 0.68 | 0.0206 | 0.0105 | 0.0014 | 0.0058 | 0.0006 | 0.0007 | 0.0000 | 0.0014 |
| 0.68 to 1.02 | 0.0936 | 0.0494 | 0.0044 | 0.0228 | 0.0030 | 0.0038 | 0.0001 | 0.0103 |
| 1.02 to 1.36 | 0.2053 | 0.1183 | 0.0081 | 0.0388 | 0.0078 | 0.0156 | 0.0002 | 0.0166 |
| 1.36 to 1.70 | 0.2384 | 0.1449 | 0.0093 | 0.0435 | 0.0132 | 0.0092 | 0.0002 | 0.0181 |
| 1.70 to 2.03 | 0.2318 | 0.1269 | 0.0127 | 0.0539 | 0.0172 | 0.0118 | 0.0004 | 0.0089 |
| 2.03 to 2.37 | 0.1421 | 0.0418 | 0.0163 | 0.0542 | 0.0115 | 0.0119 | 0.0005 | 0.0058 |
| 2.37 to 2.71 | 0.1613 | 0.0222 | 0.0388 | 0.0899 | 0.0050 | 0.0021 | 0.0010 | 0.0022 |
| 2.71 to 3.05 | 0.2042 | 0.0239 | 0.0460 | 0.1263 | 0.0026 | 0.0034 | 0.0007 | 0.0011 |
| 3.05 to 3.39 | 0.2115 | 0.0181 | 0.0422 | 0.1441 | 0.0014 | 0.0040 | 0.0009 | 0.0008 |
| 3.39 to 3.73 | 0.1716 | 0.0141 | 0.0290 | 0.1248 | 0.0007 | 0.0021 | 0.0004 | 0.0005 |
| 3.73 to 4.07 | 0.1643 | 0.0094 | 0.0326 | 0.1198 | 0.0007 | 0.0009 | 0.0004 | 0.0005 |
| 4.07 to 4.41 | 0.1874 | 0.0066 | 0.0389 | 0.1382 | 0.0007 | 0.0015 | 0.0005 | 0.0009 |
| 4.41 to 4.75 | 0.2091 | 0.0067 | 0.0482 | 0.1508 | 0.0008 | 0.0012 | 0.0005 | 0.0009 |
| 4.75 to 5.09 | 0.1479 | 0.0024 | 0.0447 | 0.0968 | 0.0011 | 0.0008 | 0.0005 | 0.0015 |
| 5.09 to 5.43 | 0.1079 | 0.0011 | 0.0377 | 0.0636 | 0.0017 | 0.0018 | 0.0004 | 0.0016 |
| 5.43 to 5.77 | 0.1052 | 0.0008 | 0.0331 | 0.0651 | 0.0014 | 0.0021 | 0.0003 | 0.0025 |
| 5.77 to 6.10 | 0.0509 | 0.0003 | 0.0194 | 0.0286 | 0.0011 | 0.0009 | 0.0002 | 0.0004 |
| 6.10 to 6.44 | 0.0693 | 0.0003 | 0.0310 | 0.0336 | 0.0035 | 0.0004 | 0.0002 | 0.0002 |
| 6.44 to 6.78 | 0.0973 | 0.0004 | 0.0454 | 0.0491 | 0.0006 | 0.0005 | 0.0008 | 0.0004 |
| 6.78 to 7.12 | 0.0512 | 0.0002 | 0.0274 | 0.0226 | 0.0001 | 0.0002 | 0.0005 | 0.0001 |
| 7.12 to 7.46 | 0.0456 | 0.0001 | 0.0274 | 0.0172 | 0.0000 | 0.0000 | 0.0007 | 0.0000 |
| 7.46 to 7.80 | 0.0060 | 0.0000 | 0.0036 | 0.0022 | 0.0000 | 0.0000 | 0.0002 | 0.0000 |
| 8.14 to 8.48 | 0.0048 | 0.0000 | 0.0002 | 0.0005 | 0.0000 | 0.0000 | 0.0041 | 0.0000 |
| 8.48 to 8.82 | 0.0253 | 0.0001 | 0.0010 | 0.0028 | 0.0001 | 0.0000 | 0.0213 | 0.0000 |
| 8.82 to 9.16 | 0.0199 | 0.0001 | 0.0007 | 0.0021 | 0.0000 | 0.0000 | 0.0170 | 0.0000 |
| 9.83 to 10.17 | 0.0250 | 0.0000 | 0.0003 | 0.0017 | 0.0000 | 0.0000 | 0.0229 | 0.0000 |

#### Heat capacity and entropy

With x = hν/kT, a mode adds k·x²eˣ/(eˣ − 1)² to the heat capacity, k[x/(eˣ − 1) − ln(1 − e⁻ˣ)] to the entropy, and hν/2 + kT ln(1 − e⁻ˣ) to the free energy. These are averaged over the mesh, and given per atom. The mean square frequency is 16.64 THz², which corresponds to a Debye temperature of (h/k)·√(5⟨ν²⟩/3) = 253 K.

| T (K) | Free energy (meV) | Energy (meV) | Entropy (k) | Cv (k) | Cv (J/(g K)) |
| --- | --- | --- | --- | --- | --- |
| 0 | 22.36 | 22.36 | 0.0000 | 0.0000 | 0.0000 |
| 30 | 22.05 | 23.06 | 0.3906 | 0.7540 | 0.1138 |
| 40 | 21.60 | 23.86 | 0.6558 | 1.1007 | 0.1661 |
| 50 | 20.91 | 24.94 | 0.9351 | 1.4063 | 0.2122 |
| 75 | 18.15 | 28.62 | 1.6204 | 1.9661 | 0.2967 |
| 100 | 13.98 | 33.25 | 2.2362 | 2.3020 | 0.3473 |
| 125 | 8.57 | 38.45 | 2.7736 | 2.5063 | 0.3782 |
| 150 | 2.08 | 44.00 | 3.2429 | 2.6359 | 0.3977 |
| 200 | −13.64 | 55.71 | 4.0237 | 2.7815 | 0.4197 |
| 250 | −32.38 | 67.87 | 4.6532 | 2.8556 | 0.4309 |
| 300 | −53.59 | 80.27 | 5.1779 | 2.8979 | 0.4372 |
| 350 | −76.89 | 92.82 | 5.6267 | 2.9242 | 0.4412 |
| 400 | −101.99 | 105.46 | 6.0184 | 2.9415 | 0.4438 |
| 450 | −128.69 | 118.16 | 6.3656 | 2.9536 | 0.4456 |
| 500 | −156.80 | 130.90 | 6.6773 | 2.9623 | 0.4469 |
| 600 | −216.74 | 156.48 | 7.2184 | 2.9737 | 0.4487 |
| 700 | −280.97 | 182.14 | 7.6774 | 2.9806 | 0.4497 |
| 800 | −348.88 | 207.85 | 8.0757 | 2.9851 | 0.4504 |
| 900 | −420.02 | 233.58 | 8.4275 | 2.9882 | 0.4509 |
| 1000 | −494.02 | 259.34 | 8.7425 | 2.9905 | 0.4512 |

#### Stiffness

The cell was strained by ±0.6% in each of the six Voigt directions, with shears as engineering strains, and its atoms were relaxed each time. x, y and z are the Cartesian axes in which the conventional cell's unit vectors are a = (1.000, 0.004, 0.000), b = (0.020, 1.000, 0.008), c = (0.295, 0.129, 0.947). Stresses are in GPa, and positive in tension.

| Strain | xx | yy | zz | yz | xz | xy | Energy (meV/atom) | Largest shift (Å) |
| --- | --- | --- | --- | --- | --- | --- | --- | --- |
| +xx | 0.187 | 0.080 | 0.071 | 0.007 | −0.001 | −0.002 | 0.102 | 0.027 |
| −xx | −0.194 | −0.085 | −0.074 | −0.008 | 0.000 | 0.002 | 0.104 | 0.033 |
| +yy | 0.081 | 0.222 | 0.084 | −0.004 | −0.002 | 0.017 | 0.123 | 0.019 |
| −yy | −0.085 | −0.236 | −0.087 | 0.004 | 0.002 | −0.020 | 0.126 | 0.018 |
| +zz | 0.071 | 0.084 | 0.231 | −0.007 | −0.001 | −0.001 | 0.128 | 0.011 |
| −zz | −0.074 | −0.088 | −0.246 | 0.008 | 0.001 | 0.001 | 0.133 | 0.012 |
| +yz | 0.008 | −0.004 | −0.008 | 0.047 | −0.001 | −0.006 | 0.027 | 0.007 |
| −yz | −0.008 | 0.004 | 0.007 | −0.047 | 0.000 | 0.006 | 0.025 | 0.007 |
| +xz | 0.000 | −0.002 | −0.001 | −0.001 | 0.044 | 0.006 | 0.025 | 0.009 |
| −xz | −0.001 | 0.002 | 0.001 | 0.000 | −0.044 | −0.006 | 0.025 | 0.009 |
| +xy | −0.005 | 0.017 | −0.001 | −0.006 | 0.006 | 0.052 | 0.030 | 0.013 |
| −xy | 0.002 | −0.019 | 0.001 | 0.006 | −0.006 | −0.051 | 0.029 | 0.015 |

Each column of the stiffness is the difference between two such stresses over 0.012. So C₁₁ = (0.187 − (−0.194))/0.012 = 31.7 GPa. Making the matrix symmetric and giving it the relaxed structure's symmetry changes no entry by more than 0.2 GPa.

| C (GPa) | xx | yy | zz | yz | xz | xy |
| --- | --- | --- | --- | --- | --- | --- |
| xx | 31.7 | 13.8 | 12.1 | 1.3 | 0.0 | −0.5 |
| yy | 13.8 | 38.1 | 14.3 | −0.6 | −0.4 | 3.0 |
| zz | 12.1 | 14.3 | 39.8 | −1.2 | −0.1 | −0.2 |
| yz | 1.3 | −0.6 | −1.2 | 7.8 | −0.1 | −1.0 |
| xz | 0.0 | −0.4 | −0.1 | −0.1 | 7.3 | 1.0 |
| xy | −0.5 | 3.0 | −0.2 | −1.0 | 1.0 | 8.6 |

Its least eigenvalue is 6.4 GPa, so it resists every strain. Its inverse is the compliance S, and one over the sum of S's upper left nine entries is the static bulk modulus under even pressure, 20.8 GPa.

#### Grüneisen parameters

The force constants were calculated again in each of the twelve strained cells. A mode with eigenvector e and angular frequency ω then has γᵢ = −⟨e|∂D/∂εᵢ|e⟩/(2ω²) = −∂ln ω/∂εᵢ, where D is the dynamical matrix, and its volume parameter is the mean of γ along x, y and z. The optical modes at Γ are these. Modes within 0.005 THz share their mean. No separate long-range electric term is added to the phonons, so the splitting of longitudinal from transverse optical modes is missing at Γ and rough near it.

| Mode | THz | Mostly | γ xx | γ yy | γ zz | γ volume |
| --- | --- | --- | --- | --- | --- | --- |
| 4 | 0.80 | Cs 55% | 3.70 | 1.22 | −0.79 | 1.38 |
| 5 | 0.92 | Cs 54% | 0.48 | 1.03 | 0.55 | 0.69 |
| 6 | 0.93 | Cs 51% | 0.29 | −0.06 | 1.37 | 0.54 |
| 7 | 1.06 | Cs 42% | 1.01 | −0.23 | 0.01 | 0.26 |
| 8 | 1.07 | Cs 59% | 1.74 | 0.19 | 1.55 | 1.16 |
| 9 | 1.12 | Cs 66% | 1.25 | −0.15 | 1.11 | 0.74 |
| 10 | 1.15 | Cs 57% | 2.68 | 1.24 | 2.27 | 2.06 |
| 11 | 1.22 | Cs 63% | 0.80 | 0.95 | 1.53 | 1.09 |
| 12 | 1.24 | Cs 50% | 2.18 | 1.36 | 2.48 | 2.01 |
| 13 | 1.32 | Cs 55% | 1.88 | 1.75 | 1.54 | 1.72 |
| 14 | 1.38 | Cs 69% | 2.17 | 1.70 | 1.78 | 1.88 |
| 15 | 1.43 | Cs 61% | 0.77 | 0.90 | 1.12 | 0.93 |
| 16 | 1.47 | Cs 53% | 1.58 | 0.47 | 2.01 | 1.35 |
| 17 | 1.51 | Cs 68% | 1.37 | 0.75 | 2.88 | 1.67 |
| 18 | 1.54 | Cs 71% | 2.09 | 1.95 | 1.39 | 1.81 |
| 19 | 1.55 | Cs 57% | 1.75 | 0.87 | 1.37 | 1.33 |
| 20 | 1.60 | Cs 40% | 1.38 | 0.81 | 1.72 | 1.31 |
| 21 | 1.65 | Cs 57% | 2.06 | 0.99 | 1.32 | 1.46 |
| 22 | 1.67 | Cs 62% | 2.74 | 0.82 | 0.79 | 1.45 |
| 23 | 1.71 | Cs 63% | 3.78 | 1.51 | 1.54 | 2.27 |
| 24 | 1.74 | Cs 67% | 2.71 | 1.30 | 0.98 | 1.66 |
| 25 | 1.78 | Cs 55% | 1.82 | 0.72 | 1.46 | 1.33 |
| 26 | 1.81 | Cs 63% | 1.54 | 2.00 | 0.62 | 1.39 |
| 27 | 1.83 | Cs 62% | 1.61 | 1.79 | 1.23 | 1.55 |
| 28 | 1.86 | Cs 53% | 4.54 | 1.20 | 0.55 | 2.10 |
| 29 | 1.89 | Cs 52% | 4.94 | 1.63 | 1.68 | 2.75 |
| 30 | 1.97 | Cs 46% | 2.29 | 1.11 | 1.34 | 1.58 |
| 31 | 1.98 | Cs 37% | 2.29 | 1.11 | 1.34 | 1.58 |
| 32 | 2.07 | Cs 50% | 2.57 | 1.49 | 1.40 | 1.82 |
| 33 | 2.11 | Cs 40% | 4.24 | 1.53 | 1.34 | 2.37 |
| 34 | 2.16 | Cs 45% | 3.98 | 1.11 | 0.73 | 1.94 |
| 35 | 2.19 | Cl 53% | 7.18 | 1.77 | 0.44 | 3.13 |
| 36 | 2.24 | Cl 43% | 2.91 | 2.52 | 1.29 | 2.24 |
| 37 | 2.27 | Cl 37% | 3.64 | 2.31 | 1.67 | 2.54 |
| 38 | 2.34 | Cl 33% | 5.68 | 1.51 | 0.91 | 2.70 |
| 39 | 2.42 | Cl 37% | 2.96 | 1.35 | 2.31 | 2.21 |
| 40 | 2.54 | Cl 60% | 0.85 | 0.83 | 1.48 | 1.05 |
| 41 | 2.55 | Cl 58% | 2.04 | 0.78 | 0.48 | 1.10 |
| 42 | 2.62 | Cl 58% | 1.83 | 2.53 | 1.18 | 1.84 |
| 43 | 2.69 | Cl 74% | 3.69 | 1.92 | 1.94 | 2.52 |
| 44 | 2.75 | Cl 62% | 1.39 | 1.43 | 1.91 | 1.58 |
| 45 | 2.79 | Cl 60% | 3.18 | 1.80 | 1.71 | 2.23 |
| 46 | 2.82 | Cl 60% | 1.73 | 1.01 | 2.86 | 1.87 |
| 47 | 2.89 | Cl 61% | 1.37 | 2.56 | 1.68 | 1.87 |
| 48 | 2.91 | Cl 53% | 1.76 | 2.24 | 0.57 | 1.53 |
| 49 | 2.94 | Cl 61% | 1.57 | 1.76 | 2.34 | 1.89 |
| 50 | 2.97 | Cl 61% | 1.30 | 1.66 | 1.27 | 1.41 |
| 51 | 2.99 | Cl 70% | 1.72 | 1.81 | 1.80 | 1.78 |
| 52 | 3.03 | Cl 68% | 1.28 | 1.87 | 1.45 | 1.53 |
| 53 | 3.06 | Cl 61% | 1.50 | 2.26 | 1.84 | 1.87 |
| 54 | 3.09 | Cl 66% | 1.73 | 2.16 | 1.19 | 1.69 |
| 55 | 3.13 | Cl 59% | 2.34 | 2.51 | 1.28 | 2.05 |
| 56 | 3.20 | Cl 70% | 1.01 | 1.77 | 1.53 | 1.43 |
| 57 | 3.25 | Cl 59% | 1.89 | 1.71 | 0.36 | 1.32 |
| 58 | 3.31 | Cl 65% | 1.23 | 1.66 | 1.64 | 1.51 |
| 59 | 3.32 | Cl 75% | 1.18 | 1.35 | 2.00 | 1.51 |
| 60 | 3.33 | Cl 62% | 2.36 | 1.73 | 1.18 | 1.76 |
| 61 | 3.38 | Cl 74% | 2.25 | 1.49 | 1.60 | 1.78 |
| 62 | 3.42 | Cl 69% | 2.42 | 1.05 | 0.87 | 1.45 |
| 63 | 3.48 | Cl 77% | 1.64 | 1.83 | 2.08 | 1.85 |
| 64 | 3.54 | Cl 79% | 1.98 | 1.14 | 1.40 | 1.50 |
| 65 | 3.59 | Cl 70% | 1.53 | 1.25 | 1.02 | 1.27 |
| 66 | 3.65 | Cl 70% | 1.61 | 1.66 | 1.31 | 1.53 |
| 67 | 3.68 | Cl 66% | 2.08 | 1.16 | 1.02 | 1.42 |
| 68 | 3.70 | Cl 77% | 1.38 | 1.89 | 1.61 | 1.63 |
| 69 | 3.78 | Cl 75% | 1.23 | 1.42 | 1.68 | 1.44 |
| 70 | 3.80 | Cl 69% | 1.32 | 1.53 | 1.56 | 1.47 |
| 71 | 3.87 | Cl 84% | 1.53 | 1.99 | 1.45 | 1.66 |
| 72 | 3.93 | Cl 53% | 1.97 | 1.97 | 1.00 | 1.65 |
| 73 | 3.94 | Cl 81% | 2.23 | 0.96 | 1.09 | 1.43 |
| 74 | 4.08 | Cl 75% | 1.08 | 1.36 | 1.66 | 1.37 |
| 75 | 4.13 | Cl 72% | 2.06 | 1.55 | 1.10 | 1.57 |
| 76 | 4.16 | Cl 74% | 1.74 | 2.19 | 1.83 | 1.92 |
| 77 | 4.22 | Cl 69% | 2.29 | 1.75 | 1.59 | 1.87 |
| 78 | 4.27 | Cl 88% | 1.63 | 1.78 | 1.59 | 1.67 |
| 79 | 4.28 | Cl 79% | 1.77 | 1.34 | 1.81 | 1.64 |
| 80 | 4.32 | Cl 71% | 1.46 | 1.31 | 1.66 | 1.48 |
| 81 | 4.35 | Cl 78% | 1.82 | 1.26 | 1.60 | 1.56 |
| 82 | 4.40 | Cl 73% | 2.41 | 1.88 | 1.27 | 1.85 |
| 83 | 4.45 | Cl 69% | 2.73 | 1.73 | 1.59 | 2.02 |
| 84 | 4.46 | Cl 67% | 1.65 | 1.49 | 2.67 | 1.94 |
| 85 | 4.49 | Cl 53% | 2.38 | 1.59 | 1.49 | 1.82 |
| 86 | 4.55 | Cl 67% | 1.72 | 1.57 | 2.37 | 1.89 |
| 87 | 4.58 | Cl 76% | 1.81 | 1.59 | 1.61 | 1.67 |
| 88 | 4.63 | Cl 83% | 1.29 | 1.36 | 2.03 | 1.56 |
| 89 | 4.68 | Cl 75% | 1.63 | 1.68 | 2.28 | 1.86 |
| 90 | 4.72 | Cl 65% | 1.45 | 0.96 | 2.21 | 1.54 |
| 91 | 4.76 | Cl 91% | 1.51 | 1.45 | 1.65 | 1.54 |
| 92 | 4.82 | Cl 56% | 1.71 | 1.88 | 1.93 | 1.84 |
| 93 | 4.85 | Cl 69% | 1.71 | 1.94 | 1.97 | 1.87 |
| 94 | 4.91 | Cl 59% | 1.18 | 1.23 | 1.76 | 1.39 |
| 95 | 4.97 | Cl 54% | 0.99 | 1.26 | 2.06 | 1.44 |
| 96 | 5.02 | Cl 54% | 1.56 | 1.48 | 2.03 | 1.69 |
| 97 | 5.05 | Cl 72% | 1.37 | 1.34 | 1.66 | 1.46 |
| 98 | 5.19 | Cl 70% | 1.40 | 1.74 | 2.06 | 1.73 |
| 99 | 5.23 | Cl 60% | 1.48 | 1.75 | 1.58 | 1.60 |
| 100 | 5.32 | Cl 49% | 1.27 | 2.53 | 1.54 | 1.78 |
| 101 | 5.42 | Na 52% | 1.53 | 2.25 | 1.69 | 1.82 |
| 102 | 5.52 | Na 52% | 3.00 | 1.41 | 0.92 | 1.78 |
| 103 | 5.60 | Cl 78% | 1.20 | 0.69 | 1.01 | 0.97 |
| 104 | 5.63 | Cl 84% | 0.98 | 1.61 | 1.83 | 1.48 |
| 105 | 5.70 | Cl 65% | 0.63 | 1.67 | 1.72 | 1.34 |
| 106 | 5.84 | Cl 53% | 0.27 | 2.07 | 1.69 | 1.34 |
| 107 | 6.10 | Na 54% | 0.48 | 2.49 | 2.24 | 1.74 |
| 108 | 6.17 | Cl 58% | 0.85 | 1.50 | 1.70 | 1.35 |
| 109 | 6.36 | Na 52% | 0.63 | 2.62 | 2.09 | 1.78 |
| 110 | 6.47 | Na 60% | 0.19 | 1.78 | 2.52 | 1.50 |
| 111 | 6.53 | Na 57% | 0.15 | 2.24 | 2.33 | 1.57 |
| 112 | 6.58 | Cl 65% | 0.67 | 1.49 | 2.09 | 1.42 |
| 113 | 6.70 | Cl 52% | 0.41 | 1.78 | 1.74 | 1.31 |
| 114 | 6.78 | Na 56% | 0.25 | 2.09 | 2.08 | 1.48 |
| 115 | 6.95 | Na 50% | 0.05 | 1.99 | 2.21 | 1.41 |
| 116 | 7.28 | Na 65% | 0.03 | 2.53 | 1.93 | 1.50 |
| 117 | 7.35 | Na 61% | 0.07 | 2.22 | 2.67 | 1.66 |
| 118 | 8.39 | Li 86% | −0.39 | 0.84 | 0.37 | 0.27 |
| 119 | 8.73 | Li 89% | −0.13 | 1.86 | 1.78 | 1.17 |
| 120 | 9.97 | Li 92% | 0.45 | 1.88 | 2.69 | 1.67 |

Over the whole mesh, with the branches numbered by frequency at each wave vector:

| Branch | Range (THz) | Mean γ | Its standard deviation | Heat capacity at 300 K (k) | Mostly |
| --- | --- | --- | --- | --- | --- |
| 1 | 0.15 to 0.85 | 1.09 | 0.61 | 0.999 | Cs 53% |
| 2 | 0.20 to 0.93 | 1.50 | 0.59 | 0.999 | Cs 51% |
| 3 | 0.31 to 1.00 | 1.50 | 0.56 | 0.998 | Cs 51% |
| 4 | 0.65 to 1.06 | 1.24 | 0.41 | 0.998 | Cs 54% |
| 5 | 0.79 to 1.10 | 1.23 | 0.52 | 0.998 | Cs 53% |
| 6 | 0.88 to 1.14 | 1.28 | 0.53 | 0.998 | Cs 53% |
| 7 | 1.02 to 1.16 | 1.46 | 0.59 | 0.997 | Cs 54% |
| 8 | 1.06 to 1.19 | 1.57 | 0.51 | 0.997 | Cs 54% |
| 9 | 1.12 to 1.23 | 1.56 | 0.45 | 0.997 | Cs 57% |
| 10 | 1.16 to 1.27 | 1.34 | 0.33 | 0.997 | Cs 59% |
| 11 | 1.19 to 1.32 | 1.55 | 0.32 | 0.997 | Cs 61% |
| 12 | 1.24 to 1.37 | 1.48 | 0.32 | 0.996 | Cs 62% |
| 13 | 1.27 to 1.43 | 1.49 | 0.32 | 0.996 | Cs 63% |
| 14 | 1.32 to 1.45 | 1.45 | 0.25 | 0.996 | Cs 63% |
| 15 | 1.36 to 1.49 | 1.43 | 0.23 | 0.996 | Cs 62% |
| 16 | 1.41 to 1.53 | 1.46 | 0.22 | 0.995 | Cs 60% |
| 17 | 1.46 to 1.55 | 1.47 | 0.20 | 0.995 | Cs 62% |
| 18 | 1.49 to 1.59 | 1.48 | 0.19 | 0.995 | Cs 63% |
| 19 | 1.52 to 1.62 | 1.50 | 0.17 | 0.995 | Cs 62% |
| 20 | 1.55 to 1.64 | 1.51 | 0.20 | 0.995 | Cs 61% |
| 21 | 1.61 to 1.67 | 1.49 | 0.22 | 0.994 | Cs 57% |
| 22 | 1.64 to 1.69 | 1.52 | 0.23 | 0.994 | Cs 58% |
| 23 | 1.66 to 1.73 | 1.48 | 0.23 | 0.994 | Cs 60% |
| 24 | 1.68 to 1.75 | 1.53 | 0.18 | 0.994 | Cs 60% |
| 25 | 1.73 to 1.79 | 1.55 | 0.19 | 0.993 | Cs 61% |
| 26 | 1.76 to 1.84 | 1.52 | 0.23 | 0.993 | Cs 59% |
| 27 | 1.79 to 1.87 | 1.72 | 0.25 | 0.993 | Cs 56% |
| 28 | 1.83 to 1.90 | 1.86 | 0.26 | 0.993 | Cs 54% |
| 29 | 1.88 to 1.94 | 1.91 | 0.28 | 0.992 | Cs 52% |
| 30 | 1.90 to 1.97 | 1.85 | 0.25 | 0.992 | Cs 52% |
| 31 | 1.94 to 2.02 | 1.74 | 0.24 | 0.992 | Cs 51% |
| 32 | 1.99 to 2.08 | 1.96 | 0.25 | 0.991 | Cs 43% |
| 33 | 2.04 to 2.12 | 1.87 | 0.35 | 0.991 | Cs 37% |
| 34 | 2.09 to 2.19 | 2.12 | 0.37 | 0.990 | Cs 33% |
| 35 | 2.15 to 2.26 | 2.51 | 0.32 | 0.990 | Cl 44% |
| 36 | 2.20 to 2.31 | 2.40 | 0.29 | 0.989 | Cl 41% |
| 37 | 2.23 to 2.37 | 2.28 | 0.21 | 0.989 | Cl 40% |
| 38 | 2.31 to 2.44 | 2.00 | 0.26 | 0.988 | Cl 49% |
| 39 | 2.36 to 2.49 | 1.98 | 0.26 | 0.987 | Cl 50% |
| 40 | 2.45 to 2.55 | 1.87 | 0.37 | 0.987 | Cl 54% |
| 41 | 2.50 to 2.62 | 1.79 | 0.30 | 0.986 | Cl 55% |
| 42 | 2.56 to 2.67 | 1.88 | 0.30 | 0.986 | Cl 58% |
| 43 | 2.63 to 2.71 | 1.99 | 0.37 | 0.985 | Cl 61% |
| 44 | 2.66 to 2.76 | 2.02 | 0.39 | 0.985 | Cl 61% |
| 45 | 2.69 to 2.81 | 1.77 | 0.30 | 0.984 | Cl 61% |
| 46 | 2.75 to 2.86 | 1.80 | 0.20 | 0.983 | Cl 63% |
| 47 | 2.79 to 2.89 | 1.77 | 0.19 | 0.983 | Cl 62% |
| 48 | 2.84 to 2.94 | 1.69 | 0.20 | 0.982 | Cl 63% |
| 49 | 2.89 to 2.97 | 1.62 | 0.15 | 0.982 | Cl 62% |
| 50 | 2.91 to 3.00 | 1.59 | 0.17 | 0.982 | Cl 60% |
| 51 | 2.96 to 3.03 | 1.62 | 0.17 | 0.981 | Cl 61% |
| 52 | 3.00 to 3.08 | 1.65 | 0.16 | 0.981 | Cl 63% |
| 53 | 3.02 to 3.12 | 1.62 | 0.16 | 0.980 | Cl 65% |
| 54 | 3.07 to 3.14 | 1.57 | 0.14 | 0.980 | Cl 65% |
| 55 | 3.11 to 3.19 | 1.63 | 0.16 | 0.979 | Cl 66% |
| 56 | 3.16 to 3.23 | 1.59 | 0.14 | 0.979 | Cl 68% |
| 57 | 3.19 to 3.29 | 1.60 | 0.16 | 0.978 | Cl 69% |
| 58 | 3.23 to 3.32 | 1.61 | 0.11 | 0.977 | Cl 67% |
| 59 | 3.26 to 3.37 | 1.69 | 0.12 | 0.977 | Cl 71% |
| 60 | 3.31 to 3.41 | 1.69 | 0.13 | 0.976 | Cl 71% |
| 61 | 3.35 to 3.44 | 1.72 | 0.13 | 0.976 | Cl 73% |
| 62 | 3.39 to 3.48 | 1.63 | 0.12 | 0.975 | Cl 72% |
| 63 | 3.45 to 3.53 | 1.58 | 0.10 | 0.974 | Cl 72% |
| 64 | 3.48 to 3.58 | 1.50 | 0.09 | 0.974 | Cl 72% |
| 65 | 3.55 to 3.63 | 1.50 | 0.09 | 0.973 | Cl 71% |
| 66 | 3.60 to 3.67 | 1.49 | 0.09 | 0.972 | Cl 73% |
| 67 | 3.64 to 3.71 | 1.47 | 0.08 | 0.972 | Cl 75% |
| 68 | 3.69 to 3.77 | 1.53 | 0.09 | 0.971 | Cl 76% |
| 69 | 3.73 to 3.82 | 1.48 | 0.11 | 0.970 | Cl 75% |
| 70 | 3.79 to 3.87 | 1.47 | 0.10 | 0.969 | Cl 75% |
| 71 | 3.83 to 3.91 | 1.50 | 0.10 | 0.969 | Cl 77% |
| 72 | 3.90 to 3.99 | 1.53 | 0.13 | 0.968 | Cl 70% |
| 73 | 3.94 to 4.01 | 1.50 | 0.14 | 0.967 | Cl 67% |
| 74 | 3.99 to 4.09 | 1.55 | 0.13 | 0.966 | Cl 72% |
| 75 | 4.06 to 4.13 | 1.50 | 0.11 | 0.965 | Cl 77% |
| 76 | 4.13 to 4.20 | 1.72 | 0.14 | 0.964 | Cl 75% |
| 77 | 4.20 to 4.25 | 1.75 | 0.12 | 0.963 | Cl 72% |
| 78 | 4.22 to 4.29 | 1.72 | 0.14 | 0.962 | Cl 75% |
| 79 | 4.25 to 4.32 | 1.72 | 0.13 | 0.962 | Cl 73% |
| 80 | 4.29 to 4.39 | 1.59 | 0.14 | 0.961 | Cl 73% |
| 81 | 4.34 to 4.42 | 1.76 | 0.12 | 0.960 | Cl 73% |
| 82 | 4.35 to 4.44 | 1.77 | 0.13 | 0.960 | Cl 74% |
| 83 | 4.41 to 4.47 | 1.84 | 0.14 | 0.959 | Cl 71% |
| 84 | 4.45 to 4.52 | 1.84 | 0.16 | 0.958 | Cl 70% |
| 85 | 4.48 to 4.55 | 1.86 | 0.18 | 0.958 | Cl 71% |
| 86 | 4.51 to 4.59 | 1.83 | 0.16 | 0.957 | Cl 73% |
| 87 | 4.57 to 4.64 | 1.82 | 0.20 | 0.956 | Cl 75% |
| 88 | 4.62 to 4.69 | 1.72 | 0.15 | 0.955 | Cl 73% |
| 89 | 4.65 to 4.74 | 1.68 | 0.11 | 0.954 | Cl 75% |
| 90 | 4.68 to 4.78 | 1.71 | 0.14 | 0.953 | Cl 67% |
| 91 | 4.75 to 4.82 | 1.79 | 0.18 | 0.953 | Cl 64% |
| 92 | 4.79 to 4.86 | 1.66 | 0.17 | 0.952 | Cl 65% |
| 93 | 4.86 to 4.94 | 1.58 | 0.18 | 0.951 | Cl 67% |
| 94 | 4.89 to 5.01 | 1.53 | 0.18 | 0.949 | Cl 63% |
| 95 | 4.94 to 5.07 | 1.59 | 0.14 | 0.948 | Cl 67% |
| 96 | 5.02 to 5.13 | 1.59 | 0.16 | 0.947 | Cl 69% |
| 97 | 5.06 to 5.19 | 1.65 | 0.16 | 0.946 | Cl 66% |
| 98 | 5.16 to 5.28 | 1.68 | 0.13 | 0.944 | Cl 58% |
| 99 | 5.24 to 5.36 | 1.65 | 0.19 | 0.942 | Cl 54% |
| 100 | 5.33 to 5.47 | 1.55 | 0.13 | 0.940 | Cl 54% |
| 101 | 5.41 to 5.51 | 1.59 | 0.13 | 0.939 | Cl 58% |
| 102 | 5.47 to 5.61 | 1.55 | 0.08 | 0.937 | Cl 61% |
| 103 | 5.54 to 5.68 | 1.49 | 0.11 | 0.935 | Cl 63% |
| 104 | 5.62 to 5.80 | 1.29 | 0.10 | 0.933 | Cl 66% |
| 105 | 5.69 to 5.89 | 1.38 | 0.08 | 0.932 | Cl 59% |
| 106 | 5.86 to 6.08 | 1.35 | 0.07 | 0.927 | Cl 56% |
| 107 | 6.08 to 6.20 | 1.51 | 0.13 | 0.924 | Cl 50% |
| 108 | 6.17 to 6.32 | 1.53 | 0.15 | 0.921 | Cl 51% |
| 109 | 6.33 to 6.43 | 1.70 | 0.07 | 0.918 | Na 53% |
| 110 | 6.46 to 6.54 | 1.48 | 0.05 | 0.915 | Na 50% |
| 111 | 6.53 to 6.64 | 1.45 | 0.08 | 0.912 | Cl 51% |
| 112 | 6.58 to 6.73 | 1.43 | 0.09 | 0.911 | Cl 55% |
| 113 | 6.70 to 6.83 | 1.38 | 0.08 | 0.908 | Na 49% |
| 114 | 6.78 to 6.92 | 1.39 | 0.05 | 0.906 | Na 54% |
| 115 | 6.95 to 7.17 | 1.34 | 0.05 | 0.901 | Na 53% |
| 116 | 7.25 to 7.39 | 1.54 | 0.07 | 0.893 | Na 61% |
| 117 | 7.34 to 7.57 | 1.52 | 0.09 | 0.891 | Na 60% |
| 118 | 8.40 to 8.66 | 0.45 | 0.31 | 0.858 | Li 84% |
| 119 | 8.73 to 8.99 | 1.03 | 0.28 | 0.848 | Li 86% |
| 120 | 9.96 to 10.17 | 1.65 | 0.02 | 0.811 | Li 92% |

#### Expansion to first order

Warming at a fixed cell builds up a thermal pressure, positive in compression, whose slope with temperature is Σ c·γᵢ/V over the modes, where c is a mode's heat capacity. Letting the cell yield turns that into α = S·Σ c·γ/V. At 300 K, Cv = 2.8979 k per atom and V = 28.779 Å³ per atom, so Cv/V = 1.3903 MPa/K.

| Direction | γ, weighted by heat capacity | Thermal pressure's slope (MPa/K) | α (10⁻⁶/K) |
| --- | --- | --- | --- |
| xx | 1.755 | 2.440 | 53.55 |
| yy | 1.571 | 2.184 | 28.86 |
| zz | 1.521 | 2.114 | 26.87 |
| yz | 0.081 | 0.113 | 11.12 |
| xz | 0.060 | 0.083 | 14.77 |
| xy | −0.012 | −0.017 | −8.70 |

The first three add up to a volume coefficient of 109.3×10⁻⁶/K, and the shears are engineering strains. The tensor's principal values are 20.1, 33.4, 55.8×10⁻⁶/K. Zero-point motion alone swells the static cell by 0.93% in volume. The heat capacity at constant pressure adds T·V·α·C·α, which is 0.1583 k per atom at 300 K.

| T (K) | γ = αBV/Cv | α along a (10⁻⁶/K) | along b | along c | α volume | Volume over the static one (%) | Cp (J/(K mol of atoms)) |
| --- | --- | --- | --- | --- | --- | --- | --- |
| 30 | 1.661 | 19.11 | 5.71 | 8.75 | 28.88 | 0.962 | 6.280 |
| 40 | 1.687 | 27.36 | 8.82 | 12.58 | 42.81 | 0.998 | 9.181 |
| 50 | 1.691 | 33.72 | 11.79 | 16.13 | 54.83 | 1.047 | 11.753 |
| 75 | 1.679 | 43.25 | 17.70 | 22.90 | 76.11 | 1.213 | 16.515 |
| 100 | 1.665 | 47.73 | 21.53 | 27.03 | 88.40 | 1.420 | 19.435 |
| 125 | 1.656 | 50.02 | 23.95 | 29.55 | 95.69 | 1.651 | 21.266 |
| 150 | 1.649 | 51.31 | 25.52 | 31.15 | 100.24 | 1.896 | 22.476 |
| 200 | 1.642 | 52.60 | 27.32 | 32.95 | 105.29 | 2.412 | 23.945 |
| 250 | 1.638 | 53.20 | 28.25 | 33.86 | 107.83 | 2.945 | 24.813 |
| 300 | 1.635 | 53.53 | 28.78 | 34.39 | 109.28 | 3.488 | 25.411 |
| 350 | 1.634 | 53.72 | 29.11 | 34.71 | 110.17 | 4.037 | 25.872 |
| 400 | 1.633 | 53.85 | 29.33 | 34.92 | 110.76 | 4.590 | 26.257 |
| 450 | 1.632 | 53.94 | 29.49 | 35.07 | 111.17 | 5.144 | 26.597 |
| 500 | 1.632 | 54.00 | 29.60 | 35.18 | 111.46 | 5.701 | 26.907 |

Under 30 K the mesh is too coarse for the few modes that count. By 600 K the strain from warming has passed 1.7% in the mean or 3% in one direction, and a theory of first order gives no value.

#### The quasi-harmonic approximation over volume

At each of these volumes the cell's shape and the atoms were relaxed in the static potential, and the phonons were calculated again. Energies are in meV per atom, the static one being measured from the static minimum.

| Change (%) | Volume (Å³/atom) | Static energy | Static pressure (GPa) | Lowest mode (THz) | Mean (THz) | Phonons' free energy at 0 K | 300 K | 600 K | 900 K | In the fit |
| --- | --- | --- | --- | --- | --- | --- | --- | --- | --- | --- |
| −3.5 | 27.772 | 2.47 | 0.816 | 0.16 | 3.806 | 23.61 | −49.26 | −208.31 | −407.44 | no |
| −2.0 | 28.203 | 0.78 | 0.444 | 0.16 | 3.718 | 23.06 | −51.05 | −211.79 | −412.63 | no |
| −1.0 | 28.491 | 0.19 | 0.214 | 0.15 | 3.659 | 22.70 | −52.39 | −214.40 | −416.53 | no |
| 0.0 | 28.779 | 0.00 | 0.000 | 0.15 | 3.604 | 22.36 | −53.59 | −216.74 | −420.02 | yes |
| 1.0 | 29.067 | 0.18 | −0.202 | 0.15 | 3.548 | 22.01 | −54.93 | −219.36 | −423.94 | yes |
| 2.0 | 29.355 | 0.72 | −0.389 | 0.15 | 3.494 | 21.68 | −56.26 | −221.97 | −427.83 | yes |
| 3.5 | 29.786 | 2.10 | −0.632 | 0.15 | 3.424 | 21.24 | −58.19 | −225.76 | −433.49 | yes |
| 5.0 | 30.218 | 4.06 | −0.815 | 0.11 | 3.379 | 20.96 | −59.61 | −228.56 | −437.70 | yes |
| 7.0 | 30.793 | 7.34 | −1.017 | 0.12 | 3.331 | 20.67 | −60.97 | −231.25 | −441.71 | yes |
| 9.5 | 31.513 | 12.01 | −1.119 | 0.11 | 3.315 | 20.56 | −62.32 | −233.97 | −445.80 | yes |

Modes that are imaginary or under 0.1 THz are left out of the sums, and take their entropy with them. So the fit uses the longest run of volumes round the static one in which a real lowest mode keeps a third of its frequency, the share that is left out changes by under 0.05%, the cell relaxed, and the results lie on smooth curves.

The static energy is fitted by a third-order Birch–Murnaghan curve, which gives the calculated pressures within 0.04 GPa, and the phonons' free energy by a parabola, which misses it at 300 K by at most 0.112 meV per atom. Their sum F is least at the equilibrium volume. There B = V·∂²F/∂V², α = (∂s/∂V)/B with s the entropy, and Cp = Cv + T·V·B·α².

| T (K) | Volume (Å³/atom) | B (GPa) | α volume (10⁻⁶/K) | The same to first order | Cp (J/(K mol of atoms)) |
| --- | --- | --- | --- | --- | --- |
| 0 | 29.0565 | 23.6 | 0.0 | 0.0 | 0.000 |
| 50 | 29.0941 | 23.4 | 56.3 | 54.8 | 11.982 |
| 75 | 29.1426 | 23.1 | 74.8 | 76.1 | 16.740 |
| 100 | 29.2014 | 22.9 | 84.8 | 88.4 | 19.627 |
| 125 | 29.2656 | 22.7 | 90.0 | 95.7 | 21.414 |
| 150 | 29.3326 | 22.5 | 92.6 | 100.2 | 22.574 |
| 200 | 29.4693 | 22.3 | 93.4 | 105.3 | 23.927 |
| 250 | 29.6060 | 22.1 | 91.5 | 107.8 | 24.655 |
| 300 | 29.7400 | 22.0 | 88.3 | 109.3 | 25.087 |
| 350 | 29.8685 | 22.1 | 84.3 | 110.2 | 25.358 |
| 400 | 29.9915 | 22.2 | 79.9 | 110.8 | 25.530 |
| 450 | 30.1084 | 22.5 | 75.4 | 111.2 | 25.638 |
| 500 | 30.2184 | 22.8 | 70.8 | 111.5 | 25.701 |
| 600 | 30.4194 | 23.7 | 61.8 | none | 25.742 |
| 700 | 30.5950 | 24.8 | 53.6 | none | 25.720 |
| 800 | 30.7481 | 26.2 | 46.3 | none | 25.667 |
| 900 | 30.8807 | 27.7 | 40.1 | none | 25.603 |
| 1000 | 30.9962 | 29.5 | 34.7 | none | 25.537 |

#### Error bars

The first-order calculation was repeated with a supercell of 600 atoms, a mesh of 6×6×4 and strains of ±1.0%. Its lowest mode is 0.18 THz. At 300 K the two runs give the following.

| Run | α along a (10⁻⁶/K) | along b | along c | α volume | γ = αBV/Cv | Static B (GPa) | Cp (J/(K mol of atoms)) | Entropy (J/(K mol of atoms)) |
| --- | --- | --- | --- | --- | --- | --- | --- | --- |
| Main | 53.53 | 28.78 | 34.39 | 109.28 | 1.64 | 20.80 | 25.41 | 43.05 |
| Repeated | 51.34 | 28.45 | 35.25 | 108.29 | 1.62 | 20.82 | 25.39 | 43.06 |

The fit over volume was repeated without an outer volume.

| Fit | B (GPa) | α volume (10⁻⁶/K) |
| --- | --- | --- |
| All volumes | 22.04 | 88.29 |
| Without the smallest | 22.58 | 86.91 |
| Without the largest | 22.92 | 84.38 |

| Value | Source | Arithmetic | Change |
| --- | --- | --- | --- |
| Volume expansion, first order (10⁻⁶/K) | supercell, mesh and strain | 108.29 − 109.28 | −0.99 |
| Volume expansion, first order (10⁻⁶/K) | the two theories | 88.29 − 109.28 | −20.99 |
| Volume expansion, quasi-harmonic over volume (10⁻⁶/K) | the two theories | 109.28 − 88.29 | 20.99 |
| Volume expansion, quasi-harmonic over volume (10⁻⁶/K) | the fit's range | 84.38 − 88.29 | −3.91 |
| Grüneisen parameter, αBV/Cv | supercell, mesh and strain | 1.62 − 1.64 | −0.02 |
| Grüneisen parameter, αBV/Cv | the two theories | −20.99 × 0.0150, which is BV/Cv in 10⁶ K | −0.31 |
| Cp (J/(K mol of atoms)) | supercell, mesh and strain | 25.39 − 25.41 | −0.02 |
| Cp (J/(K mol of atoms)) | the expansion's bar | 2 × 21.01/109.28 × 1.32, which is Cp − Cv | 0.51 |
| Vibrational entropy (J/(K mol of atoms)) | supercell, mesh and strain | 43.06 − 43.05 | 0.01 |
| Static bulk modulus (GPa) | supercell, mesh and strain | 20.82 − 20.80 | 0.02 |
| Bulk modulus, quasi-harmonic over volume (GPa) | the fit's range | 22.92 − 22.04 | 0.88 |

A value's bar is the root of the sum of the squares of its changes, and at least one in the last place that is printed.

### The polymorph's values

| At 300 K | Value | Error bar | The bar covers | Spread among orderings |
| --- | --- | --- | --- | --- |
| Volume expansion, first order (10⁻⁶/K) | 107.8 | ±38.6 | supercell, mesh and strain; the two theories | 1.8 |
| Grüneisen parameter, αBV/Cv | 1.59 | ±0.57 | supercell, mesh and strain; the two theories | 0.03 |
| Cp (J/(K mol of atoms)) | 25.37 | ±0.92 | supercell, mesh and strain; the expansion's bar | 0.03 |
| Vibrational entropy (J/(K mol of atoms)) | 43.09 | ±0.01 | supercell, mesh and strain | 0.04 |
| Static bulk modulus (GPa) | 20.5 | ±0.1 | supercell, mesh and strain | 0.2 |
| Cp (J/(g K)) | 0.460 | ±0.017 | supercell, mesh and strain; the expansion's bar | 0.001 |
| Debye temperature of the hot limit, from the mean square frequency (K) | 254 | not calculated | nothing | 1 |

The linear expansion of ordering F3-21 at 300 K, to first order and in 10⁻⁶/K, is:

| Run | Along a | Along b | Along c | Least principal value | Middle | Greatest |
| --- | --- | --- | --- | --- | --- | --- |
| Main | 50.8 | 29.0 | 37.1 | 13.3 | 30.3 | 61.9 |
| Repeated with other settings | 50.7 | 28.7 | 34.9 | 14.0 | 33.5 | 57.5 |

As a test, six supercells were drawn from the harmonic phonons' own distribution of displacements, with zero-point motion. This is the rms force that the harmonic constants miss in them, as a share of the whole, at the first of 100, 300 and 600 K where it passes 40%. The test's supercell is smaller than the phonons', and has harmonic constants of its own. A large share need not shift an element's mean frequency much.

| T (K) | All atoms of ordering F3-21 | Cs | Na | Cu | Cl | Ag | Ga | Li |
| --- | --- | --- | --- | --- | --- | --- | --- | --- |
| 100 | 29% | 23% | 29% | 56% | 28% | 34% | 31% | 24% |
| 300 | 52% | 36% | 49% | 50% | 51% | 48% | 80% | 46% |

| T (K) | All atoms of ordering F3-1 | Li | Na | Cl | Cu | Ga | Ag | Cs |
| --- | --- | --- | --- | --- | --- | --- | --- | --- |
| 300 | 43% | 35% | 49% | 43% | 53% | 47% | 44% | 37% |

| T (K) | All atoms of ordering F3-125 | Cs | Na | Cl | Cu | Ga | Li | Ag |
| --- | --- | --- | --- | --- | --- | --- | --- | --- |
| 100 | 32% | 24% | 31% | 31% | 56% | 33% | 30% | 33% |
| 300 | 62% | 36% | 68% | 60% | 85% | 67% | 46% | 58% |

Each error bar is the weighted mean of the orderings' own. No bar covers anharmonicity beyond the quasi-harmonic level or the functional's error. In ordering F3-21 52% of the rms force at 300 K isn't harmonic, so its values at that temperature and above are rough. For Cu in ordering F3-21 56% of the rms force isn't harmonic at 100 K, so that element's motion is rough from there. In ordering F3-1 43% of the rms force at 300 K isn't harmonic, so its values at that temperature and above are rough. In ordering F3-125 62% of the rms force at 300 K isn't harmonic, so its values at that temperature and above are rough. For Cu in ordering F3-125 56% of the rms force isn't harmonic at 100 K, so that element's motion is rough from there. No separate long-range electric term is added to the phonons, so the splitting of longitudinal from transverse optical modes is missing at Γ and rough near it. Values above room temperature assume that the phase survives.

## Thermal conductivity of the lattice of polymorph F3

The phonons here are calculated in the learned interatomic potential that was used for the structure search.

Phonons carry heat in two ways. Each mode travels as a particle until it is scattered, which gives κ = Σ c·v·v·τ/V from its heat capacity c, group velocity v and lifetime τ. Where branches lie closer together than their widths, heat also passes between them like a wave. That second part, the coherence, comes from the terms of the Green–Kubo formula that join two different branches at one wave vector, each weighted by a Lorentzian of their difference in frequency with the sum of their widths. It is negligible in simple crystals, but its share grows with temperature, and it can dominate in large or soft cells. Both need the modes' widths, and so the cubic part of the energy.

Polymorph F3 is an ensemble of orderings. The values are for ordering F3-21 (P1, 40 atoms), ordering F3-1 (P1, 40 atoms) and ordering F3-125 (P1, 40 atoms), which stand for 39%, 36% and 25% of its weight at 300 K, each for itself and for any uncalculated orderings that are assigned to it. Its values are their averages with those weights, scaled to add up to one, at every temperature, and a spread is their weighted standard deviation. Each is a periodic ordering, so disorder within a crystal isn't included.

### Ordering F3-21

The structure (40 atoms in the primitive cell) is at rest in the potential, and its harmonic constants come from a supercell of 1360 atoms.

#### How anharmonic it is

Six supercells were drawn at each temperature from the harmonic phonons' own distribution of displacements, with zero-point motion and without modes under 0.3 THz. The measure is the rms of the force that the harmonic constants miss, over the rms of the whole force. The test's supercell is smaller than the phonons', and has harmonic constants of its own. Perturbation theory is taken here to be rough where that passes 0.4.

| T (K) | All atoms | Cs | Na | Cu | Cl | Ag | Ga | Li |
| --- | --- | --- | --- | --- | --- | --- | --- | --- |
| 100 | 0.288 | 0.231 | 0.287 | 0.562 | 0.279 | 0.342 | 0.310 | 0.237 |
| 300 | 0.524 | 0.356 | 0.490 | 0.501 | 0.511 | 0.478 | 0.800 | 0.462 |
| 600 | 0.793 | 0.532 | 0.867 | 0.812 | 0.784 | 0.739 | 0.761 | 0.499 |

#### Third-order force constants

Each atom of the primitive cell was moved by ±0.03 Å along each axis, together with each atom within 6.58 Å of it, in a supercell of 160 atoms. That took 56,376 supercells. From the force F on a third atom, Φ = −[F(+,+) − F(+,−) − F(−,+) + F(−,−)]/(4h²), where h is the step. The constants were kept for the 29,140 ordered sets of three atoms, the first in the primitive cell, that all lie within that range of one another. They should not depend on the order of the three, and averaging over the orders changed them by 3.35%. They should also sum to zero over any one atom, since moving the whole crystal costs nothing. The cut-off breaks that rule slightly, and restoring it changed them by 1.41%.

#### Widths

A mode decays into two others, or merges with one, at a rate given by the golden rule, and its width is that rate over 2π. The sum runs over a mesh of 120 wave vectors, of which 62 are distinct, with tetrahedra for the conservation of energy. Natural isotopes add a width that doesn't depend on temperature. Widths here are full widths in THz, and a lifetime is τ = 1/(2π × width). These are the optical modes at Γ. The rule fails for a mode that is wider than its frequency, and overstates the isotopes' width in a flat branch. No separate long-range electric term is added to the phonons, so the splitting of longitudinal from transverse optical modes is missing at Γ and rough near it.

| Mode | THz | Width at 100 K | 300 K | 600 K | From isotopes | Lifetime at 300 K (ps) |
| --- | --- | --- | --- | --- | --- | --- |
| 4 | 0.70 | 0.0268 | 0.0888 | 0.1794 | 0.0000 | 1.79 |
| 5 | 0.80 | 0.0352 | 0.1167 | 0.2359 | 0.0000 | 1.36 |
| 6 | 0.91 | 0.0203 | 0.0685 | 0.1387 | 0.0000 | 2.32 |
| 7 | 1.01 | 0.0385 | 0.1292 | 0.2613 | 0.0000 | 1.23 |
| 8 | 1.08 | 0.0323 | 0.1078 | 0.2180 | 0.0001 | 1.48 |
| 9 | 1.14 | 0.0220 | 0.0755 | 0.1530 | 0.0000 | 2.11 |
| 10 | 1.16 | 0.0233 | 0.0787 | 0.1593 | 0.0000 | 2.02 |
| 11 | 1.20 | 0.0231 | 0.0787 | 0.1594 | 0.0001 | 2.02 |
| 12 | 1.29 | 0.0403 | 0.1345 | 0.2719 | 0.0001 | 1.18 |
| 13 | 1.32 | 0.0393 | 0.1369 | 0.2781 | 0.0002 | 1.16 |
| 14 | 1.33 | 0.0339 | 0.1133 | 0.2291 | 0.0001 | 1.40 |
| 15 | 1.38 | 0.0421 | 0.1406 | 0.2843 | 0.0001 | 1.13 |
| 16 | 1.39 | 0.0308 | 0.1037 | 0.2098 | 0.0001 | 1.53 |
| 17 | 1.46 | 0.0263 | 0.0878 | 0.1775 | 0.0000 | 1.81 |
| 18 | 1.53 | 0.0644 | 0.2210 | 0.4483 | 0.0002 | 0.719 |
| 19 | 1.54 | 0.0391 | 0.1326 | 0.2686 | 0.0000 | 1.20 |
| 20 | 1.64 | 0.0377 | 0.1246 | 0.2518 | 0.0002 | 1.28 |
| 21 | 1.66 | 0.0266 | 0.0934 | 0.1898 | 0.0001 | 1.70 |
| 22 | 1.69 | 0.0568 | 0.1851 | 0.3735 | 0.0001 | 0.859 |
| 23 | 1.72 | 0.0358 | 0.1185 | 0.2394 | 0.0002 | 1.34 |
| 24 | 1.73 | 0.0462 | 0.1539 | 0.3112 | 0.0001 | 1.03 |
| 25 | 1.77 | 0.0412 | 0.1391 | 0.2816 | 0.0004 | 1.14 |
| 26 | 1.82 | 0.0347 | 0.1161 | 0.2349 | 0.0001 | 1.37 |
| 27 | 1.84 | 0.0451 | 0.1493 | 0.3017 | 0.0005 | 1.06 |
| 28 | 1.85 | 0.0390 | 0.1319 | 0.2672 | 0.0003 | 1.20 |
| 29 | 1.91 | 0.0407 | 0.1386 | 0.2810 | 0.0010 | 1.14 |
| 30 | 1.95 | 0.0703 | 0.2305 | 0.4653 | 0.0012 | 0.687 |
| 31 | 1.99 | 0.0644 | 0.2132 | 0.4309 | 0.0011 | 0.743 |
| 32 | 2.05 | 0.0430 | 0.1409 | 0.2843 | 0.0009 | 1.12 |
| 33 | 2.09 | 0.0728 | 0.2375 | 0.4792 | 0.0027 | 0.663 |
| 34 | 2.14 | 0.0738 | 0.2384 | 0.4807 | 0.0018 | 0.662 |
| 35 | 2.20 | 0.0938 | 0.2986 | 0.6010 | 0.0020 | 0.529 |
| 36 | 2.26 | 0.1110 | 0.3578 | 0.7210 | 0.0010 | 0.444 |
| 37 | 2.39 | 0.0941 | 0.2996 | 0.6030 | 0.0008 | 0.530 |
| 38 | 2.43 | 0.0898 | 0.2876 | 0.5792 | 0.0007 | 0.552 |
| 39 | 2.55 | 0.0816 | 0.2687 | 0.5427 | 0.0049 | 0.582 |
| 40 | 2.56 | 0.0593 | 0.1960 | 0.3960 | 0.0009 | 0.808 |
| 41 | 2.57 | 0.1125 | 0.3501 | 0.7032 | 0.0018 | 0.452 |
| 42 | 2.65 | 0.0989 | 0.3192 | 0.6432 | 0.0025 | 0.495 |
| 43 | 2.66 | 0.1139 | 0.3621 | 0.7289 | 0.0023 | 0.437 |
| 44 | 2.70 | 0.0658 | 0.2118 | 0.4268 | 0.0022 | 0.744 |
| 45 | 2.79 | 0.0775 | 0.2439 | 0.4905 | 0.0021 | 0.647 |
| 46 | 2.81 | 0.0785 | 0.2526 | 0.5089 | 0.0029 | 0.623 |
| 47 | 2.86 | 0.0914 | 0.2868 | 0.5766 | 0.0013 | 0.552 |
| 48 | 2.89 | 0.0755 | 0.2382 | 0.4791 | 0.0027 | 0.661 |
| 49 | 2.92 | 0.0946 | 0.2989 | 0.6012 | 0.0024 | 0.528 |
| 50 | 2.97 | 0.0897 | 0.2858 | 0.5754 | 0.0029 | 0.551 |
| 51 | 2.99 | 0.0773 | 0.2442 | 0.4911 | 0.0038 | 0.642 |
| 52 | 3.00 | 0.0980 | 0.3154 | 0.6356 | 0.0036 | 0.499 |
| 53 | 3.07 | 0.0791 | 0.2491 | 0.5008 | 0.0030 | 0.631 |
| 54 | 3.12 | 0.0752 | 0.2369 | 0.4765 | 0.0020 | 0.666 |
| 55 | 3.15 | 0.0759 | 0.2358 | 0.4737 | 0.0028 | 0.667 |
| 56 | 3.21 | 0.0889 | 0.2735 | 0.5487 | 0.0028 | 0.576 |
| 57 | 3.25 | 0.0979 | 0.3133 | 0.6311 | 0.0042 | 0.501 |
| 58 | 3.29 | 0.1132 | 0.3493 | 0.7010 | 0.0042 | 0.450 |
| 59 | 3.32 | 0.0891 | 0.2784 | 0.5594 | 0.0142 | 0.544 |
| 60 | 3.34 | 0.1014 | 0.3132 | 0.6288 | 0.0021 | 0.505 |
| 61 | 3.37 | 0.0936 | 0.2926 | 0.5882 | 0.0031 | 0.538 |
| 62 | 3.42 | 0.0872 | 0.2724 | 0.5474 | 0.0002 | 0.584 |
| 63 | 3.43 | 0.1315 | 0.4004 | 0.8023 | 0.0053 | 0.392 |
| 64 | 3.50 | 0.0864 | 0.2715 | 0.5459 | 0.0049 | 0.576 |
| 65 | 3.57 | 0.0920 | 0.2857 | 0.5736 | 0.0049 | 0.548 |
| 66 | 3.58 | 0.1040 | 0.3209 | 0.6440 | 0.0017 | 0.493 |
| 67 | 3.63 | 0.0959 | 0.2947 | 0.5912 | 0.0050 | 0.531 |
| 68 | 3.74 | 0.0927 | 0.2837 | 0.5689 | 0.0012 | 0.559 |
| 69 | 3.78 | 0.0978 | 0.2998 | 0.6013 | 0.0092 | 0.515 |
| 70 | 3.79 | 0.1020 | 0.3122 | 0.6263 | 0.0032 | 0.505 |
| 71 | 3.86 | 0.1274 | 0.3927 | 0.7882 | 0.0151 | 0.390 |
| 72 | 3.89 | 0.1025 | 0.3126 | 0.6268 | 0.0059 | 0.500 |
| 73 | 4.01 | 0.1875 | 0.5592 | 1.1184 | 0.0143 | 0.278 |
| 74 | 4.03 | 0.1282 | 0.3872 | 0.7754 | 0.0033 | 0.408 |
| 75 | 4.10 | 0.2228 | 0.6639 | 1.3276 | 0.0035 | 0.238 |
| 76 | 4.12 | 0.2174 | 0.6486 | 1.2973 | 0.0039 | 0.244 |
| 77 | 4.16 | 0.1722 | 0.5178 | 1.0368 | 0.0075 | 0.303 |
| 78 | 4.23 | 0.1165 | 0.3512 | 0.7032 | 0.0080 | 0.443 |
| 79 | 4.28 | 0.1799 | 0.5329 | 1.0654 | 0.0054 | 0.296 |
| 80 | 4.32 | 0.1179 | 0.3506 | 0.7010 | 0.0096 | 0.442 |
| 81 | 4.36 | 0.1390 | 0.4180 | 0.8367 | 0.0110 | 0.371 |
| 82 | 4.41 | 0.1486 | 0.4392 | 0.8776 | 0.0123 | 0.352 |
| 83 | 4.44 | 0.1298 | 0.3862 | 0.7726 | 0.0103 | 0.401 |
| 84 | 4.47 | 0.1904 | 0.5587 | 1.1154 | 0.0092 | 0.280 |
| 85 | 4.55 | 0.1451 | 0.4217 | 0.8411 | 0.0034 | 0.374 |
| 86 | 4.57 | 0.1565 | 0.4544 | 0.9064 | 0.0105 | 0.342 |
| 87 | 4.63 | 0.1471 | 0.4309 | 0.8602 | 0.0224 | 0.351 |
| 88 | 4.66 | 0.1486 | 0.4300 | 0.8574 | 0.0107 | 0.361 |
| 89 | 4.74 | 0.2059 | 0.6097 | 1.2185 | 0.0145 | 0.255 |
| 90 | 4.76 | 0.1643 | 0.4752 | 0.9475 | 0.0083 | 0.329 |
| 91 | 4.81 | 0.1449 | 0.4301 | 0.8599 | 0.0047 | 0.366 |
| 92 | 4.87 | 0.1676 | 0.4934 | 0.9860 | 0.0013 | 0.322 |
| 93 | 4.93 | 0.2035 | 0.6023 | 1.2037 | 0.0070 | 0.261 |
| 94 | 4.95 | 0.1988 | 0.5830 | 1.1641 | 0.0104 | 0.268 |
| 95 | 4.96 | 0.1846 | 0.5345 | 1.0659 | 0.0054 | 0.295 |
| 96 | 5.10 | 0.1643 | 0.4687 | 0.9332 | 0.0034 | 0.337 |
| 97 | 5.13 | 0.2262 | 0.6409 | 1.2750 | 0.0006 | 0.248 |
| 98 | 5.17 | 0.2305 | 0.6541 | 1.3012 | 0.0077 | 0.241 |
| 99 | 5.26 | 0.2337 | 0.6860 | 1.3699 | 0.0094 | 0.229 |
| 100 | 5.31 | 0.1538 | 0.4377 | 0.8711 | 0.0043 | 0.360 |
| 101 | 5.42 | 0.1940 | 0.5470 | 1.0875 | 0.0021 | 0.290 |
| 102 | 5.52 | 0.2759 | 0.7836 | 1.5593 | 0.0199 | 0.198 |
| 103 | 5.55 | 0.1754 | 0.4972 | 0.9892 | 0.0035 | 0.318 |
| 104 | 5.68 | 0.2127 | 0.6044 | 1.2031 | 0.0081 | 0.260 |
| 105 | 5.71 | 0.2335 | 0.6485 | 1.2870 | 0.0162 | 0.239 |
| 106 | 5.87 | 0.2581 | 0.7104 | 1.4085 | 0.0086 | 0.221 |
| 107 | 6.11 | 0.1623 | 0.4493 | 0.8914 | 0.0248 | 0.336 |
| 108 | 6.16 | 0.1549 | 0.4316 | 0.8572 | 0.0065 | 0.363 |
| 109 | 6.24 | 0.1073 | 0.3003 | 0.5971 | 0.0078 | 0.517 |
| 110 | 6.43 | 0.1001 | 0.2789 | 0.5541 | 0.0187 | 0.535 |
| 111 | 6.51 | 0.1089 | 0.2932 | 0.5799 | 0.0120 | 0.521 |
| 112 | 6.60 | 0.0955 | 0.2590 | 0.5128 | 0.0000 | 0.614 |
| 113 | 6.71 | 0.1710 | 0.4567 | 0.9023 | 0.0005 | 0.348 |
| 114 | 6.75 | 0.2216 | 0.5882 | 1.1612 | 0.0172 | 0.263 |
| 115 | 6.83 | 0.1120 | 0.2975 | 0.5875 | 0.0379 | 0.475 |
| 116 | 7.02 | 0.0983 | 0.2615 | 0.5165 | 0.0024 | 0.603 |
| 117 | 7.36 | 0.0703 | 0.1839 | 0.3625 | 0.0330 | 0.734 |
| 118 | 8.83 | 0.0964 | 0.2400 | 0.4702 | 0.0000 | 0.663 |
| 119 | 9.19 | 0.1560 | 0.3970 | 0.7801 | 0.0000 | 0.401 |
| 120 | 10.12 | 0.1159 | 0.2821 | 0.5504 | the rule fails | none |

Over the whole mesh at 300 K, with the branches numbered by frequency and the means weighted by heat capacity:

| Branch | Mean THz | Heat capacity (kJ/(m³ K)) | Mean speed (km/s) | Mean width (THz) | Particle conductivity (mW/(m K)) |
| --- | --- | --- | --- | --- | --- |
| 1 | 0.61 | 11.9 | 0.942 | 0.0539 | 28.1 |
| 2 | 0.69 | 11.9 | 0.871 | 0.0625 | 21.2 |
| 3 | 0.80 | 11.9 | 0.684 | 0.0807 | 8.8 |
| 4 | 0.88 | 12.0 | 0.603 | 0.0756 | 5.6 |
| 5 | 0.96 | 11.9 | 0.483 | 0.0828 | 2.2 |
| 6 | 1.03 | 11.9 | 0.418 | 0.0917 | 1.7 |
| 7 | 1.08 | 11.9 | 0.303 | 0.0963 | 0.8 |
| 8 | 1.13 | 11.9 | 0.310 | 0.0981 | 0.9 |
| 9 | 1.17 | 11.9 | 0.302 | 0.0936 | 0.8 |
| 10 | 1.22 | 11.9 | 0.268 | 0.0994 | 0.6 |
| 11 | 1.25 | 11.9 | 0.283 | 0.0994 | 0.6 |
| 12 | 1.29 | 11.9 | 0.263 | 0.1050 | 0.6 |
| 13 | 1.33 | 11.9 | 0.305 | 0.1090 | 0.7 |
| 14 | 1.37 | 11.9 | 0.245 | 0.1079 | 0.5 |
| 15 | 1.42 | 11.9 | 0.264 | 0.1087 | 0.5 |
| 16 | 1.45 | 11.9 | 0.298 | 0.1103 | 0.7 |
| 17 | 1.50 | 11.9 | 0.225 | 0.1192 | 0.4 |
| 18 | 1.53 | 11.9 | 0.218 | 0.1150 | 0.4 |
| 19 | 1.57 | 11.9 | 0.190 | 0.1225 | 0.3 |
| 20 | 1.61 | 11.9 | 0.203 | 0.1213 | 0.3 |
| 21 | 1.65 | 11.9 | 0.153 | 0.1293 | 0.1 |
| 22 | 1.68 | 11.9 | 0.172 | 0.1256 | 0.2 |
| 23 | 1.71 | 11.9 | 0.187 | 0.1350 | 0.2 |
| 24 | 1.75 | 11.9 | 0.185 | 0.1238 | 0.2 |
| 25 | 1.78 | 11.9 | 0.202 | 0.1256 | 0.3 |
| 26 | 1.82 | 11.9 | 0.162 | 0.1267 | 0.2 |
| 27 | 1.85 | 11.9 | 0.159 | 0.1285 | 0.2 |
| 28 | 1.89 | 11.9 | 0.148 | 0.1386 | 0.1 |
| 29 | 1.92 | 11.9 | 0.182 | 0.1475 | 0.2 |
| 30 | 1.96 | 11.9 | 0.157 | 0.1564 | 0.1 |
| 31 | 2.00 | 11.9 | 0.189 | 0.1874 | 0.2 |
| 32 | 2.04 | 11.9 | 0.186 | 0.2004 | 0.1 |
| 33 | 2.09 | 11.9 | 0.157 | 0.2115 | 0.1 |
| 34 | 2.14 | 11.9 | 0.195 | 0.2698 | 0.1 |
| 35 | 2.20 | 11.8 | 0.224 | 0.2579 | 0.2 |
| 36 | 2.28 | 11.8 | 0.216 | 0.3063 | 0.1 |
| 37 | 2.34 | 11.8 | 0.266 | 0.2773 | 0.2 |
| 38 | 2.40 | 11.8 | 0.271 | 0.2885 | 0.2 |
| 39 | 2.49 | 11.8 | 0.179 | 0.2835 | 0.1 |
| 40 | 2.53 | 11.8 | 0.197 | 0.2935 | 0.1 |
| 41 | 2.57 | 11.8 | 0.215 | 0.3015 | 0.1 |
| 42 | 2.62 | 11.8 | 0.202 | 0.2875 | 0.1 |
| 43 | 2.67 | 11.8 | 0.186 | 0.2934 | 0.1 |
| 44 | 2.71 | 11.8 | 0.182 | 0.2883 | 0.1 |
| 45 | 2.75 | 11.8 | 0.199 | 0.2868 | 0.1 |
| 46 | 2.79 | 11.8 | 0.206 | 0.3025 | 0.1 |
| 47 | 2.83 | 11.8 | 0.206 | 0.3317 | 0.1 |
| 48 | 2.88 | 11.8 | 0.202 | 0.2902 | 0.1 |
| 49 | 2.92 | 11.8 | 0.193 | 0.2866 | 0.1 |
| 50 | 2.96 | 11.7 | 0.199 | 0.2906 | 0.1 |
| 51 | 2.99 | 11.7 | 0.194 | 0.2853 | 0.1 |
| 52 | 3.03 | 11.7 | 0.168 | 0.2746 | 0.1 |
| 53 | 3.07 | 11.7 | 0.210 | 0.2848 | 0.1 |
| 54 | 3.12 | 11.7 | 0.173 | 0.2736 | 0.1 |
| 55 | 3.16 | 11.7 | 0.180 | 0.2691 | 0.1 |
| 56 | 3.21 | 11.7 | 0.205 | 0.2881 | 0.1 |
| 57 | 3.24 | 11.7 | 0.209 | 0.2936 | 0.1 |
| 58 | 3.28 | 11.7 | 0.171 | 0.3027 | 0.1 |
| 59 | 3.32 | 11.7 | 0.171 | 0.2949 | 0.1 |
| 60 | 3.36 | 11.7 | 0.167 | 0.3170 | 0.1 |
| 61 | 3.40 | 11.7 | 0.156 | 0.3306 | 0.1 |
| 62 | 3.45 | 11.7 | 0.162 | 0.3306 | 0.1 |
| 63 | 3.49 | 11.7 | 0.209 | 0.3246 | 0.1 |
| 64 | 3.53 | 11.7 | 0.207 | 0.3431 | 0.1 |
| 65 | 3.57 | 11.6 | 0.179 | 0.3450 | 0.1 |
| 66 | 3.62 | 11.6 | 0.166 | 0.3246 | 0.1 |
| 67 | 3.66 | 11.6 | 0.176 | 0.3010 | 0.1 |
| 68 | 3.71 | 11.6 | 0.176 | 0.3127 | 0.1 |
| 69 | 3.77 | 11.6 | 0.216 | 0.3061 | 0.1 |
| 70 | 3.81 | 11.6 | 0.193 | 0.3273 | 0.1 |
| 71 | 3.86 | 11.6 | 0.236 | 0.3416 | 0.1 |
| 72 | 3.91 | 11.6 | 0.237 | 0.3681 | 0.1 |
| 73 | 3.97 | 11.6 | 0.155 | 0.4687 | 0.0 |
| 74 | 4.01 | 11.6 | 0.126 | 0.4488 | 0.0 |
| 75 | 4.06 | 11.6 | 0.225 | 0.4516 | 0.1 |
| 76 | 4.12 | 11.5 | 0.196 | 0.4732 | 0.1 |
| 77 | 4.17 | 11.5 | 0.161 | 0.4816 | 0.0 |
| 78 | 4.23 | 11.5 | 0.183 | 0.4140 | 0.1 |
| 79 | 4.26 | 11.5 | 0.199 | 0.4301 | 0.1 |
| 80 | 4.31 | 11.5 | 0.206 | 0.4492 | 0.1 |
| 81 | 4.36 | 11.5 | 0.212 | 0.4394 | 0.1 |
| 82 | 4.40 | 11.5 | 0.198 | 0.4534 | 0.1 |
| 83 | 4.45 | 11.5 | 0.144 | 0.4612 | 0.0 |
| 84 | 4.49 | 11.5 | 0.172 | 0.5006 | 0.0 |
| 85 | 4.53 | 11.5 | 0.156 | 0.4804 | 0.0 |
| 86 | 4.58 | 11.4 | 0.186 | 0.4942 | 0.1 |
| 87 | 4.63 | 11.4 | 0.173 | 0.4956 | 0.0 |
| 88 | 4.67 | 11.4 | 0.213 | 0.5082 | 0.1 |
| 89 | 4.73 | 11.4 | 0.207 | 0.5135 | 0.1 |
| 90 | 4.77 | 11.4 | 0.222 | 0.5111 | 0.1 |
| 91 | 4.83 | 11.4 | 0.228 | 0.5194 | 0.1 |
| 92 | 4.89 | 11.4 | 0.213 | 0.5768 | 0.1 |
| 93 | 4.94 | 11.4 | 0.179 | 0.5607 | 0.0 |
| 94 | 4.98 | 11.4 | 0.156 | 0.5484 | 0.0 |
| 95 | 5.03 | 11.3 | 0.234 | 0.5791 | 0.1 |
| 96 | 5.10 | 11.3 | 0.234 | 0.6002 | 0.1 |
| 97 | 5.17 | 11.3 | 0.260 | 0.6057 | 0.1 |
| 98 | 5.24 | 11.3 | 0.279 | 0.6138 | 0.1 |
| 99 | 5.34 | 11.3 | 0.349 | 0.6000 | 0.1 |
| 100 | 5.42 | 11.2 | 0.292 | 0.5834 | 0.1 |
| 101 | 5.49 | 11.2 | 0.265 | 0.5789 | 0.1 |
| 102 | 5.56 | 11.2 | 0.321 | 0.6386 | 0.1 |
| 103 | 5.64 | 11.2 | 0.284 | 0.6883 | 0.1 |
| 104 | 5.70 | 11.2 | 0.292 | 0.7526 | 0.1 |
| 105 | 5.84 | 11.1 | 0.342 | 0.6388 | 0.2 |
| 106 | 5.95 | 11.1 | 0.350 | 0.6914 | 0.1 |
| 107 | 6.13 | 11.1 | 0.153 | 0.4886 | 0.0 |
| 108 | 6.24 | 11.0 | 0.236 | 0.4012 | 0.1 |
| 109 | 6.30 | 11.0 | 0.194 | 0.4064 | 0.1 |
| 110 | 6.42 | 11.0 | 0.153 | 0.3141 | 0.1 |
| 111 | 6.50 | 10.9 | 0.265 | 0.3392 | 0.1 |
| 112 | 6.66 | 10.9 | 0.277 | 0.3385 | 0.2 |
| 113 | 6.76 | 10.9 | 0.208 | 0.4587 | 0.1 |
| 114 | 6.83 | 10.8 | 0.199 | 0.4561 | 0.1 |
| 115 | 6.95 | 10.8 | 0.489 | 0.3529 | 0.6 |
| 116 | 7.13 | 10.8 | 0.527 | 0.3394 | 0.6 |
| 117 | 7.41 | 10.7 | 0.348 | 0.2489 | 0.4 |
| 118 | 8.94 | 10.1 | 0.368 | 0.9907 | 0.1 |
| 119 | 9.30 | 10.0 | 0.343 | 1.3137 | 0.1 |
| 120 | 10.16 | 9.7 | 0.274 | the rule fails | 0.1 |

The heat capacity comes to 1.39 MJ/(m³ K), and the last column to 0.0872 W/(m K). The mean mode moves at 0.24 km/s and has a width of 0.35 THz, against a mean spacing between branches of 10.29/120 = 0.086 THz. Weighted by the particle conductivity, the median speed is 1.36 km/s, the median lifetime 3.9 ps and the median mean free path 6.5 nm.

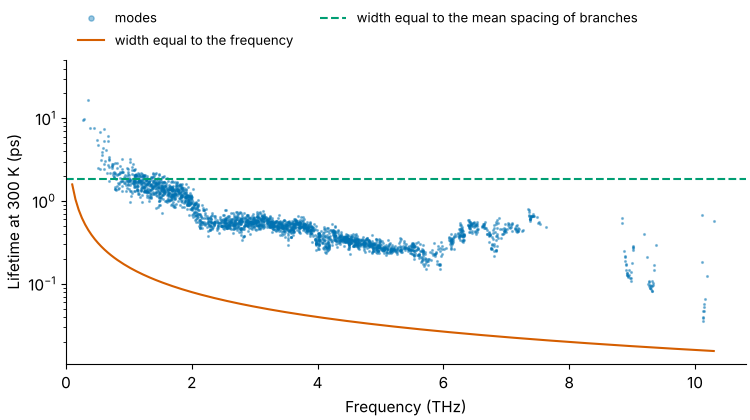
The lifetimes at 300 K of 2,500 modes of ordering F3-21, picked at random from the mesh's distinct wave vectors. Modes below the dashed line overlap their neighbours, as do some above it where branches crowd. Below the solid line a mode would hardly oscillate, and none of those drawn lies there. The short lifetimes in flat branches from 10.1 THz up are probably artefacts of the rule for isotopes, which fails there.

#### The conductivity

Conductivities are in W/(m K). x, y and z are the Cartesian axes in which the conventional cell's unit vectors are a = (1.000, 0.000, 0.004), b = (0.016, 1.000, 0.007), c = (0.298, 0.127, 0.946).

| T (K) | xx | yy | zz | yz | xz | xy | Mean as particles | Mean between branches | Mean in total | Width ÷ frequency, capped at 100%, mean by heat capacity |
| --- | --- | --- | --- | --- | --- | --- | --- | --- | --- | --- |
| 50 | 0.816 | 0.700 | 0.810 | 0.017 | −0.066 | 0.019 | 0.696 | 0.079 | 0.775 | 1.3% |
| 100 | 0.467 | 0.417 | 0.462 | 0.030 | −0.024 | 0.017 | 0.280 | 0.169 | 0.449 | 3.0% |
| 150 | 0.398 | 0.363 | 0.396 | 0.032 | −0.016 | 0.018 | 0.178 | 0.207 | 0.386 | 4.5% |
| 200 | 0.366 | 0.339 | 0.367 | 0.032 | −0.013 | 0.017 | 0.132 | 0.226 | 0.357 | 6.1% |
| 300 | 0.335 | 0.314 | 0.338 | 0.029 | −0.010 | 0.015 | 0.087 | 0.242 | 0.329 | 9.2% |
| 400 | 0.318 | 0.301 | 0.321 | 0.025 | −0.008 | 0.013 | 0.065 | 0.248 | 0.313 | 12.2% |
| 500 | 0.306 | 0.292 | 0.309 | 0.023 | −0.006 | 0.011 | 0.052 | 0.250 | 0.302 | 15.3% |
| 600 | 0.297 | 0.284 | 0.299 | 0.020 | −0.005 | 0.010 | 0.043 | 0.250 | 0.294 | 18.3% |
| 750 | 0.286 | 0.275 | 0.288 | 0.018 | −0.004 | 0.008 | 0.035 | 0.248 | 0.283 | 22.9% |
| 900 | 0.277 | 0.268 | 0.278 | 0.015 | −0.003 | 0.006 | 0.029 | 0.245 | 0.274 | 27.5% |

At 300 K the principal values are 0.288, 0.342 and 0.357, and the terms between branches give 73% of the mean. From 300 to 600 K the mean goes as T to the power −0.16, where particles with a classical heat capacity would give −1. The value at 50 K hangs on few modes, and is the least sure.

With the heat capacity C, the mean conductivity gives the diffusivity κ/C, which sets how fast a change of temperature spreads, and the effusivity √(κC), which sets how much heat a surface takes up.

| T (K) | κ (W/(m K)) | C (MJ/(m³ K)) | Diffusivity (mm²/s) | Effusivity (W √s/(m² K)) |
| --- | --- | --- | --- | --- |
| 100 | 0.449 | 1.10 | 0.408 | 700 |
| 300 | 0.329 | 1.39 | 0.237 | 680 |
| 600 | 0.294 | 1.42 | 0.206 | 650 |

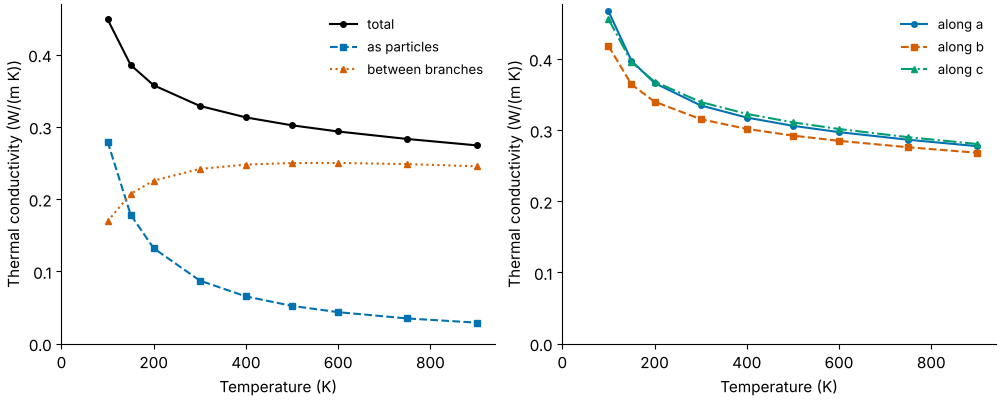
The lattice's thermal conductivity of ordering F3-21, from the first run (on a mesh, with Lorentzian lines), as the mean over directions with its two parts (left), and in total along the conventional cell's axes (right).

#### Which phonons carry it

| Frequency (THz) | Particle conductivity at 300 K (mW/(m K)) |
| --- | --- |
| 0.00 to 0.51 | 29.3 |
| 0.51 to 1.03 | 37.7 |
| 1.03 to 1.54 | 8.1 |
| 1.54 to 2.06 | 2.7 |
| 2.06 to 2.57 | 1.1 |
| 2.57 to 3.09 | 1.3 |
| 3.09 to 3.60 | 1.1 |
| 3.60 to 4.12 | 0.9 |
| 4.12 to 4.63 | 0.6 |
| 4.63 to 5.15 | 0.6 |
| 5.15 to 5.66 | 0.8 |
| 5.66 to 6.18 | 0.4 |
| 6.18 to 6.69 | 0.5 |
| 6.69 to 7.21 | 1.4 |
| 7.21 to 7.72 | 0.5 |
| 7.72 to 8.24 | 0.0 |
| 8.24 to 8.75 | 0.0 |
| 8.75 to 9.27 | 0.1 |
| 9.27 to 9.78 | 0.1 |
| 9.78 to 10.30 | 0.1 |

| Mean free path up to (nm) | Share of the particle conductivity |
| --- | --- |
| 0.060 | 0.6% |
| 0.12 | 3.9% |
| 0.24 | 9.6% |
| 0.48 | 15.0% |
| 0.96 | 23.1% |
| 1.9 | 31.4% |
| 3.9 | 42.5% |
| 7.7 | 57.1% |
| 15 | 82.9% |
| 31 | 95.0% |

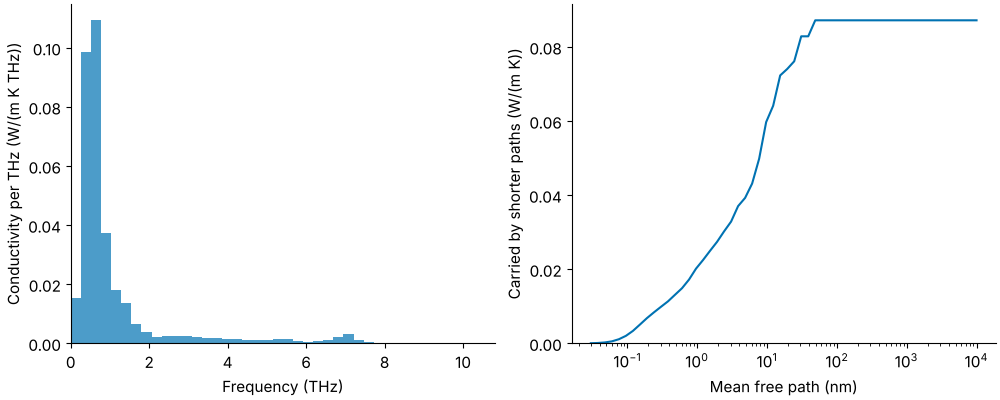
Which phonons of ordering F3-21 carry the particle part of the conductivity at 300 K, by frequency (left) and accumulated over mean free path (right). Half of it comes from under 0.6 THz, and half from paths shorter than 6.5 nm.

Walls a distance L apart add a rate of about v/L to each mode. This is the mean conductivity with them, taking the terms between branches as unchanged, beside that of an isotopically pure crystal.

| T (K) | Large crystal | L = 10 nm | L = 30 nm | L = 100 nm | L = 1,000 nm | No isotopes |
| --- | --- | --- | --- | --- | --- | --- |
| 100 | 0.449 | 0.285 | 0.338 | 0.392 | 0.440 | 0.450 |
| 300 | 0.329 | 0.298 | 0.312 | 0.322 | 0.328 | 0.330 |
| 600 | 0.294 | 0.283 | 0.289 | 0.292 | 0.293 | 0.294 |

#### Convergence

At 300 K, as means over directions in W/(m K):

| Run | Wave vectors | Range of the constants (Å) | As particles | Between branches | Total |
| --- | --- | --- | --- | --- | --- |
| Main | 120 | 6.58 | 0.087 | 0.242 | 0.329 |
| Coarser mesh | 48 | 6.58 | 0.071 | 0.241 | 0.312 |
| Coarser mesh and shorter range | 48 | 5.39 | 0.075 | 0.241 | 0.316 |

The runs' differences give an error bar on the mean at 300 K. Where the finer mesh gives more, what a mesh misses is taken to go as its spacing.

| Source | Arithmetic | Change (W/(m K)) |
| --- | --- | --- |
| Mesh, carried on to an endless one | (0.329 − 0.312)/(∛(120/48) − 1) | 0.048 |
| Range of the constants | 0.316 − 0.312 | 0.004 |

The root of the sum of their squares is 0.048 W/(m K).

A finite mesh misses the longest sound waves, and relaxation times treat collisions that keep the crystal momentum as if they resisted the flow. Both tend to make the value too low, and leaving out four-phonon scattering and defects makes it too high.

### Ordering F3-1

The structure (40 atoms in the primitive cell) is at rest in the potential, and its harmonic constants come from a supercell of 1360 atoms.

#### How anharmonic it is

Six supercells were drawn at each temperature from the harmonic phonons' own distribution of displacements, with zero-point motion and without modes under 0.3 THz. The measure is the rms of the force that the harmonic constants miss, over the rms of the whole force. The test's supercell is smaller than the phonons', and has harmonic constants of its own. Perturbation theory is taken here to be rough where that passes 0.4.

| T (K) | All atoms | Li | Na | Cl | Cu | Ga | Ag | Cs |
| --- | --- | --- | --- | --- | --- | --- | --- | --- |
| 100 | 0.277 | 0.273 | 0.281 | 0.274 | 0.382 | 0.365 | 0.391 | 0.222 |
| 300 | 0.434 | 0.355 | 0.485 | 0.432 | 0.532 | 0.471 | 0.436 | 0.367 |
| 600 | 0.616 | 0.496 | 0.644 | 0.615 | 0.716 | 0.788 | 0.519 | 0.499 |

#### Third-order force constants

Each atom of the primitive cell was moved by ±0.03 Å along each axis, together with each atom within 7.05 Å of it, in a supercell of 160 atoms. That took 73,368 supercells. From the force F on a third atom, Φ = −[F(+,+) − F(+,−) − F(−,+) + F(−,−)]/(4h²), where h is the step. The constants were kept for the 50,872 ordered sets of three atoms, the first in the primitive cell, that all lie within that range of one another. They should not depend on the order of the three, and averaging over the orders changed them by 4.46%. They should also sum to zero over any one atom, since moving the whole crystal costs nothing. The cut-off breaks that rule slightly, and restoring it changed them by 1.47%.

#### Widths

A mode decays into two others, or merges with one, at a rate given by the golden rule, and its width is that rate over 2π. The sum runs over a mesh of 120 wave vectors, of which 62 are distinct, with tetrahedra for the conservation of energy. Natural isotopes add a width that doesn't depend on temperature. Widths here are full widths in THz, and a lifetime is τ = 1/(2π × width). These are the optical modes at Γ. The rule fails for a mode that is wider than its frequency, and overstates the isotopes' width in a flat branch. No separate long-range electric term is added to the phonons, so the splitting of longitudinal from transverse optical modes is missing at Γ and rough near it.

| Mode | THz | Width at 100 K | 300 K | 600 K | From isotopes | Lifetime at 300 K (ps) |
| --- | --- | --- | --- | --- | --- | --- |
| 4 | 0.72 | 0.0349 | 0.1150 | 0.2322 | 0.0000 | 1.38 |
| 5 | 0.78 | 0.0219 | 0.0736 | 0.1489 | 0.0000 | 2.16 |
| 6 | 0.93 | 0.0183 | 0.0619 | 0.1254 | 0.0000 | 2.57 |
| 7 | 1.02 | 0.0254 | 0.0860 | 0.1742 | 0.0000 | 1.85 |
| 8 | 1.07 | 0.0382 | 0.1266 | 0.2558 | 0.0001 | 1.26 |
| 9 | 1.10 | 0.0323 | 0.1084 | 0.2194 | 0.0000 | 1.47 |
| 10 | 1.15 | 0.0289 | 0.0966 | 0.1954 | 0.0000 | 1.65 |
| 11 | 1.19 | 0.0311 | 0.1061 | 0.2150 | 0.0001 | 1.50 |
| 12 | 1.23 | 0.0411 | 0.1376 | 0.2782 | 0.0000 | 1.16 |
| 13 | 1.28 | 0.0420 | 0.1420 | 0.2875 | 0.0001 | 1.12 |
| 14 | 1.32 | 0.0358 | 0.1224 | 0.2482 | 0.0001 | 1.30 |
| 15 | 1.37 | 0.0344 | 0.1195 | 0.2427 | 0.0001 | 1.33 |
| 16 | 1.44 | 0.0755 | 0.2485 | 0.5018 | 0.0001 | 0.640 |
| 17 | 1.45 | 0.0411 | 0.1367 | 0.2762 | 0.0002 | 1.16 |
| 18 | 1.49 | 0.0317 | 0.1066 | 0.2157 | 0.0001 | 1.49 |
| 19 | 1.54 | 0.0381 | 0.1290 | 0.2612 | 0.0001 | 1.23 |
| 20 | 1.61 | 0.0603 | 0.2001 | 0.4043 | 0.0002 | 0.795 |
| 21 | 1.62 | 0.0318 | 0.1070 | 0.2166 | 0.0003 | 1.48 |
| 22 | 1.66 | 0.0328 | 0.1083 | 0.2188 | 0.0003 | 1.47 |
| 23 | 1.68 | 0.0384 | 0.1268 | 0.2561 | 0.0002 | 1.25 |
| 24 | 1.72 | 0.0335 | 0.1101 | 0.2224 | 0.0002 | 1.44 |
| 25 | 1.79 | 0.0458 | 0.1575 | 0.3196 | 0.0007 | 1.01 |
| 26 | 1.80 | 0.0344 | 0.1160 | 0.2349 | 0.0003 | 1.37 |
| 27 | 1.82 | 0.0306 | 0.1007 | 0.2033 | 0.0002 | 1.58 |
| 28 | 1.86 | 0.0406 | 0.1327 | 0.2680 | 0.0003 | 1.20 |
| 29 | 1.88 | 0.0864 | 0.2804 | 0.5653 | 0.0012 | 0.565 |
| 30 | 1.91 | 0.0414 | 0.1400 | 0.2836 | 0.0003 | 1.13 |
| 31 | 1.99 | 0.0560 | 0.1883 | 0.3812 | 0.0010 | 0.841 |
| 32 | 2.03 | 0.0456 | 0.1481 | 0.2987 | 0.0001 | 1.07 |
| 33 | 2.12 | 0.0798 | 0.2573 | 0.5185 | 0.0019 | 0.614 |
| 34 | 2.14 | 0.0644 | 0.2088 | 0.4211 | 0.0010 | 0.759 |
| 35 | 2.18 | 0.0637 | 0.2092 | 0.4223 | 0.0017 | 0.755 |
| 36 | 2.20 | 0.0910 | 0.2910 | 0.5859 | 0.0005 | 0.546 |
| 37 | 2.31 | 0.0769 | 0.2449 | 0.4929 | 0.0001 | 0.650 |
| 38 | 2.42 | 0.0996 | 0.3132 | 0.6295 | 0.0002 | 0.508 |
| 39 | 2.50 | 0.0941 | 0.3040 | 0.6129 | 0.0022 | 0.520 |
| 40 | 2.51 | 0.0845 | 0.2695 | 0.5425 | 0.0013 | 0.588 |
| 41 | 2.55 | 0.0893 | 0.2876 | 0.5796 | 0.0016 | 0.550 |
| 42 | 2.59 | 0.1848 | 0.5878 | 1.1828 | 0.0044 | 0.269 |
| 43 | 2.62 | 0.1120 | 0.3540 | 0.7119 | 0.0028 | 0.446 |
| 44 | 2.66 | 0.0778 | 0.2464 | 0.4958 | 0.0032 | 0.637 |
| 45 | 2.73 | 0.0982 | 0.3050 | 0.6124 | 0.0027 | 0.517 |
| 46 | 2.78 | 0.0938 | 0.2973 | 0.5982 | 0.0013 | 0.533 |
| 47 | 2.79 | 0.0778 | 0.2462 | 0.4953 | 0.0049 | 0.634 |
| 48 | 2.83 | 0.1020 | 0.3217 | 0.6470 | 0.0020 | 0.492 |
| 49 | 2.86 | 0.0944 | 0.2962 | 0.5954 | 0.0031 | 0.532 |
| 50 | 2.92 | 0.1086 | 0.3415 | 0.6867 | 0.0041 | 0.460 |
| 51 | 2.95 | 0.0781 | 0.2496 | 0.5027 | 0.0030 | 0.630 |
| 52 | 2.98 | 0.0798 | 0.2546 | 0.5125 | 0.0008 | 0.623 |
| 53 | 3.05 | 0.0951 | 0.2952 | 0.5928 | 0.0031 | 0.533 |
| 54 | 3.10 | 0.0827 | 0.2586 | 0.5197 | 0.0043 | 0.605 |
| 55 | 3.12 | 0.1148 | 0.3518 | 0.7053 | 0.0031 | 0.448 |
| 56 | 3.18 | 0.0878 | 0.2748 | 0.5522 | 0.0043 | 0.570 |
| 57 | 3.22 | 0.1005 | 0.3152 | 0.6335 | 0.0071 | 0.494 |
| 58 | 3.24 | 0.0899 | 0.2780 | 0.5579 | 0.0030 | 0.566 |
| 59 | 3.28 | 0.0900 | 0.2830 | 0.5691 | 0.0038 | 0.555 |
| 60 | 3.36 | 0.1090 | 0.3336 | 0.6691 | 0.0042 | 0.471 |
| 61 | 3.39 | 0.0996 | 0.3080 | 0.6182 | 0.0047 | 0.509 |
| 62 | 3.42 | 0.0822 | 0.2505 | 0.5020 | 0.0041 | 0.625 |
| 63 | 3.45 | 0.1091 | 0.3362 | 0.6747 | 0.0023 | 0.470 |
| 64 | 3.48 | 0.0934 | 0.2891 | 0.5803 | 0.0018 | 0.547 |
| 65 | 3.54 | 0.1181 | 0.3625 | 0.7271 | 0.0076 | 0.430 |
| 66 | 3.56 | 0.0908 | 0.2783 | 0.5580 | 0.0023 | 0.567 |
| 67 | 3.57 | 0.1421 | 0.4348 | 0.8717 | 0.0059 | 0.361 |
| 68 | 3.65 | 0.1188 | 0.3631 | 0.7279 | 0.0019 | 0.436 |
| 69 | 3.76 | 0.1224 | 0.3690 | 0.7390 | 0.0046 | 0.426 |
| 70 | 3.79 | 0.0910 | 0.2801 | 0.5621 | 0.0137 | 0.542 |
| 71 | 3.84 | 0.1618 | 0.4793 | 0.9578 | 0.0061 | 0.328 |
| 72 | 3.92 | 0.1268 | 0.3777 | 0.7552 | 0.0137 | 0.407 |
| 73 | 3.94 | 0.1240 | 0.3748 | 0.7508 | 0.0038 | 0.420 |
| 74 | 4.00 | 0.1586 | 0.4732 | 0.9465 | 0.0040 | 0.333 |
| 75 | 4.06 | 0.2161 | 0.6453 | 1.2906 | 0.0059 | 0.244 |
| 76 | 4.10 | 0.1500 | 0.4495 | 0.8995 | 0.0056 | 0.350 |
| 77 | 4.13 | 0.2082 | 0.6157 | 1.2303 | 0.0049 | 0.256 |
| 78 | 4.16 | 0.1563 | 0.4691 | 0.9388 | 0.0010 | 0.339 |
| 79 | 4.23 | 0.1273 | 0.3851 | 0.7715 | 0.0180 | 0.395 |
| 80 | 4.29 | 0.1331 | 0.3966 | 0.7933 | 0.0050 | 0.396 |
| 81 | 4.29 | 0.1349 | 0.4022 | 0.8047 | 0.0056 | 0.390 |
| 82 | 4.39 | 0.1544 | 0.4525 | 0.9035 | 0.0122 | 0.342 |
| 83 | 4.45 | 0.1117 | 0.3305 | 0.6606 | 0.0070 | 0.472 |
| 84 | 4.46 | 0.1421 | 0.4235 | 0.8471 | 0.0081 | 0.369 |
| 85 | 4.51 | 0.1410 | 0.4066 | 0.8102 | 0.0257 | 0.368 |
| 86 | 4.54 | 0.1541 | 0.4474 | 0.8924 | 0.0061 | 0.351 |
| 87 | 4.62 | 0.1452 | 0.4226 | 0.8431 | 0.0103 | 0.368 |
| 88 | 4.67 | 0.1737 | 0.5045 | 1.0064 | 0.0089 | 0.310 |
| 89 | 4.72 | 0.1479 | 0.4345 | 0.8678 | 0.0062 | 0.361 |
| 90 | 4.75 | 0.1714 | 0.4997 | 0.9971 | 0.0094 | 0.313 |
| 91 | 4.82 | 0.1968 | 0.5579 | 1.1098 | 0.0116 | 0.279 |
| 92 | 4.85 | 0.1780 | 0.5293 | 1.0586 | 0.0045 | 0.298 |
| 93 | 4.93 | 0.1625 | 0.4718 | 0.9410 | 0.0035 | 0.335 |
| 94 | 4.96 | 0.1783 | 0.5140 | 1.0246 | 0.0035 | 0.308 |
| 95 | 5.05 | 0.1932 | 0.5727 | 1.1449 | 0.0022 | 0.277 |
| 96 | 5.11 | 0.2233 | 0.6598 | 1.3185 | 0.0071 | 0.239 |
| 97 | 5.22 | 0.1992 | 0.5673 | 1.1291 | 0.0012 | 0.280 |
| 98 | 5.30 | 0.2490 | 0.7457 | 1.4926 | 0.0160 | 0.209 |
| 99 | 5.39 | 0.1967 | 0.5560 | 1.1057 | 0.0017 | 0.285 |
| 100 | 5.47 | 0.1370 | 0.3881 | 0.7721 | 0.0080 | 0.402 |
| 101 | 5.50 | 0.1763 | 0.5088 | 1.0144 | 0.0041 | 0.310 |
| 102 | 5.60 | 0.1447 | 0.4191 | 0.8359 | 0.0264 | 0.357 |
| 103 | 5.63 | 0.1883 | 0.5376 | 1.0712 | 0.0069 | 0.292 |
| 104 | 5.77 | 0.1565 | 0.4441 | 0.8840 | 0.0062 | 0.353 |
| 105 | 5.79 | 0.1606 | 0.4505 | 0.8952 | 0.0141 | 0.343 |
| 106 | 6.06 | 0.2180 | 0.6033 | 1.1970 | 0.0224 | 0.254 |
| 107 | 6.10 | 0.1775 | 0.4996 | 0.9937 | 0.0049 | 0.315 |
| 108 | 6.21 | 0.1766 | 0.4912 | 0.9752 | 0.0183 | 0.312 |
| 109 | 6.35 | 0.1072 | 0.2988 | 0.5938 | 0.0025 | 0.528 |
| 110 | 6.40 | 0.1063 | 0.2915 | 0.5779 | 0.0209 | 0.509 |
| 111 | 6.56 | 0.3089 | 0.8352 | 1.6523 | 0.0365 | 0.183 |
| 112 | 6.67 | 0.0866 | 0.2364 | 0.4682 | 0.0220 | 0.616 |
| 113 | 6.70 | 0.1275 | 0.3420 | 0.6761 | 0.0000 | 0.465 |
| 114 | 6.73 | 0.0911 | 0.2447 | 0.4838 | 0.0074 | 0.631 |
| 115 | 7.01 | 0.1512 | 0.4004 | 0.7903 | 0.0000 | 0.397 |
| 116 | 7.17 | 0.1574 | 0.4155 | 0.8198 | 0.0049 | 0.379 |
| 117 | 7.39 | 0.0853 | 0.2236 | 0.4406 | 0.0000 | 0.712 |
| 118 | 9.32 | 0.0738 | 0.1891 | 0.3719 | 0.0040 | 0.824 |
| 119 | 9.85 | 0.1342 | 0.3121 | 0.6056 | 0.0000 | 0.510 |
| 120 | 10.40 | 0.0850 | 0.1963 | 0.3804 | the rule fails | none |

Over the whole mesh at 300 K, with the branches numbered by frequency and the means weighted by heat capacity:

| Branch | Mean THz | Heat capacity (kJ/(m³ K)) | Mean speed (km/s) | Mean width (THz) | Particle conductivity (mW/(m K)) |
| --- | --- | --- | --- | --- | --- |
| 1 | 0.61 | 11.8 | 1.038 | 0.0525 | 27.8 |
| 2 | 0.69 | 11.8 | 0.964 | 0.0656 | 20.4 |
| 3 | 0.81 | 11.8 | 0.744 | 0.0793 | 8.6 |
| 4 | 0.88 | 11.9 | 0.627 | 0.0820 | 6.4 |
| 5 | 0.95 | 11.9 | 0.486 | 0.0887 | 2.8 |
| 6 | 1.02 | 11.9 | 0.428 | 0.0904 | 2.0 |
| 7 | 1.08 | 11.9 | 0.344 | 0.1019 | 1.0 |
| 8 | 1.12 | 11.9 | 0.292 | 0.1093 | 0.7 |
| 9 | 1.16 | 11.9 | 0.255 | 0.1020 | 0.5 |
| 10 | 1.20 | 11.9 | 0.246 | 0.1071 | 0.4 |
| 11 | 1.24 | 11.9 | 0.220 | 0.1065 | 0.3 |
| 12 | 1.28 | 11.9 | 0.243 | 0.1081 | 0.4 |
| 13 | 1.32 | 11.9 | 0.230 | 0.1232 | 0.4 |
| 14 | 1.37 | 11.9 | 0.277 | 0.1153 | 0.5 |
| 15 | 1.41 | 11.9 | 0.272 | 0.1215 | 0.5 |
| 16 | 1.45 | 11.9 | 0.252 | 0.1198 | 0.4 |
| 17 | 1.48 | 11.9 | 0.243 | 0.1195 | 0.4 |
| 18 | 1.52 | 11.9 | 0.240 | 0.1256 | 0.4 |
| 19 | 1.56 | 11.9 | 0.225 | 0.1230 | 0.4 |
| 20 | 1.59 | 11.9 | 0.232 | 0.1277 | 0.3 |
| 21 | 1.63 | 11.9 | 0.162 | 0.1276 | 0.2 |
| 22 | 1.66 | 11.9 | 0.184 | 0.1184 | 0.2 |
| 23 | 1.70 | 11.9 | 0.220 | 0.1280 | 0.3 |
| 24 | 1.73 | 11.9 | 0.199 | 0.1268 | 0.3 |
| 25 | 1.77 | 11.9 | 0.171 | 0.1311 | 0.2 |
| 26 | 1.80 | 11.9 | 0.162 | 0.1382 | 0.2 |
| 27 | 1.83 | 11.9 | 0.182 | 0.1343 | 0.2 |
| 28 | 1.87 | 11.9 | 0.162 | 0.1449 | 0.1 |
| 29 | 1.90 | 11.9 | 0.160 | 0.1617 | 0.1 |
| 30 | 1.94 | 11.9 | 0.185 | 0.1976 | 0.2 |
| 31 | 1.98 | 11.8 | 0.166 | 0.1852 | 0.1 |
| 32 | 2.01 | 11.8 | 0.172 | 0.1805 | 0.1 |
| 33 | 2.08 | 11.8 | 0.203 | 0.2130 | 0.2 |
| 34 | 2.13 | 11.8 | 0.218 | 0.2328 | 0.2 |
| 35 | 2.18 | 11.8 | 0.186 | 0.2216 | 0.1 |
| 36 | 2.24 | 11.8 | 0.186 | 0.2497 | 0.1 |
| 37 | 2.28 | 11.8 | 0.214 | 0.2432 | 0.1 |
| 38 | 2.36 | 11.8 | 0.221 | 0.2758 | 0.2 |
| 39 | 2.45 | 11.8 | 0.203 | 0.2967 | 0.1 |
| 40 | 2.49 | 11.8 | 0.163 | 0.2732 | 0.1 |
| 41 | 2.54 | 11.8 | 0.161 | 0.3105 | 0.1 |
| 42 | 2.60 | 11.8 | 0.196 | 0.3643 | 0.1 |
| 43 | 2.64 | 11.8 | 0.157 | 0.3420 | 0.1 |
| 44 | 2.67 | 11.8 | 0.195 | 0.3186 | 0.1 |
| 45 | 2.72 | 11.8 | 0.197 | 0.3009 | 0.1 |
| 46 | 2.76 | 11.8 | 0.178 | 0.3133 | 0.1 |
| 47 | 2.79 | 11.8 | 0.178 | 0.3071 | 0.1 |
| 48 | 2.84 | 11.7 | 0.191 | 0.3339 | 0.1 |
| 49 | 2.87 | 11.7 | 0.180 | 0.3337 | 0.1 |
| 50 | 2.92 | 11.7 | 0.199 | 0.3116 | 0.1 |
| 51 | 2.95 | 11.7 | 0.223 | 0.3090 | 0.1 |
| 52 | 3.01 | 11.7 | 0.204 | 0.3025 | 0.1 |
| 53 | 3.05 | 11.7 | 0.192 | 0.3042 | 0.1 |
| 54 | 3.09 | 11.7 | 0.198 | 0.3154 | 0.1 |
| 55 | 3.12 | 11.7 | 0.169 | 0.3234 | 0.1 |
| 56 | 3.17 | 11.7 | 0.207 | 0.3068 | 0.1 |
| 57 | 3.22 | 11.7 | 0.216 | 0.3120 | 0.1 |
| 58 | 3.26 | 11.7 | 0.184 | 0.3245 | 0.1 |
| 59 | 3.30 | 11.7 | 0.185 | 0.3119 | 0.1 |
| 60 | 3.34 | 11.7 | 0.178 | 0.3173 | 0.1 |
| 61 | 3.38 | 11.7 | 0.160 | 0.3268 | 0.1 |
| 62 | 3.42 | 11.7 | 0.169 | 0.3360 | 0.1 |
| 63 | 3.46 | 11.6 | 0.182 | 0.3369 | 0.1 |
| 64 | 3.50 | 11.6 | 0.174 | 0.3423 | 0.1 |
| 65 | 3.54 | 11.6 | 0.182 | 0.3688 | 0.1 |
| 66 | 3.58 | 11.6 | 0.166 | 0.3500 | 0.1 |
| 67 | 3.62 | 11.6 | 0.177 | 0.3388 | 0.1 |
| 68 | 3.67 | 11.6 | 0.173 | 0.3285 | 0.1 |
| 69 | 3.73 | 11.6 | 0.196 | 0.3289 | 0.1 |
| 70 | 3.78 | 11.6 | 0.179 | 0.3390 | 0.1 |
| 71 | 3.82 | 11.6 | 0.227 | 0.3839 | 0.1 |
| 72 | 3.87 | 11.6 | 0.195 | 0.4220 | 0.1 |
| 73 | 3.93 | 11.6 | 0.214 | 0.4202 | 0.1 |
| 74 | 3.98 | 11.6 | 0.189 | 0.4752 | 0.1 |
| 75 | 4.04 | 11.5 | 0.180 | 0.4342 | 0.1 |
| 76 | 4.08 | 11.5 | 0.188 | 0.4524 | 0.1 |
| 77 | 4.14 | 11.5 | 0.179 | 0.4420 | 0.1 |
| 78 | 4.19 | 11.5 | 0.211 | 0.4307 | 0.1 |
| 79 | 4.23 | 11.5 | 0.193 | 0.4226 | 0.1 |
| 80 | 4.27 | 11.5 | 0.191 | 0.4369 | 0.1 |
| 81 | 4.32 | 11.5 | 0.197 | 0.4193 | 0.1 |
| 82 | 4.38 | 11.5 | 0.171 | 0.4690 | 0.1 |
| 83 | 4.43 | 11.5 | 0.182 | 0.4479 | 0.1 |
| 84 | 4.48 | 11.5 | 0.170 | 0.4324 | 0.0 |
| 85 | 4.52 | 11.4 | 0.138 | 0.4607 | 0.0 |
| 86 | 4.56 | 11.4 | 0.195 | 0.4475 | 0.1 |
| 87 | 4.62 | 11.4 | 0.190 | 0.4650 | 0.1 |
| 88 | 4.67 | 11.4 | 0.175 | 0.4889 | 0.0 |
| 89 | 4.73 | 11.4 | 0.224 | 0.5383 | 0.1 |
| 90 | 4.78 | 11.4 | 0.176 | 0.5045 | 0.0 |
| 91 | 4.82 | 11.4 | 0.235 | 0.5586 | 0.1 |
| 92 | 4.88 | 11.4 | 0.215 | 0.5520 | 0.1 |
| 93 | 4.94 | 11.3 | 0.256 | 0.5713 | 0.1 |
| 94 | 5.01 | 11.3 | 0.284 | 0.5358 | 0.1 |
| 95 | 5.10 | 11.3 | 0.286 | 0.5787 | 0.1 |
| 96 | 5.18 | 11.3 | 0.239 | 0.6526 | 0.1 |
| 97 | 5.27 | 11.3 | 0.193 | 0.6842 | 0.0 |
| 98 | 5.36 | 11.2 | 0.308 | 0.5961 | 0.1 |
| 99 | 5.47 | 11.2 | 0.264 | 0.5696 | 0.1 |
| 100 | 5.52 | 11.2 | 0.210 | 0.5121 | 0.1 |
| 101 | 5.58 | 11.2 | 0.285 | 0.5010 | 0.1 |
| 102 | 5.63 | 11.2 | 0.241 | 0.5430 | 0.1 |
| 103 | 5.71 | 11.2 | 0.349 | 0.5364 | 0.2 |
| 104 | 5.80 | 11.1 | 0.403 | 0.5122 | 0.2 |
| 105 | 5.92 | 11.1 | 0.401 | 0.5546 | 0.3 |
| 106 | 6.06 | 11.1 | 0.225 | 0.6078 | 0.1 |
| 107 | 6.13 | 11.0 | 0.162 | 0.5279 | 0.0 |
| 108 | 6.24 | 11.0 | 0.145 | 0.5231 | 0.0 |
| 109 | 6.41 | 11.0 | 0.202 | 0.3507 | 0.1 |
| 110 | 6.48 | 10.9 | 0.279 | 0.3667 | 0.2 |
| 111 | 6.57 | 10.9 | 0.220 | 0.5780 | 0.1 |
| 112 | 6.66 | 10.9 | 0.212 | 0.4315 | 0.1 |
| 113 | 6.76 | 10.8 | 0.224 | 0.3455 | 0.1 |
| 114 | 6.87 | 10.8 | 0.446 | 0.3864 | 0.4 |
| 115 | 7.10 | 10.7 | 0.295 | 0.3817 | 0.2 |
| 116 | 7.25 | 10.7 | 0.380 | 0.4664 | 0.3 |
| 117 | 7.45 | 10.6 | 0.401 | 0.3073 | 0.5 |
| 118 | 9.43 | 9.9 | 0.328 | 1.1516 | 0.1 |
| 119 | 9.93 | 9.7 | 0.287 | 2.1269 | 0.0 |
| 120 | 10.44 | 9.5 | 0.267 | the rule fails | 0.0 |

The heat capacity comes to 1.38 MJ/(m³ K), and the last column to 0.0857 W/(m K). The mean mode moves at 0.24 km/s and has a width of 0.36 THz, against a mean spacing between branches of 10.54/120 = 0.088 THz. Weighted by the particle conductivity, the median speed is 1.35 km/s, the median lifetime 3.7 ps and the median mean free path 5.0 nm.

#### The conductivity

Conductivities are in W/(m K). x, y and z are the Cartesian axes in which the conventional cell's unit vectors are a = (−1.000, 0.000, 0.000), b = (−0.002, −1.000, 0.000), c = (0.306, 0.137, 0.942).

| T (K) | xx | yy | zz | yz | xz | xy | Mean as particles | Mean between branches | Mean in total | Width ÷ frequency, capped at 100%, mean by heat capacity |
| --- | --- | --- | --- | --- | --- | --- | --- | --- | --- | --- |
| 50 | 0.825 | 0.609 | 0.801 | 0.029 | −0.040 | 0.025 | 0.664 | 0.081 | 0.745 | 1.3% |
| 100 | 0.483 | 0.382 | 0.464 | 0.029 | −0.019 | 0.017 | 0.273 | 0.170 | 0.443 | 3.1% |
| 150 | 0.411 | 0.341 | 0.397 | 0.030 | −0.015 | 0.016 | 0.175 | 0.208 | 0.383 | 4.6% |
| 200 | 0.377 | 0.323 | 0.368 | 0.030 | −0.013 | 0.015 | 0.129 | 0.227 | 0.356 | 6.2% |
| 300 | 0.344 | 0.305 | 0.338 | 0.027 | −0.010 | 0.014 | 0.086 | 0.243 | 0.329 | 9.3% |
| 400 | 0.325 | 0.294 | 0.321 | 0.024 | −0.007 | 0.012 | 0.064 | 0.249 | 0.313 | 12.4% |
| 500 | 0.313 | 0.287 | 0.309 | 0.021 | −0.006 | 0.010 | 0.051 | 0.251 | 0.303 | 15.5% |
| 600 | 0.303 | 0.280 | 0.299 | 0.019 | −0.005 | 0.009 | 0.043 | 0.251 | 0.294 | 18.6% |
| 750 | 0.291 | 0.273 | 0.288 | 0.016 | −0.003 | 0.007 | 0.034 | 0.250 | 0.284 | 23.3% |
| 900 | 0.281 | 0.266 | 0.278 | 0.014 | −0.002 | 0.006 | 0.028 | 0.247 | 0.275 | 28.0% |

At 300 K the principal values are 0.285, 0.348 and 0.353, and the terms between branches give 74% of the mean. From 300 to 600 K the mean goes as T to the power −0.16, where particles with a classical heat capacity would give −1. The value at 50 K hangs on few modes, and is the least sure.

With the heat capacity C, the mean conductivity gives the diffusivity κ/C, which sets how fast a change of temperature spreads, and the effusivity √(κC), which sets how much heat a surface takes up.

| T (K) | κ (W/(m K)) | C (MJ/(m³ K)) | Diffusivity (mm²/s) | Effusivity (W √s/(m² K)) |
| --- | --- | --- | --- | --- |
| 100 | 0.443 | 1.10 | 0.403 | 700 |
| 300 | 0.329 | 1.38 | 0.238 | 670 |
| 600 | 0.294 | 1.42 | 0.207 | 650 |

#### Which phonons carry it

| Frequency (THz) | Particle conductivity at 300 K (mW/(m K)) |
| --- | --- |
| 0.00 to 0.53 | 27.5 |
| 0.53 to 1.05 | 40.6 |
| 1.05 to 1.58 | 6.3 |
| 1.58 to 2.11 | 2.7 |
| 2.11 to 2.64 | 1.1 |
| 2.64 to 3.16 | 1.2 |
| 3.16 to 3.69 | 1.0 |
| 3.69 to 4.22 | 0.8 |
| 4.22 to 4.75 | 0.6 |
| 4.75 to 5.27 | 0.6 |
| 5.27 to 5.80 | 0.8 |
| 5.80 to 6.33 | 0.5 |
| 6.33 to 6.86 | 0.7 |
| 6.86 to 7.38 | 0.7 |
| 7.38 to 7.91 | 0.5 |
| 7.91 to 8.44 | 0.0 |
| 8.44 to 8.97 | 0.0 |
| 8.97 to 9.49 | 0.1 |
| 9.49 to 10.02 | 0.1 |
| 10.02 to 10.55 | 0.0 |

| Mean free path up to (nm) | Share of the particle conductivity |
| --- | --- |
| 0.060 | 0.7% |
| 0.12 | 4.1% |
| 0.24 | 9.4% |
| 0.48 | 15.3% |
| 0.96 | 22.1% |
| 1.9 | 29.8% |
| 3.9 | 42.6% |
| 7.7 | 61.9% |
| 15 | 85.4% |
| 31 | 94.2% |

Walls a distance L apart add a rate of about v/L to each mode. This is the mean conductivity with them, taking the terms between branches as unchanged, beside that of an isotopically pure crystal.

| T (K) | Large crystal | L = 10 nm | L = 30 nm | L = 100 nm | L = 1,000 nm | No isotopes |
| --- | --- | --- | --- | --- | --- | --- |
| 100 | 0.443 | 0.288 | 0.340 | 0.391 | 0.435 | 0.444 |
| 300 | 0.329 | 0.299 | 0.313 | 0.322 | 0.328 | 0.330 |
| 600 | 0.294 | 0.284 | 0.290 | 0.292 | 0.294 | 0.295 |

#### Convergence

At 300 K, as means over directions in W/(m K):

| Run | Wave vectors | Range of the constants (Å) | As particles | Between branches | Total |
| --- | --- | --- | --- | --- | --- |
| Main | 120 | 7.05 | 0.086 | 0.243 | 0.329 |
| Coarser mesh | 48 | 7.05 | 0.071 | 0.243 | 0.314 |
| Coarser mesh and shorter range | 48 | 5.79 | 0.077 | 0.242 | 0.319 |

The runs' differences give an error bar on the mean at 300 K. Where the finer mesh gives more, what a mesh misses is taken to go as its spacing.

| Source | Arithmetic | Change (W/(m K)) |
| --- | --- | --- |
| Mesh, carried on to an endless one | (0.329 − 0.314)/(∛(120/48) − 1) | 0.042 |
| Range of the constants | 0.319 − 0.314 | 0.005 |

The root of the sum of their squares is 0.042 W/(m K).

A finite mesh misses the longest sound waves, and relaxation times treat collisions that keep the crystal momentum as if they resisted the flow. Both tend to make the value too low, and leaving out four-phonon scattering and defects makes it too high.

### Ordering F3-125

The structure (40 atoms in the primitive cell) is at rest in the potential, and its harmonic constants come from a supercell of 1360 atoms.

#### How anharmonic it is

Six supercells were drawn at each temperature from the harmonic phonons' own distribution of displacements, with zero-point motion and without modes under 0.3 THz. The measure is the rms of the force that the harmonic constants miss, over the rms of the whole force. The test's supercell is smaller than the phonons', and has harmonic constants of its own. Perturbation theory is taken here to be rough where that passes 0.4.

| T (K) | All atoms | Cs | Na | Cl | Cu | Ga | Li | Ag |
| --- | --- | --- | --- | --- | --- | --- | --- | --- |
| 100 | 0.318 | 0.235 | 0.313 | 0.305 | 0.557 | 0.329 | 0.304 | 0.325 |
| 300 | 0.616 | 0.364 | 0.680 | 0.605 | 0.852 | 0.667 | 0.463 | 0.585 |
| 600 | 0.686 | 0.505 | 0.687 | 0.671 | 0.791 | 0.856 | 0.551 | 0.915 |

#### Third-order force constants

Each atom of the primitive cell was moved by ±0.03 Å along each axis, together with each atom within 6.59 Å of it, in a supercell of 160 atoms. That took 55,944 supercells. From the force F on a third atom, Φ = −[F(+,+) − F(+,−) − F(−,+) + F(−,−)]/(4h²), where h is the step. The constants were kept for the 28,600 ordered sets of three atoms, the first in the primitive cell, that all lie within that range of one another. They should not depend on the order of the three, and averaging over the orders changed them by 2.72%. They should also sum to zero over any one atom, since moving the whole crystal costs nothing. The cut-off breaks that rule slightly, and restoring it changed them by 1.35%.

#### Widths

A mode decays into two others, or merges with one, at a rate given by the golden rule, and its width is that rate over 2π. The sum runs over a mesh of 120 wave vectors, of which 62 are distinct, with tetrahedra for the conservation of energy. Natural isotopes add a width that doesn't depend on temperature. Widths here are full widths in THz, and a lifetime is τ = 1/(2π × width). These are the optical modes at Γ. The rule fails for a mode that is wider than its frequency, and overstates the isotopes' width in a flat branch. No separate long-range electric term is added to the phonons, so the splitting of longitudinal from transverse optical modes is missing at Γ and rough near it.

| Mode | THz | Width at 100 K | 300 K | 600 K | From isotopes | Lifetime at 300 K (ps) |
| --- | --- | --- | --- | --- | --- | --- |
| 4 | 0.80 | 0.0464 | 0.1504 | 0.3032 | 0.0000 | 1.06 |
| 5 | 0.92 | 0.0183 | 0.0614 | 0.1243 | 0.0000 | 2.59 |
| 6 | 0.93 | 0.0232 | 0.0791 | 0.1602 | 0.0000 | 2.01 |
| 7 | 1.06 | 0.0391 | 0.1274 | 0.2570 | 0.0001 | 1.25 |
| 8 | 1.07 | 0.0221 | 0.0746 | 0.1511 | 0.0001 | 2.13 |
| 9 | 1.12 | 0.0236 | 0.0795 | 0.1609 | 0.0000 | 2.00 |
| 10 | 1.15 | 0.0371 | 0.1251 | 0.2533 | 0.0001 | 1.27 |
| 11 | 1.22 | 0.0275 | 0.0931 | 0.1887 | 0.0001 | 1.71 |
| 12 | 1.24 | 0.0511 | 0.1714 | 0.3469 | 0.0003 | 0.927 |
| 13 | 1.32 | 0.0425 | 0.1425 | 0.2884 | 0.0001 | 1.12 |
| 14 | 1.38 | 0.0316 | 0.1077 | 0.2182 | 0.0000 | 1.48 |
| 15 | 1.43 | 0.0258 | 0.0877 | 0.1778 | 0.0001 | 1.81 |
| 16 | 1.47 | 0.0186 | 0.0652 | 0.1325 | 0.0001 | 2.44 |
| 17 | 1.51 | 0.0330 | 0.1128 | 0.2286 | 0.0001 | 1.41 |
| 18 | 1.54 | 0.0279 | 0.0949 | 0.1922 | 0.0001 | 1.68 |
| 19 | 1.55 | 0.0392 | 0.1315 | 0.2661 | 0.0002 | 1.21 |
| 20 | 1.60 | 0.0299 | 0.1009 | 0.2043 | 0.0002 | 1.57 |
| 21 | 1.65 | 0.0363 | 0.1236 | 0.2506 | 0.0002 | 1.29 |
| 22 | 1.67 | 0.0387 | 0.1306 | 0.2644 | 0.0003 | 1.22 |
| 23 | 1.71 | 0.0490 | 0.1617 | 0.3267 | 0.0003 | 0.982 |
| 24 | 1.74 | 0.0472 | 0.1577 | 0.3188 | 0.0000 | 1.01 |
| 25 | 1.78 | 0.0400 | 0.1331 | 0.2692 | 0.0004 | 1.19 |
| 26 | 1.81 | 0.0375 | 0.1251 | 0.2529 | 0.0002 | 1.27 |
| 27 | 1.83 | 0.0333 | 0.1122 | 0.2272 | 0.0002 | 1.41 |
| 28 | 1.86 | 0.1205 | 0.3777 | 0.7590 | 0.0003 | 0.421 |
| 29 | 1.89 | 0.0661 | 0.2169 | 0.4378 | 0.0002 | 0.733 |
| 30 | 1.97 | 0.0473 | 0.1594 | 0.3228 | 0.0002 | 0.997 |
| 31 | 1.98 | 0.0566 | 0.1838 | 0.3708 | 0.0003 | 0.864 |
| 32 | 2.07 | 0.0457 | 0.1510 | 0.3052 | 0.0010 | 1.05 |
| 33 | 2.11 | 0.0923 | 0.2939 | 0.5916 | 0.0008 | 0.540 |
| 34 | 2.16 | 0.0866 | 0.2807 | 0.5661 | 0.0006 | 0.566 |
| 35 | 2.19 | 0.1377 | 0.4460 | 0.8991 | 0.0014 | 0.356 |
| 36 | 2.24 | 0.1022 | 0.3334 | 0.6728 | 0.0012 | 0.476 |
| 37 | 2.27 | 0.1095 | 0.3570 | 0.7203 | 0.0022 | 0.443 |
| 38 | 2.34 | 0.1174 | 0.3766 | 0.7585 | 0.0003 | 0.422 |
| 39 | 2.42 | 0.0872 | 0.2800 | 0.5642 | 0.0008 | 0.567 |
| 40 | 2.54 | 0.0575 | 0.1814 | 0.3648 | 0.0003 | 0.876 |
| 41 | 2.55 | 0.0560 | 0.1821 | 0.3675 | 0.0010 | 0.869 |
| 42 | 2.62 | 0.1215 | 0.3752 | 0.7530 | 0.0014 | 0.423 |
| 43 | 2.69 | 0.0888 | 0.2813 | 0.5658 | 0.0063 | 0.553 |
| 44 | 2.75 | 0.0682 | 0.2170 | 0.4367 | 0.0015 | 0.729 |
| 45 | 2.79 | 0.0820 | 0.2602 | 0.5235 | 0.0022 | 0.607 |
| 46 | 2.82 | 0.0875 | 0.2774 | 0.5581 | 0.0025 | 0.569 |
| 47 | 2.89 | 0.0968 | 0.3056 | 0.6146 | 0.0023 | 0.517 |
| 48 | 2.91 | 0.0740 | 0.2330 | 0.4685 | 0.0018 | 0.678 |
| 49 | 2.94 | 0.0843 | 0.2665 | 0.5361 | 0.0025 | 0.592 |
| 50 | 2.97 | 0.0732 | 0.2284 | 0.4588 | 0.0028 | 0.688 |
| 51 | 2.99 | 0.1011 | 0.3183 | 0.6399 | 0.0034 | 0.495 |
| 52 | 3.03 | 0.0975 | 0.3096 | 0.6230 | 0.0024 | 0.510 |
| 53 | 3.06 | 0.0857 | 0.2709 | 0.5449 | 0.0017 | 0.584 |
| 54 | 3.09 | 0.0823 | 0.2595 | 0.5218 | 0.0036 | 0.605 |
| 55 | 3.13 | 0.0943 | 0.2945 | 0.5917 | 0.0011 | 0.538 |
| 56 | 3.20 | 0.0795 | 0.2542 | 0.5125 | 0.0028 | 0.619 |
| 57 | 3.25 | 0.0912 | 0.2813 | 0.5645 | 0.0019 | 0.562 |
| 58 | 3.31 | 0.1032 | 0.3226 | 0.6483 | 0.0028 | 0.489 |
| 59 | 3.32 | 0.1116 | 0.3466 | 0.6960 | 0.0042 | 0.454 |
| 60 | 3.33 | 0.1140 | 0.3547 | 0.7126 | 0.0039 | 0.444 |
| 61 | 3.38 | 0.0986 | 0.3102 | 0.6238 | 0.0066 | 0.502 |
| 62 | 3.42 | 0.0857 | 0.2699 | 0.5428 | 0.0037 | 0.582 |
| 63 | 3.48 | 0.0869 | 0.2716 | 0.5458 | 0.0050 | 0.575 |
| 64 | 3.54 | 0.0831 | 0.2614 | 0.5257 | 0.0166 | 0.572 |
| 65 | 3.59 | 0.0970 | 0.2971 | 0.5958 | 0.0080 | 0.522 |
| 66 | 3.65 | 0.0940 | 0.2910 | 0.5843 | 0.0040 | 0.540 |
| 67 | 3.68 | 0.1043 | 0.3221 | 0.6466 | 0.0112 | 0.478 |
| 68 | 3.70 | 0.1206 | 0.3692 | 0.7403 | 0.0040 | 0.427 |
| 69 | 3.78 | 0.0868 | 0.2653 | 0.5320 | 0.0073 | 0.584 |
| 70 | 3.80 | 0.1133 | 0.3498 | 0.7023 | 0.0030 | 0.451 |
| 71 | 3.87 | 0.0927 | 0.2850 | 0.5718 | 0.0080 | 0.543 |
| 72 | 3.93 | 0.2893 | 0.8574 | 1.7136 | 0.0060 | 0.184 |
| 73 | 3.94 | 0.1118 | 0.3464 | 0.6955 | 0.0499 | 0.402 |
| 74 | 4.08 | 0.1375 | 0.4202 | 0.8427 | 0.0029 | 0.376 |
| 75 | 4.13 | 0.1436 | 0.4300 | 0.8604 | 0.0002 | 0.370 |
| 76 | 4.16 | 0.1588 | 0.4741 | 0.9483 | 0.0045 | 0.333 |
| 77 | 4.22 | 0.1563 | 0.4659 | 0.9318 | 0.0140 | 0.332 |
| 78 | 4.27 | 0.1403 | 0.4072 | 0.8120 | 0.0119 | 0.380 |
| 79 | 4.28 | 0.1640 | 0.4917 | 0.9842 | 0.0075 | 0.319 |
| 80 | 4.32 | 0.1112 | 0.3329 | 0.6662 | 0.0053 | 0.471 |
| 81 | 4.35 | 0.1362 | 0.4045 | 0.8088 | 0.0041 | 0.389 |
| 82 | 4.40 | 0.1393 | 0.4165 | 0.8334 | 0.0051 | 0.378 |
| 83 | 4.45 | 0.1779 | 0.5278 | 1.0550 | 0.0163 | 0.293 |
| 84 | 4.46 | 0.1768 | 0.5301 | 1.0609 | 0.0006 | 0.300 |
| 85 | 4.49 | 0.2405 | 0.6948 | 1.3849 | 0.0107 | 0.226 |
| 86 | 4.55 | 0.1627 | 0.4778 | 0.9540 | 0.0151 | 0.323 |
| 87 | 4.58 | 0.1397 | 0.4054 | 0.8085 | 0.0015 | 0.391 |
| 88 | 4.63 | 0.1528 | 0.4472 | 0.8928 | 0.0026 | 0.354 |
| 89 | 4.68 | 0.1823 | 0.5291 | 1.0554 | 0.0085 | 0.296 |
| 90 | 4.72 | 0.1276 | 0.3746 | 0.7482 | 0.0072 | 0.417 |
| 91 | 4.76 | 0.1657 | 0.4927 | 0.9856 | 0.0040 | 0.320 |
| 92 | 4.82 | 0.1640 | 0.4866 | 0.9733 | 0.0080 | 0.322 |
| 93 | 4.85 | 0.1816 | 0.5242 | 1.0449 | 0.0003 | 0.303 |
| 94 | 4.91 | 0.1231 | 0.3602 | 0.7192 | 0.0033 | 0.438 |
| 95 | 4.97 | 0.1443 | 0.4166 | 0.8304 | 0.0033 | 0.379 |
| 96 | 5.02 | 0.1370 | 0.3925 | 0.7819 | 0.0061 | 0.399 |
| 97 | 5.05 | 0.1908 | 0.5458 | 1.0868 | 0.0052 | 0.289 |
| 98 | 5.19 | 0.2343 | 0.6884 | 1.3754 | 0.0040 | 0.230 |
| 99 | 5.23 | 0.2032 | 0.5820 | 1.1592 | 0.0052 | 0.271 |
| 100 | 5.32 | 0.1918 | 0.5471 | 1.0892 | 0.0059 | 0.288 |
| 101 | 5.42 | 0.2041 | 0.5843 | 1.1640 | 0.0021 | 0.271 |
| 102 | 5.52 | 0.1584 | 0.4529 | 0.9018 | 0.0101 | 0.344 |
| 103 | 5.60 | 0.1636 | 0.4570 | 0.9077 | 0.0071 | 0.343 |
| 104 | 5.63 | 0.2953 | 0.8323 | 1.6547 | 0.0159 | 0.188 |
| 105 | 5.70 | 0.1810 | 0.5137 | 1.0223 | 0.0085 | 0.305 |
| 106 | 5.84 | 0.1691 | 0.4733 | 0.9401 | 0.0020 | 0.335 |
| 107 | 6.10 | 0.1217 | 0.3348 | 0.6639 | 0.0061 | 0.467 |
| 108 | 6.17 | 0.2359 | 0.6405 | 1.2681 | 0.0014 | 0.248 |
| 109 | 6.36 | 0.1082 | 0.2970 | 0.5889 | 0.0233 | 0.497 |
| 110 | 6.47 | 0.1304 | 0.3536 | 0.7000 | 0.0002 | 0.450 |
| 111 | 6.53 | 0.1056 | 0.2831 | 0.5596 | 0.0020 | 0.558 |
| 112 | 6.58 | 0.2336 | 0.6223 | 1.2292 | 0.0343 | 0.242 |
| 113 | 6.70 | 0.2069 | 0.5526 | 1.0917 | 0.0009 | 0.288 |
| 114 | 6.78 | 0.0863 | 0.2334 | 0.4620 | 0.0081 | 0.659 |
| 115 | 6.95 | 0.0956 | 0.2548 | 0.5034 | 0.0000 | 0.625 |
| 116 | 7.28 | 0.0553 | 0.1452 | 0.2864 | 0.0120 | 1.01 |
| 117 | 7.35 | 0.0590 | 0.1544 | 0.3043 | 0.0462 | 0.793 |
| 118 | 8.39 | 0.1295 | 0.3251 | 0.6375 | 0.0000 | 0.490 |
| 119 | 8.73 | 0.2035 | 0.5305 | 1.0460 | 0.0000 | 0.300 |
| 120 | 9.97 | 0.1439 | 0.3485 | 0.6792 | 1.8237 | 0.0733 |

Over the whole mesh at 300 K, with the branches numbered by frequency and the means weighted by heat capacity:

| Branch | Mean THz | Heat capacity (kJ/(m³ K)) | Mean speed (km/s) | Mean width (THz) | Particle conductivity (mW/(m K)) |
| --- | --- | --- | --- | --- | --- |
| 1 | 0.64 | 11.9 | 1.089 | 0.0661 | 26.6 |
| 2 | 0.72 | 11.9 | 1.026 | 0.0798 | 24.9 |
| 3 | 0.85 | 11.9 | 0.766 | 0.1025 | 13.6 |
| 4 | 0.92 | 12.0 | 0.594 | 0.0875 | 5.1 |
| 5 | 1.00 | 12.0 | 0.449 | 0.0948 | 2.0 |
| 6 | 1.05 | 12.0 | 0.432 | 0.1029 | 2.2 |
| 7 | 1.11 | 12.0 | 0.266 | 0.1155 | 0.6 |
| 8 | 1.15 | 12.0 | 0.298 | 0.1142 | 0.8 |
| 9 | 1.18 | 12.0 | 0.272 | 0.1179 | 0.8 |
| 10 | 1.22 | 12.0 | 0.264 | 0.0988 | 0.6 |
| 11 | 1.26 | 12.0 | 0.277 | 0.1120 | 0.6 |
| 12 | 1.30 | 12.0 | 0.289 | 0.1061 | 0.6 |
| 13 | 1.34 | 11.9 | 0.310 | 0.1030 | 0.8 |
| 14 | 1.39 | 11.9 | 0.317 | 0.1016 | 0.8 |
| 15 | 1.43 | 11.9 | 0.274 | 0.1027 | 0.6 |
| 16 | 1.46 | 11.9 | 0.266 | 0.1059 | 0.6 |
| 17 | 1.50 | 11.9 | 0.225 | 0.1054 | 0.4 |
| 18 | 1.53 | 11.9 | 0.227 | 0.1095 | 0.4 |
| 19 | 1.56 | 11.9 | 0.206 | 0.1126 | 0.3 |
| 20 | 1.60 | 11.9 | 0.256 | 0.1121 | 0.5 |
| 21 | 1.64 | 11.9 | 0.200 | 0.1240 | 0.3 |
| 22 | 1.67 | 11.9 | 0.189 | 0.1319 | 0.3 |
| 23 | 1.70 | 11.9 | 0.196 | 0.1340 | 0.2 |
| 24 | 1.73 | 11.9 | 0.173 | 0.1362 | 0.2 |
| 25 | 1.76 | 11.9 | 0.185 | 0.1405 | 0.2 |
| 26 | 1.79 | 11.9 | 0.187 | 0.1369 | 0.2 |
| 27 | 1.83 | 11.9 | 0.218 | 0.1500 | 0.3 |
| 28 | 1.87 | 11.9 | 0.188 | 0.1735 | 0.2 |
| 29 | 1.90 | 11.9 | 0.161 | 0.1860 | 0.1 |
| 30 | 1.94 | 11.9 | 0.188 | 0.1855 | 0.2 |
| 31 | 1.99 | 11.9 | 0.185 | 0.1860 | 0.1 |
| 32 | 2.03 | 11.9 | 0.204 | 0.2377 | 0.1 |
| 33 | 2.07 | 11.9 | 0.181 | 0.2138 | 0.1 |
| 34 | 2.13 | 11.9 | 0.175 | 0.2643 | 0.1 |
| 35 | 2.21 | 11.9 | 0.183 | 0.3236 | 0.1 |
| 36 | 2.25 | 11.9 | 0.231 | 0.3299 | 0.1 |
| 37 | 2.30 | 11.9 | 0.248 | 0.3175 | 0.1 |
| 38 | 2.39 | 11.8 | 0.222 | 0.3155 | 0.1 |
| 39 | 2.44 | 11.8 | 0.239 | 0.2984 | 0.2 |
| 40 | 2.51 | 11.8 | 0.218 | 0.2872 | 0.1 |
| 41 | 2.57 | 11.8 | 0.239 | 0.2778 | 0.2 |
| 42 | 2.62 | 11.8 | 0.233 | 0.2764 | 0.2 |
| 43 | 2.66 | 11.8 | 0.177 | 0.2617 | 0.1 |
| 44 | 2.70 | 11.8 | 0.186 | 0.2674 | 0.1 |
| 45 | 2.75 | 11.8 | 0.260 | 0.2622 | 0.2 |
| 46 | 2.80 | 11.8 | 0.215 | 0.2679 | 0.1 |
| 47 | 2.84 | 11.8 | 0.207 | 0.2723 | 0.1 |
| 48 | 2.88 | 11.8 | 0.205 | 0.2792 | 0.1 |
| 49 | 2.92 | 11.8 | 0.201 | 0.2844 | 0.1 |
| 50 | 2.96 | 11.8 | 0.180 | 0.2872 | 0.1 |
| 51 | 3.00 | 11.8 | 0.193 | 0.3007 | 0.1 |
| 52 | 3.03 | 11.8 | 0.202 | 0.2882 | 0.1 |
| 53 | 3.07 | 11.8 | 0.204 | 0.2977 | 0.1 |
| 54 | 3.11 | 11.7 | 0.191 | 0.2947 | 0.1 |
| 55 | 3.15 | 11.7 | 0.200 | 0.2965 | 0.1 |
| 56 | 3.19 | 11.7 | 0.171 | 0.2913 | 0.1 |
| 57 | 3.24 | 11.7 | 0.208 | 0.3015 | 0.1 |
| 58 | 3.28 | 11.7 | 0.198 | 0.3088 | 0.1 |
| 59 | 3.32 | 11.7 | 0.197 | 0.3020 | 0.1 |
| 60 | 3.36 | 11.7 | 0.215 | 0.3157 | 0.1 |
| 61 | 3.39 | 11.7 | 0.170 | 0.3274 | 0.1 |
| 62 | 3.44 | 11.7 | 0.214 | 0.3003 | 0.1 |
| 63 | 3.49 | 11.7 | 0.177 | 0.3154 | 0.1 |
| 64 | 3.53 | 11.7 | 0.177 | 0.2768 | 0.1 |
| 65 | 3.59 | 11.7 | 0.197 | 0.2884 | 0.1 |
| 66 | 3.64 | 11.7 | 0.171 | 0.2818 | 0.1 |
| 67 | 3.68 | 11.7 | 0.182 | 0.2878 | 0.1 |
| 68 | 3.74 | 11.6 | 0.184 | 0.3160 | 0.1 |
| 69 | 3.78 | 11.6 | 0.211 | 0.3165 | 0.1 |
| 70 | 3.83 | 11.6 | 0.168 | 0.3400 | 0.1 |
| 71 | 3.87 | 11.6 | 0.192 | 0.3672 | 0.1 |
| 72 | 3.94 | 11.6 | 0.171 | 0.4857 | 0.0 |
| 73 | 3.98 | 11.6 | 0.162 | 0.4977 | 0.0 |
| 74 | 4.04 | 11.6 | 0.210 | 0.4513 | 0.1 |
| 75 | 4.10 | 11.6 | 0.164 | 0.4132 | 0.1 |
| 76 | 4.17 | 11.6 | 0.188 | 0.4532 | 0.1 |
| 77 | 4.22 | 11.5 | 0.147 | 0.4839 | 0.0 |
| 78 | 4.25 | 11.5 | 0.151 | 0.4586 | 0.0 |
| 79 | 4.29 | 11.5 | 0.172 | 0.4531 | 0.0 |
| 80 | 4.33 | 11.5 | 0.224 | 0.4517 | 0.1 |
| 81 | 4.37 | 11.5 | 0.174 | 0.5021 | 0.0 |
| 82 | 4.41 | 11.5 | 0.173 | 0.4753 | 0.0 |
| 83 | 4.45 | 11.5 | 0.139 | 0.5159 | 0.0 |
| 84 | 4.48 | 11.5 | 0.156 | 0.4755 | 0.0 |
| 85 | 4.52 | 11.5 | 0.168 | 0.4837 | 0.0 |
| 86 | 4.55 | 11.5 | 0.164 | 0.5003 | 0.0 |
| 87 | 4.60 | 11.5 | 0.165 | 0.4908 | 0.0 |
| 88 | 4.65 | 11.5 | 0.153 | 0.4999 | 0.0 |
| 89 | 4.69 | 11.4 | 0.183 | 0.4761 | 0.1 |
| 90 | 4.74 | 11.4 | 0.196 | 0.4839 | 0.1 |
| 91 | 4.78 | 11.4 | 0.183 | 0.4691 | 0.1 |
| 92 | 4.83 | 11.4 | 0.178 | 0.4403 | 0.1 |
| 93 | 4.89 | 11.4 | 0.226 | 0.4791 | 0.1 |
| 94 | 4.95 | 11.4 | 0.248 | 0.5298 | 0.1 |
| 95 | 5.01 | 11.4 | 0.250 | 0.5698 | 0.1 |
| 96 | 5.08 | 11.4 | 0.216 | 0.5658 | 0.1 |
| 97 | 5.14 | 11.3 | 0.271 | 0.5889 | 0.1 |
| 98 | 5.23 | 11.3 | 0.275 | 0.6151 | 0.1 |
| 99 | 5.31 | 11.3 | 0.285 | 0.5629 | 0.1 |
| 100 | 5.39 | 11.3 | 0.296 | 0.5536 | 0.1 |
| 101 | 5.46 | 11.3 | 0.236 | 0.5566 | 0.1 |
| 102 | 5.54 | 11.2 | 0.276 | 0.5881 | 0.1 |
| 103 | 5.62 | 11.2 | 0.294 | 0.6677 | 0.1 |
| 104 | 5.71 | 11.2 | 0.297 | 0.6178 | 0.1 |
| 105 | 5.79 | 11.2 | 0.355 | 0.5744 | 0.2 |
| 106 | 5.99 | 11.1 | 0.379 | 0.4866 | 0.2 |
| 107 | 6.12 | 11.1 | 0.216 | 0.5084 | 0.1 |
| 108 | 6.23 | 11.0 | 0.228 | 0.5622 | 0.1 |
| 109 | 6.37 | 11.0 | 0.207 | 0.3645 | 0.1 |
| 110 | 6.50 | 11.0 | 0.197 | 0.3598 | 0.1 |
| 111 | 6.59 | 10.9 | 0.269 | 0.4698 | 0.1 |
| 112 | 6.66 | 10.9 | 0.306 | 0.5361 | 0.2 |
| 113 | 6.75 | 10.9 | 0.244 | 0.4268 | 0.1 |
| 114 | 6.84 | 10.9 | 0.247 | 0.3369 | 0.1 |
| 115 | 7.03 | 10.8 | 0.344 | 0.3023 | 0.3 |
| 116 | 7.32 | 10.7 | 0.171 | 0.2091 | 0.1 |
| 117 | 7.41 | 10.7 | 0.450 | 0.2410 | 0.6 |
| 118 | 8.53 | 10.3 | 0.407 | 0.8421 | 0.1 |
| 119 | 8.86 | 10.2 | 0.397 | 1.2233 | 0.1 |
| 120 | 10.01 | 9.7 | 0.300 | 2.4955 | 0.1 |

The heat capacity comes to 1.39 MJ/(m³ K), and the last column to 0.0941 W/(m K). The mean mode moves at 0.25 km/s and has a width of 0.34 THz, against a mean spacing between branches of 10.17/120 = 0.085 THz. Weighted by the particle conductivity, the median speed is 1.49 km/s, the median lifetime 3.8 ps and the median mean free path 6.2 nm.

#### The conductivity

Conductivities are in W/(m K). x, y and z are the Cartesian axes in which the conventional cell's unit vectors are a = (1.000, 0.004, 0.000), b = (0.020, 1.000, 0.008), c = (0.295, 0.129, 0.947).

| T (K) | xx | yy | zz | yz | xz | xy | Mean as particles | Mean between branches | Mean in total | Width ÷ frequency, capped at 100%, mean by heat capacity |
| --- | --- | --- | --- | --- | --- | --- | --- | --- | --- | --- |
| 50 | 0.834 | 0.884 | 0.782 | 0.050 | −0.091 | 0.097 | 0.747 | 0.086 | 0.834 | 1.3% |
| 100 | 0.483 | 0.490 | 0.465 | 0.039 | −0.039 | 0.041 | 0.302 | 0.178 | 0.480 | 3.0% |
| 150 | 0.412 | 0.411 | 0.402 | 0.035 | −0.027 | 0.032 | 0.193 | 0.215 | 0.408 | 4.6% |
| 200 | 0.379 | 0.375 | 0.373 | 0.031 | −0.022 | 0.027 | 0.142 | 0.233 | 0.376 | 6.2% |
| 300 | 0.345 | 0.340 | 0.342 | 0.026 | −0.016 | 0.021 | 0.094 | 0.248 | 0.342 | 9.3% |
| 400 | 0.327 | 0.320 | 0.325 | 0.022 | −0.013 | 0.017 | 0.070 | 0.254 | 0.324 | 12.4% |
| 500 | 0.315 | 0.308 | 0.312 | 0.019 | −0.011 | 0.014 | 0.056 | 0.255 | 0.311 | 15.5% |
| 600 | 0.305 | 0.298 | 0.302 | 0.017 | −0.009 | 0.011 | 0.047 | 0.255 | 0.302 | 18.6% |
| 750 | 0.294 | 0.286 | 0.290 | 0.015 | −0.008 | 0.008 | 0.038 | 0.252 | 0.290 | 23.2% |
| 900 | 0.284 | 0.277 | 0.280 | 0.013 | −0.006 | 0.006 | 0.031 | 0.249 | 0.280 | 27.9% |

At 300 K the principal values are 0.300, 0.360 and 0.368, and the terms between branches give 73% of the mean. From 300 to 600 K the mean goes as T to the power −0.18, where particles with a classical heat capacity would give −1. The value at 50 K hangs on few modes, and is the least sure.

With the heat capacity C, the mean conductivity gives the diffusivity κ/C, which sets how fast a change of temperature spreads, and the effusivity √(κC), which sets how much heat a surface takes up.

| T (K) | κ (W/(m K)) | C (MJ/(m³ K)) | Diffusivity (mm²/s) | Effusivity (W √s/(m² K)) |
| --- | --- | --- | --- | --- |
| 100 | 0.480 | 1.10 | 0.434 | 730 |
| 300 | 0.342 | 1.39 | 0.246 | 690 |
| 600 | 0.302 | 1.43 | 0.212 | 660 |

#### Which phonons carry it

| Frequency (THz) | Particle conductivity at 300 K (mW/(m K)) |
| --- | --- |
| 0.00 to 0.51 | 26.6 |
| 0.51 to 1.02 | 46.3 |
| 1.02 to 1.53 | 8.5 |
| 1.53 to 2.04 | 3.5 |
| 2.04 to 2.55 | 1.1 |
| 2.55 to 3.06 | 1.5 |
| 3.06 to 3.57 | 1.1 |
| 3.57 to 4.08 | 0.8 |
| 4.08 to 4.59 | 0.6 |
| 4.59 to 5.09 | 0.6 |
| 5.09 to 5.60 | 0.7 |
| 5.60 to 6.11 | 0.6 |
| 6.11 to 6.62 | 0.5 |
| 6.62 to 7.13 | 0.7 |
| 7.13 to 7.64 | 0.8 |
| 7.64 to 8.15 | 0.0 |
| 8.15 to 8.66 | 0.1 |
| 8.66 to 9.17 | 0.1 |
| 9.17 to 9.68 | 0.0 |
| 9.68 to 10.19 | 0.1 |

| Mean free path up to (nm) | Share of the particle conductivity |
| --- | --- |
| 0.060 | 0.6% |
| 0.12 | 3.6% |
| 0.24 | 9.0% |
| 0.48 | 14.7% |
| 0.96 | 21.7% |
| 1.9 | 29.7% |
| 3.9 | 38.3% |
| 7.7 | 53.6% |
| 15 | 82.0% |
| 31 | 95.9% |

Walls a distance L apart add a rate of about v/L to each mode. This is the mean conductivity with them, taking the terms between branches as unchanged, beside that of an isotopically pure crystal.

| T (K) | Large crystal | L = 10 nm | L = 30 nm | L = 100 nm | L = 1,000 nm | No isotopes |
| --- | --- | --- | --- | --- | --- | --- |
| 100 | 0.480 | 0.301 | 0.359 | 0.417 | 0.470 | 0.481 |
| 300 | 0.342 | 0.308 | 0.324 | 0.335 | 0.342 | 0.343 |
| 600 | 0.302 | 0.290 | 0.296 | 0.300 | 0.302 | 0.302 |

#### Convergence

At 300 K, as means over directions in W/(m K):

| Run | Wave vectors | Range of the constants (Å) | As particles | Between branches | Total |
| --- | --- | --- | --- | --- | --- |
| Main | 120 | 6.59 | 0.094 | 0.248 | 0.342 |
| Coarser mesh | 48 | 6.59 | 0.077 | 0.249 | 0.326 |
| Coarser mesh and shorter range | 48 | 5.40 | 0.077 | 0.249 | 0.325 |

The runs' differences give an error bar on the mean at 300 K. Where the finer mesh gives more, what a mesh misses is taken to go as its spacing.

| Source | Arithmetic | Change (W/(m K)) |
| --- | --- | --- |
| Mesh, carried on to an endless one | (0.342 − 0.326)/(∛(120/48) − 1) | 0.045 |
| Range of the constants | 0.325 − 0.326 | −0.001 |

The root of the sum of their squares is 0.045 W/(m K).

A finite mesh misses the longest sound waves, and relaxation times treat collisions that keep the crystal momentum as if they resisted the flow. Both tend to make the value too low, and leaving out four-phonon scattering and defects makes it too high.

### The polymorph's values

| T (K) | Mean over directions (W/(m K)) | Share from coherence between branches | Spread among orderings |
| --- | --- | --- | --- |
| 100 | 0.454 | 38% | 0.015 |
| 200 | 0.362 | 63% | 0.0081 |
| 300 | 0.332 | 73% | 0.0059 |
| 600 | 0.296 | 85% | 0.0034 |
| 900 | 0.276 | 89% | 0.0024 |

At 300 K the mean is 0.33 ± 0.05 W/(m K). That bar is the mean's alone, and covers the mesh and the range of the third-order constants, but those constants weren't tested against DFT for ordering F3-21, ordering F3-1 or ordering F3-125. It doesn't cover the harmonic supercell's size, four-phonon scattering, the shift of frequencies with temperature or defects, which may matter more.

At 300 K ordering F3-21 conducts 0.335, 0.315 and 0.339 W/(m K) along its conventional axes a, b and c. Half of its particle part comes from mean free paths under 6.5 nm, and grains of 30 nm would bring the average over the orderings down to 0.316 W/(m K).

The error bar is the weighted mean of the orderings' own, which are 0.048 for ordering F3-21, 0.042 for ordering F3-1 and 0.045 for ordering F3-125. In ordering F3-21 the modes' widths at 300 K average 9% of their frequencies, counting none as over 100%, and modes wider than their frequency hold 0.0% of the heat capacity. The theory takes the widths to be small, so the value is far rougher than its bar. In ordering F3-1 the modes' widths at 300 K average 9% of their frequencies, counting none as over 100%, and modes wider than their frequency hold 0.0% of the heat capacity. The theory takes the widths to be small, so the value is far rougher than its bar. In ordering F3-125 the modes' widths at 300 K average 9% of their frequencies, counting none as over 100%, and modes wider than their frequency hold 0.0% of the heat capacity. The theory takes the widths to be small, so the value is far rougher than its bar. In ordering F3-21 52% of the rms force at 300 K isn't harmonic, so its values at that temperature and above are rough. For Cu in ordering F3-21 56% of the rms force isn't harmonic at 100 K, so that element's motion is rough from there. In ordering F3-1 43% of the rms force at 300 K isn't harmonic, so its values at that temperature and above are rough. In ordering F3-125 62% of the rms force at 300 K isn't harmonic, so its values at that temperature and above are rough. For Cu in ordering F3-125 56% of the rms force isn't harmonic at 100 K, so that element's motion is rough from there. No separate long-range electric term is added to the phonons, so the splitting of longitudinal from transverse optical modes is missing at Γ and rough near it. The values are for a perfect crystal, and assume that the phase survives at each temperature.



Further known sources of error: the Lorentzian lines, which overstate the terms between branches.

## Inelastic neutron scattering of polymorph F3

The phonons here are calculated in the learned interatomic potential that was used for the structure search.

A neutron that creates a phonon loses that phonon's energy, so the scattering at each momentum transfer Q maps the spectrum. For one mode of angular frequency ω and eigenvector e, the strength is |Σ b·exp(−Q·U·Q/2)·(Q·e)/√m|²·(n + 1)·ħ/(2ω). Σ runs over the primitive cell's N atoms, b is the natural element's coherent scattering length in pymatgen's table, U the atom's mean square displacement, m its mass and n the mode's occupation. The dynamical matrix is taken at Q with the atoms' positions in its phases, so e already holds the phase factor through which the atoms interfere. S(Q, E) is the sum of the strengths in an energy bin, averaged over the directions of Q, and divided by N and by the bin's width. Modes under 0.1 THz are left out.

Polymorph F3 is an ensemble of orderings. This covers ordering F3-21 (P1, 40 atoms), ordering F3-1 (P1, 40 atoms) and ordering F3-125 (P1, 40 atoms), which stand for 39%, 36% and 25% of its weight at 300 K, each for itself and for any uncalculated orderings that are assigned to it.

### Ordering F3-21

The phonons are the learned potential's, from a supercell of 1360 atoms. In each of 40 shells of Q, 0.25 1/Å thick, 100 vectors were drawn at random. The table gives S(Q, E) in thousandths of fm² per meV and atom, averaged over ranges of Q in 1/Å. Empty rows are skipped. Below the optical modes the scattering comes from few of the vectors, and is the least sure. Warming fills the low modes, but its thermal factor also weakens every one-phonon line, so the warm spectrum can lie under the cold one at high energies.

| Energy (meV) | 20 K, Q 0 to 2 | 20 K, Q 2 to 4 | 20 K, Q 4 to 6 | 20 K, Q 6 to 8 | 20 K, Q 8 to 10 | 300 K, Q 2 to 10 |
| --- | --- | --- | --- | --- | --- | --- |
| 0.0 to 1.1 | 7.3 | 22.7 | 61.3 | 133.4 | 200.0 | 411.0 |
| 1.1 to 2.2 | 2.6 | 38.8 | 133.9 | 235.0 | 340.9 | 561.2 |
| 2.2 to 3.3 | 9.2 | 106.5 | 253.8 | 423.1 | 669.9 | 815.5 |
| 3.3 to 4.4 | 11.8 | 129.9 | 314.1 | 544.6 | 761.0 | 820.4 |
| 4.4 to 5.5 | 14.3 | 149.3 | 361.6 | 618.5 | 917.4 | 816.9 |
| 5.5 to 6.6 | 11.3 | 114.1 | 285.4 | 498.4 | 701.2 | 557.8 |
| 6.6 to 7.7 | 12.6 | 119.6 | 311.0 | 528.3 | 744.8 | 524.2 |
| 7.7 to 8.8 | 14.1 | 114.0 | 289.9 | 482.1 | 684.0 | 421.9 |
| 8.8 to 10.0 | 10.9 | 81.0 | 202.2 | 347.5 | 476.3 | 278.4 |
| 10.0 to 11.1 | 16.2 | 116.9 | 292.2 | 489.2 | 693.7 | 377.1 |
| 11.1 to 12.2 | 19.2 | 135.2 | 350.7 | 591.4 | 858.1 | 421.2 |
| 12.2 to 13.3 | 18.3 | 130.9 | 330.8 | 549.9 | 768.7 | 366.6 |
| 13.3 to 14.4 | 17.9 | 127.0 | 333.8 | 574.8 | 807.5 | 361.7 |
| 14.4 to 15.5 | 14.7 | 107.2 | 282.1 | 483.6 | 672.4 | 284.5 |
| 15.5 to 16.6 | 13.0 | 91.8 | 238.7 | 415.0 | 582.5 | 236.0 |
| 16.6 to 17.7 | 13.3 | 95.1 | 220.2 | 396.8 | 557.5 | 218.4 |
| 17.7 to 18.8 | 15.3 | 98.0 | 238.3 | 404.1 | 575.7 | 224.1 |
| 18.8 to 19.9 | 13.0 | 74.9 | 184.2 | 323.2 | 461.8 | 172.0 |
| 19.9 to 21.0 | 11.0 | 64.9 | 160.4 | 271.6 | 397.0 | 137.3 |
| 21.0 to 22.1 | 7.4 | 40.9 | 98.5 | 165.9 | 239.3 | 80.7 |
| 22.1 to 23.2 | 6.4 | 36.9 | 87.8 | 160.5 | 214.5 | 72.5 |
| 23.2 to 24.3 | 5.5 | 30.3 | 74.9 | 136.6 | 184.6 | 59.7 |
| 24.3 to 25.4 | 3.4 | 18.4 | 45.6 | 84.7 | 114.2 | 36.3 |
| 25.4 to 26.5 | 4.4 | 21.9 | 59.3 | 104.4 | 146.4 | 45.1 |
| 26.5 to 27.7 | 3.4 | 15.6 | 41.2 | 78.5 | 103.8 | 33.0 |
| 27.7 to 28.8 | 4.1 | 19.7 | 50.9 | 94.2 | 125.9 | 39.5 |
| 28.8 to 29.9 | 2.0 | 10.2 | 25.5 | 47.0 | 63.6 | 19.3 |
| 29.9 to 31.0 | 1.6 | 5.5 | 15.6 | 27.0 | 40.5 | 11.7 |
| 31.0 to 32.1 | 0.1 | 0.7 | 1.3 | 2.3 | 4.6 | 1.1 |
| 36.5 to 37.6 | 0.3 | 3.1 | 6.4 | 9.4 | 13.7 | 4.0 |
| 37.6 to 38.7 | 0.2 | 2.3 | 5.6 | 8.6 | 11.4 | 3.5 |
| 38.7 to 39.8 | 0.0 | 0.2 | 0.6 | 0.7 | 1.0 | 0.3 |
| 40.9 to 42.0 | 0.1 | 1.6 | 3.0 | 5.1 | 7.3 | 2.2 |
| 42.0 to 43.1 | 0.1 | 0.8 | 1.6 | 2.7 | 3.6 | 1.1 |

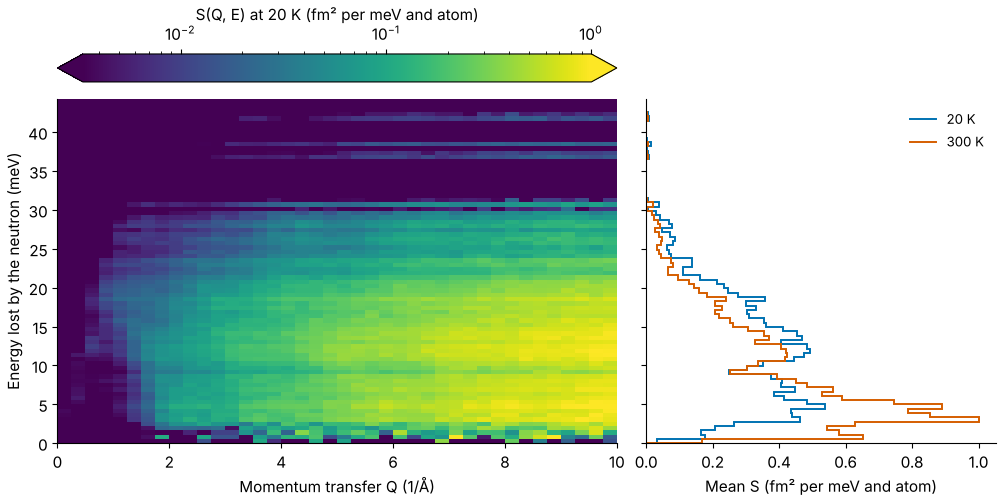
The coherent one-phonon scattering by a powder of ordering F3-21 at 20 K (left, on a logarithmic scale), and its mean over Q from 2 to 10 1/Å at two temperatures (right). The speckle comes from sampling 100 vectors in each shell of Q.

These are the peaks of the mean spectrum at 20 K. A peak is a bin, 0.55 meV wide, that stands over three combined standard errors above the dip between it and any higher one. The search starts after the first bin that lies wholly above 0.1 THz, and at most the ten highest are listed.

| Energy (meV) | THz | S (fm² per meV and atom) | Standard error of S over ten batches of directions |
| --- | --- | --- | --- |
| 4.7 | 1.14 | 0.5394 | ±0.0079 |
| 6.9 | 1.67 | 0.4466 | ±0.0037 |
| 11.9 | 2.88 | 0.4916 | ±0.0043 |
| 13.6 | 3.28 | 0.4676 | ±0.0089 |
| 17.4 | 4.21 | 0.3312 | ±0.0041 |
| 18.5 | 4.48 | 0.3574 | ±0.0043 |
| 23.0 | 5.55 | 0.1385 | ±0.0022 |
| 26.3 | 6.35 | 0.0857 | ±0.0020 |
| 27.9 | 6.75 | 0.0776 | ±0.0017 |
| 30.7 | 7.42 | 0.0399 | ±0.0010 |

### Ordering F3-1

The phonons are the learned potential's, from a supercell of 1360 atoms. In each of 40 shells of Q, 0.25 1/Å thick, 100 vectors were drawn at random. The table gives S(Q, E) in thousandths of fm² per meV and atom, averaged over ranges of Q in 1/Å. Empty rows are skipped. Below the optical modes the scattering comes from few of the vectors, and is the least sure. Warming fills the low modes, but its thermal factor also weakens every one-phonon line, so the warm spectrum can lie under the cold one at high energies.

| Energy (meV) | 20 K, Q 0 to 2 | 20 K, Q 2 to 4 | 20 K, Q 4 to 6 | 20 K, Q 6 to 8 | 20 K, Q 8 to 10 | 300 K, Q 2 to 10 |
| --- | --- | --- | --- | --- | --- | --- |
| 0.0 to 1.1 | 5.5 | 33.2 | 85.5 | 156.4 | 224.2 | 464.0 |
| 1.1 to 2.3 | 1.7 | 40.1 | 161.3 | 221.6 | 350.2 | 564.5 |
| 2.3 to 3.4 | 10.4 | 105.4 | 266.7 | 432.2 | 679.1 | 811.8 |
| 3.4 to 4.5 | 12.9 | 148.0 | 340.5 | 610.0 | 869.7 | 878.8 |
| 4.5 to 5.7 | 14.2 | 148.8 | 348.9 | 621.6 | 890.1 | 763.9 |
| 5.7 to 6.8 | 13.4 | 128.5 | 332.9 | 557.9 | 813.5 | 600.2 |
| 6.8 to 7.9 | 13.0 | 124.5 | 312.5 | 528.4 | 751.2 | 489.1 |
| 7.9 to 9.1 | 13.2 | 95.3 | 251.6 | 425.8 | 580.8 | 343.6 |
| 9.1 to 10.2 | 10.7 | 83.2 | 205.7 | 360.2 | 489.7 | 279.2 |
| 10.2 to 11.3 | 19.0 | 133.2 | 340.6 | 578.8 | 815.8 | 416.0 |
| 11.3 to 12.5 | 19.8 | 138.9 | 356.7 | 590.4 | 839.0 | 399.8 |
| 12.5 to 13.6 | 18.2 | 124.6 | 326.3 | 539.0 | 746.0 | 338.7 |
| 13.6 to 14.7 | 17.7 | 125.3 | 324.8 | 552.8 | 773.1 | 333.7 |
| 14.7 to 15.9 | 14.2 | 101.3 | 268.4 | 453.7 | 643.2 | 259.1 |
| 15.9 to 17.0 | 11.5 | 81.4 | 202.8 | 376.1 | 522.2 | 201.3 |
| 17.0 to 18.1 | 13.3 | 94.7 | 218.5 | 380.7 | 541.8 | 208.6 |
| 18.1 to 19.3 | 14.1 | 85.8 | 215.1 | 358.2 | 503.6 | 188.7 |
| 19.3 to 20.4 | 12.1 | 73.2 | 176.3 | 293.1 | 440.9 | 154.4 |
| 20.4 to 21.5 | 7.2 | 42.2 | 103.7 | 184.1 | 255.7 | 87.5 |
| 21.5 to 22.7 | 5.8 | 33.1 | 74.4 | 136.8 | 193.6 | 62.8 |
| 22.7 to 23.8 | 7.6 | 43.0 | 106.6 | 179.4 | 261.2 | 81.8 |
| 23.8 to 24.9 | 3.7 | 21.7 | 50.6 | 99.6 | 123.8 | 40.9 |
| 24.9 to 26.1 | 5.3 | 25.5 | 64.4 | 122.6 | 161.6 | 49.2 |
| 26.1 to 27.2 | 3.9 | 19.3 | 50.2 | 87.2 | 127.0 | 37.4 |
| 27.2 to 28.3 | 4.1 | 19.3 | 48.6 | 92.7 | 122.5 | 37.8 |
| 28.3 to 29.5 | 2.2 | 9.6 | 25.5 | 47.5 | 62.8 | 19.3 |
| 29.5 to 30.6 | 1.6 | 8.7 | 24.5 | 43.8 | 57.1 | 16.9 |
| 30.6 to 31.7 | 1.4 | 5.0 | 14.0 | 25.1 | 35.5 | 10.5 |
| 37.4 to 38.5 | 0.0 | 0.0 | 0.0 | 0.0 | 0.0 | 0.0 |
| 38.5 to 39.7 | 0.2 | 3.0 | 6.1 | 9.1 | 12.9 | 3.8 |
| 39.7 to 40.8 | 0.0 | 0.1 | 0.2 | 0.2 | 0.3 | 0.1 |
| 40.8 to 41.9 | 0.2 | 2.2 | 5.1 | 8.4 | 10.3 | 3.1 |
| 41.9 to 43.1 | 0.1 | 0.8 | 1.5 | 2.7 | 3.7 | 1.1 |
| 43.1 to 44.2 | 0.1 | 1.4 | 2.9 | 4.8 | 7.3 | 2.0 |

These are the peaks of the mean spectrum at 20 K. A peak is a bin, 0.57 meV wide, that stands over three combined standard errors above the dip between it and any higher one. The search starts after the first bin that lies wholly above 0.1 THz, and at most the ten highest are listed.

| Energy (meV) | THz | S (fm² per meV and atom) | Standard error of S over ten batches of directions |
| --- | --- | --- | --- |
| 4.8 | 1.16 | 0.5506 | ±0.0056 |
| 11.6 | 2.81 | 0.5265 | ±0.0039 |
| 13.9 | 3.36 | 0.4491 | ±0.0043 |
| 18.4 | 4.45 | 0.3345 | ±0.0050 |
| 19.6 | 4.73 | 0.2817 | ±0.0030 |
| 23.0 | 5.55 | 0.1726 | ±0.0029 |
| 25.2 | 6.10 | 0.1199 | ±0.0018 |
| 26.9 | 6.51 | 0.0843 | ±0.0021 |
| 29.8 | 7.20 | 0.0421 | ±0.0008 |
| 30.9 | 7.47 | 0.0362 | ±0.0014 |

### Ordering F3-125

The phonons are the learned potential's, from a supercell of 1360 atoms. In each of 40 shells of Q, 0.25 1/Å thick, 100 vectors were drawn at random. The table gives S(Q, E) in thousandths of fm² per meV and atom, averaged over ranges of Q in 1/Å. Empty rows are skipped. Below the optical modes the scattering comes from few of the vectors, and is the least sure. Warming fills the low modes, but its thermal factor also weakens every one-phonon line, so the warm spectrum can lie under the cold one at high energies.

| Energy (meV) | 20 K, Q 0 to 2 | 20 K, Q 2 to 4 | 20 K, Q 4 to 6 | 20 K, Q 6 to 8 | 20 K, Q 8 to 10 | 300 K, Q 2 to 10 |
| --- | --- | --- | --- | --- | --- | --- |
| 0.0 to 1.1 | 0.4 | 43.3 | 73.5 | 183.7 | 242.6 | 552.4 |
| 1.1 to 2.2 | 6.6 | 27.3 | 138.9 | 207.9 | 301.3 | 528.5 |
| 2.2 to 3.3 | 6.9 | 76.9 | 186.0 | 331.9 | 519.8 | 663.2 |
| 3.3 to 4.4 | 12.4 | 137.4 | 317.6 | 544.8 | 840.9 | 897.9 |
| 4.4 to 5.5 | 15.9 | 159.0 | 385.4 | 684.4 | 958.8 | 888.2 |
| 5.5 to 6.6 | 13.0 | 126.8 | 313.8 | 532.6 | 763.1 | 623.9 |
| 6.6 to 7.7 | 14.7 | 124.8 | 325.9 | 547.1 | 768.6 | 549.7 |
| 7.7 to 8.8 | 13.2 | 105.5 | 258.0 | 457.0 | 612.2 | 388.8 |
| 8.8 to 9.8 | 12.1 | 87.7 | 222.8 | 363.8 | 521.9 | 293.1 |
| 9.8 to 10.9 | 12.5 | 97.7 | 257.4 | 430.5 | 583.0 | 329.8 |
| 10.9 to 12.0 | 17.8 | 134.9 | 344.6 | 569.7 | 797.4 | 418.7 |
| 12.0 to 13.1 | 18.7 | 136.5 | 371.5 | 602.9 | 848.2 | 412.9 |
| 13.1 to 14.2 | 17.8 | 124.1 | 325.3 | 567.2 | 809.1 | 364.7 |
| 14.2 to 15.3 | 13.7 | 101.8 | 268.4 | 464.2 | 660.1 | 283.1 |
| 15.3 to 16.4 | 13.0 | 94.5 | 238.2 | 416.5 | 587.1 | 241.1 |
| 16.4 to 17.5 | 12.2 | 83.7 | 195.6 | 349.9 | 495.3 | 196.6 |
| 17.5 to 18.6 | 18.5 | 119.2 | 273.8 | 488.4 | 692.6 | 269.6 |
| 18.6 to 19.7 | 14.9 | 91.9 | 224.8 | 383.3 | 566.6 | 211.1 |
| 19.7 to 20.8 | 10.7 | 63.9 | 155.0 | 257.5 | 378.4 | 136.5 |
| 20.8 to 21.9 | 7.8 | 42.4 | 107.7 | 191.9 | 266.7 | 92.9 |
| 21.9 to 23.0 | 7.1 | 39.2 | 95.3 | 168.6 | 236.8 | 78.5 |
| 23.0 to 24.1 | 5.6 | 34.5 | 82.8 | 149.7 | 205.8 | 67.8 |
| 24.1 to 25.2 | 2.1 | 11.8 | 31.5 | 57.8 | 69.8 | 24.5 |
| 25.2 to 26.3 | 3.9 | 17.5 | 46.5 | 84.6 | 112.4 | 36.5 |
| 26.3 to 27.3 | 4.7 | 21.8 | 54.7 | 103.9 | 141.1 | 43.7 |
| 27.3 to 28.4 | 4.4 | 21.5 | 58.1 | 104.4 | 144.7 | 43.5 |
| 28.4 to 29.5 | 1.4 | 7.8 | 18.3 | 36.1 | 47.8 | 14.7 |
| 29.5 to 30.6 | 2.3 | 8.2 | 23.1 | 42.2 | 55.7 | 17.8 |
| 30.6 to 31.7 | 0.6 | 2.5 | 6.6 | 11.1 | 19.6 | 5.2 |
| 33.9 to 35.0 | 0.0 | 0.5 | 1.0 | 1.4 | 2.0 | 0.6 |
| 35.0 to 36.1 | 0.3 | 2.8 | 5.9 | 8.8 | 13.1 | 3.8 |
| 36.1 to 37.2 | 0.3 | 2.8 | 6.8 | 9.9 | 13.8 | 4.2 |
| 37.2 to 38.3 | 0.0 | 0.0 | 0.1 | 0.0 | 0.0 | 0.0 |
| 40.5 to 41.6 | 0.2 | 2.0 | 3.9 | 6.4 | 8.7 | 2.7 |
| 41.6 to 42.7 | 0.0 | 0.4 | 0.7 | 1.6 | 2.1 | 0.6 |

These are the peaks of the mean spectrum at 20 K. A peak is a bin, 0.55 meV wide, that stands over three combined standard errors above the dip between it and any higher one. The search starts after the first bin that lies wholly above 0.1 THz, and at most the ten highest are listed.

| Energy (meV) | THz | S (fm² per meV and atom) | Standard error of S over ten batches of directions |
| --- | --- | --- | --- |
| 4.6 | 1.12 | 0.5719 | ±0.0101 |
| 6.3 | 1.52 | 0.4650 | ±0.0046 |
| 12.3 | 2.98 | 0.4971 | ±0.0056 |
| 15.0 | 3.64 | 0.3857 | ±0.0036 |
| 18.3 | 4.43 | 0.4001 | ±0.0055 |
| 22.7 | 5.49 | 0.1449 | ±0.0018 |
| 25.4 | 6.15 | 0.0784 | ±0.0016 |
| 27.1 | 6.55 | 0.1025 | ±0.0016 |
| 29.3 | 7.08 | 0.0328 | ±0.0005 |
| 30.4 | 7.34 | 0.0614 | ±0.0018 |

### Limits

As a test, six supercells were drawn from the harmonic phonons' own distribution of displacements, with zero-point motion. This is the rms force that the harmonic constants miss in them, as a share of the whole, at the first of 100, 300 and 600 K where it passes 40%. The test's supercell is smaller than the phonons', and has harmonic constants of its own. A large share need not shift an element's mean frequency much.

| T (K) | All atoms of ordering F3-21 | Cs | Na | Cu | Cl | Ag | Ga | Li |
| --- | --- | --- | --- | --- | --- | --- | --- | --- |
| 100 | 29% | 23% | 29% | 56% | 28% | 34% | 31% | 24% |
| 300 | 52% | 36% | 49% | 50% | 51% | 48% | 80% | 46% |

| T (K) | All atoms of ordering F3-1 | Li | Na | Cl | Cu | Ga | Ag | Cs |
| --- | --- | --- | --- | --- | --- | --- | --- | --- |
| 300 | 43% | 35% | 49% | 43% | 53% | 47% | 44% | 37% |

| T (K) | All atoms of ordering F3-125 | Cs | Na | Cl | Cu | Ga | Li | Ag |
| --- | --- | --- | --- | --- | --- | --- | --- | --- |
| 100 | 32% | 24% | 31% | 31% | 56% | 33% | 30% | 33% |
| 300 | 62% | 36% | 68% | 60% | 85% | 67% | 46% | 58% |

The bars cover the sampling alone. Incoherent scattering, absorption, scattering by several phonons and the modes' widths are left out, as is which Q and E an instrument can reach. In ordering F3-21 52% of the rms force at 300 K isn't harmonic, so its values at that temperature and above are rough. For Cu in ordering F3-21 56% of the rms force isn't harmonic at 100 K, so that element's motion is rough from there. In ordering F3-1 43% of the rms force at 300 K isn't harmonic, so its values at that temperature and above are rough. In ordering F3-125 62% of the rms force at 300 K isn't harmonic, so its values at that temperature and above are rough. For Cu in ordering F3-125 56% of the rms force isn't harmonic at 100 K, so that element's motion is rough from there. No separate long-range electric term is added to the phonons, so the splitting of longitudinal from transverse optical modes is missing at Γ and rough near it.

## Powder patterns and thermal motion of polymorph F3

DFT here is VASP in r²SCAN+rVV10.

The phonons here are calculated in the learned interatomic potential that was used for the structure search.

A powder pattern is how a laboratory would recognise the phase. The lines' places follow from the cell by Bragg's law, λ = 2d sin θ, and their strengths from the structure factor F = Σ f·exp(−2π² g·U·g)·exp(2πi g·r), summed over the atoms. Here g is the reciprocal vector of length 1/d, r an atom's place, U its tensor of mean square displacements, and f its scattering strength. For X-rays f starts at the atomic number and falls with sin θ/λ, and for neutrons it's a fixed length, which doesn't grow with the atomic number. Both come from standard tables for neutral, natural atoms. The wavelength is set to λ = 1.5406 Å (copper Kα₁) throughout.

Polymorph F3 is an ensemble of orderings. Patterns were simulated for ordering F3-21 (P1, 40 atoms), ordering F3-1 (P1, 40 atoms) and ordering F3-125 (P1, 40 atoms), which stand for 39%, 36% and 25% of its weight at 300 K, each for itself and for any uncalculated orderings that are assigned to it. The drawn pattern is their sum with those weights. Each is a periodic ordering, so disorder within a crystal isn't included.

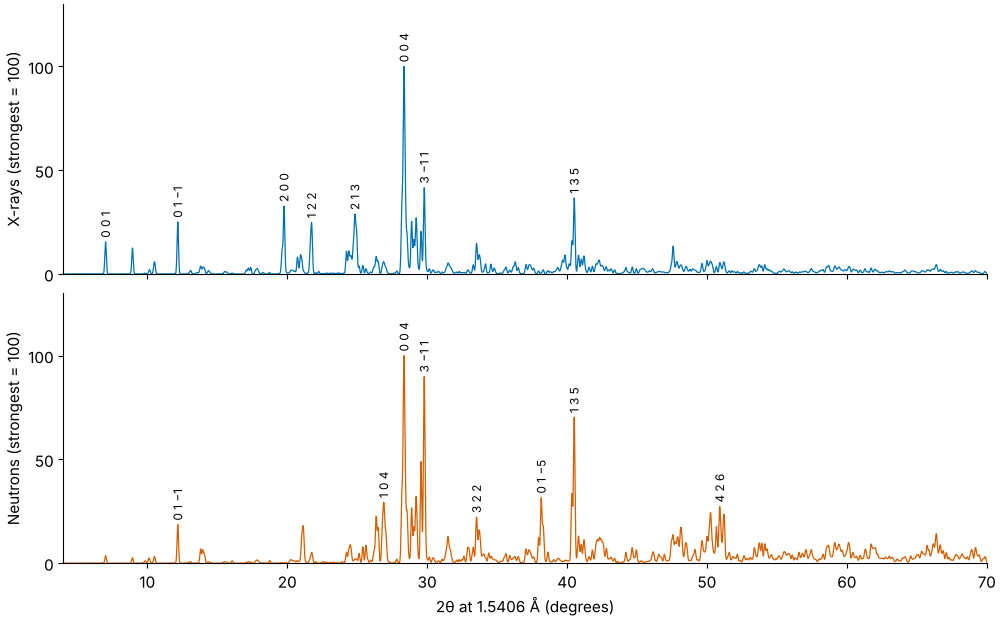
The calculated powder pattern of ordering F3-21, ordering F3-1 and ordering F3-125, added by their weights as separate crystallites, for X-rays (top) and neutrons (bottom). Lines are given a full width of 0.12°, and some strong peaks are labelled, in the conventional cell of ordering F3-21, by the reflection that adds the most at their top.

### Ordering F3-21

DFT's static cell, in P1, has a = 9.315, b = 9.890 and c = 13.234 Å, with α = 81.8°, β = 72.3° and γ = 89.2°. The thermal strain comes from the learned potential's phonons in twelve strained cells. To first order it is the elastic compliance times Σ E·γ/V, where E is a mode's energy with its zero-point part, γ its Grüneisen tensor and V the volume. At 300 K that gives 1.58%, 0.94% and 1.19% along a, b and c. The cell then has a = 9.463, b = 9.984 and c = 13.392 Å, with α = 81.9°, β = 71.7° and γ = 89.5°, which is 3.4% larger in volume. The fractional coordinates are left as DFT's.

#### Thermal motion

An atom of mass m has U = Σ E·e·e*/(m·ω²), averaged over the mesh's wave vectors and summed over the branches, where E is a mode's energy with its zero-point part and e the atom's part of its eigenvector. These come from the learned potential's harmonic phonons, on a mesh of 8×8×6. A finite mesh misses a little of the longest waves' motion. At 300 K the distinct sites have the following, in Å², with B = 8π²U for the mean.

| Element and Wyckoff letter | x | y | z | Least U | Middle | Greatest | Mean U | B |
| --- | --- | --- | --- | --- | --- | --- | --- | --- |
| Cs a | 0.2753 | 0.2105 | 0.5844 | 0.0212 | 0.0230 | 0.0349 | 0.0264 | 2.08 |
| Cs a | 0.7868 | 0.2639 | 0.8453 | 0.0227 | 0.0253 | 0.0340 | 0.0273 | 2.16 |
| Na a | 0.0051 | 0.8591 | 0.8459 | 0.0250 | 0.0261 | 0.0388 | 0.0300 | 2.37 |
| Na a | 0.3739 | 0.2623 | 0.1174 | 0.0209 | 0.0251 | 0.0422 | 0.0294 | 2.32 |
| Cu a | 0.6816 | 0.3992 | 0.5697 | 0.0302 | 0.0315 | 0.0462 | 0.0360 | 2.84 |
| Cl a | 0.5335 | 0.2340 | 0.7110 | 0.0189 | 0.0237 | 0.0348 | 0.0258 | 2.04 |
| Cl a | 0.9281 | 0.3335 | 0.5677 | 0.0208 | 0.0274 | 0.0430 | 0.0304 | 2.40 |
| Cl a | 0.0949 | 0.9047 | 0.6254 | 0.0233 | 0.0258 | 0.0386 | 0.0292 | 2.31 |
| Cl a | 0.3253 | 0.0152 | 0.0767 | 0.0202 | 0.0237 | 0.0307 | 0.0249 | 1.97 |
| Cl a | 0.6088 | 0.6074 | 0.6260 | 0.0221 | 0.0276 | 0.0466 | 0.0321 | 2.53 |
| Cs a | 0.2593 | 0.4467 | 0.8237 | 0.0208 | 0.0253 | 0.0336 | 0.0266 | 2.10 |
| Cs a | 0.7662 | 0.5008 | 0.1001 | 0.0213 | 0.0256 | 0.0345 | 0.0271 | 2.14 |
| Na a | 0.0073 | 0.0871 | 0.0920 | 0.0237 | 0.0258 | 0.0454 | 0.0316 | 2.50 |
| Ag a | 0.3376 | 0.5046 | 0.3456 | 0.0251 | 0.0427 | 0.0608 | 0.0429 | 3.38 |
| Na a | 0.6368 | 0.6728 | 0.8143 | 0.0214 | 0.0278 | 0.0423 | 0.0305 | 2.41 |
| Cl a | 0.5084 | 0.4667 | 0.9673 | 0.0193 | 0.0217 | 0.0338 | 0.0249 | 1.97 |
| Cl a | 0.9211 | 0.5921 | 0.8229 | 0.0228 | 0.0275 | 0.0436 | 0.0313 | 2.47 |
| Cl a | 0.1101 | 0.1186 | 0.8668 | 0.0226 | 0.0246 | 0.0264 | 0.0245 | 1.93 |
| Cl a | 0.2886 | 0.2633 | 0.3259 | 0.0211 | 0.0275 | 0.0366 | 0.0284 | 2.24 |
| Cl a | 0.6852 | 0.9211 | 0.8640 | 0.0220 | 0.0247 | 0.0306 | 0.0258 | 2.03 |
| Cs a | 0.2313 | 0.6780 | 0.0807 | 0.0225 | 0.0239 | 0.0261 | 0.0242 | 1.91 |
| Cs a | 0.7288 | 0.7272 | 0.3545 | 0.0236 | 0.0253 | 0.0392 | 0.0293 | 2.32 |
| Na a | 0.9936 | 0.3268 | 0.3357 | 0.0265 | 0.0300 | 0.0330 | 0.0298 | 2.36 |
| Na a | 0.3586 | 0.7796 | 0.6119 | 0.0224 | 0.0253 | 0.0323 | 0.0267 | 2.11 |
| Na a | 0.6196 | 0.9245 | 0.0752 | 0.0222 | 0.0259 | 0.0291 | 0.0257 | 2.03 |
| Cl a | 0.4878 | 0.7022 | 0.2149 | 0.0201 | 0.0231 | 0.0342 | 0.0258 | 2.04 |
| Cl a | 0.9014 | 0.8311 | 0.0739 | 0.0220 | 0.0240 | 0.0274 | 0.0245 | 1.93 |
| Cl a | 0.0918 | 0.3505 | 0.1069 | 0.0216 | 0.0251 | 0.0295 | 0.0254 | 2.01 |
| Cl a | 0.2723 | 0.5629 | 0.5419 | 0.0220 | 0.0379 | 0.0464 | 0.0354 | 2.80 |
| Cl a | 0.6708 | 0.1608 | 0.1391 | 0.0207 | 0.0276 | 0.0414 | 0.0299 | 2.36 |
| Cs a | 0.2275 | 0.9106 | 0.3527 | 0.0220 | 0.0247 | 0.0315 | 0.0261 | 2.06 |
| Cs a | 0.7678 | 0.0028 | 0.5895 | 0.0214 | 0.0269 | 0.0424 | 0.0302 | 2.39 |
| Ga a | 0.9815 | 0.6055 | 0.5716 | 0.0277 | 0.0347 | 0.0555 | 0.0393 | 3.10 |
| Na a | 0.3932 | 0.0276 | 0.8646 | 0.0217 | 0.0251 | 0.0317 | 0.0262 | 2.07 |
| Li a | 0.6679 | 0.1467 | 0.3240 | 0.0241 | 0.0283 | 0.0338 | 0.0287 | 2.27 |
| Cl a | 0.5096 | 0.9781 | 0.4560 | 0.0186 | 0.0226 | 0.0316 | 0.0243 | 1.92 |
| Cl a | 0.9114 | 0.0595 | 0.3168 | 0.0216 | 0.0246 | 0.0295 | 0.0252 | 1.99 |
| Cl a | 0.0594 | 0.5979 | 0.3424 | 0.0253 | 0.0293 | 0.0390 | 0.0312 | 2.46 |
| Cl a | 0.3347 | 0.7893 | 0.8146 | 0.0196 | 0.0260 | 0.0436 | 0.0297 | 2.35 |
| Cl a | 0.6708 | 0.3621 | 0.3994 | 0.0206 | 0.0349 | 0.0362 | 0.0306 | 2.42 |

| T (K) | Mean U of Cs | Mean U of Na | Mean U of Cu | Mean U of Cl | Mean U of Ag | Mean U of Ga | Mean U of Li |
| --- | --- | --- | --- | --- | --- | --- | --- |
| 0 | 0.0025 | 0.0059 | 0.0042 | 0.0046 | 0.0035 | 0.0041 | 0.0095 |
| 100 | 0.0093 | 0.0110 | 0.0125 | 0.0103 | 0.0146 | 0.0136 | 0.0135 |
| 200 | 0.0182 | 0.0196 | 0.0242 | 0.0190 | 0.0287 | 0.0264 | 0.0206 |
| 300 | 0.0271 | 0.0287 | 0.0360 | 0.0280 | 0.0429 | 0.0393 | 0.0287 |
| 400 | 0.0361 | 0.0380 | 0.0478 | 0.0371 | 0.0571 | 0.0523 | 0.0372 |
| 600 | 0.0541 | 0.0566 | 0.0716 | 0.0554 | 0.0855 | 0.0783 | 0.0546 |
| 900 | 0.0812 | 0.0847 | 0.1074 | 0.0829 | 0.1282 | 0.1174 | 0.0812 |

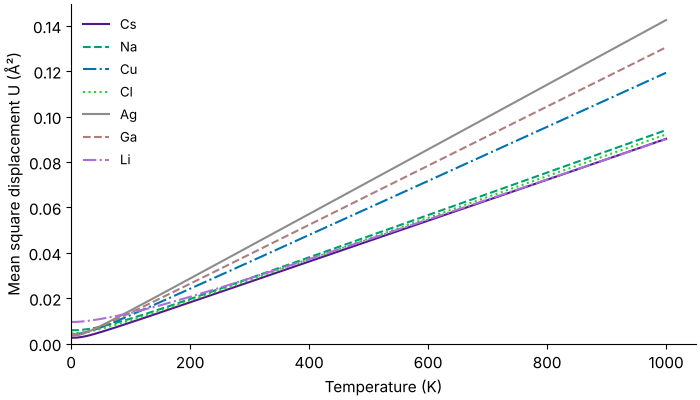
The harmonic mean square displacement along one direction in ordering F3-21, averaged over directions and over each element's atoms. What remains at 0 K is zero-point motion.

#### The strongest X-ray line, worked through

For 0 0 4, d = 3.1443 Å, so 2θ = 28.36° and sin θ/λ = 0.1590 per Å. Each element's sum is over its atoms in the calculated cell of 40, and holds their phases and thermal factors.

| Element | f (electrons) | Sum, real part | Imaginary part |
| --- | --- | --- | --- |
| Cs | 46.68 | −4.853 | 5.467 |
| Na | 8.90 | −4.970 | 4.704 |
| Cu | 25.03 | −0.168 | 0.922 |
| Cl | 13.30 | −5.655 | 4.821 |
| Ag | 40.62 | −0.683 | 0.623 |
| Ga | 26.42 | −0.207 | 0.895 |
| Li | 1.87 | −0.270 | 0.910 |

Adding f times each sum gives |F| = 580.1 electrons. The line's strength is |F|² times the number of equivalent reflections, 2, times the Lorentz and polarisation factor (1 + cos²2θ)/(sin²θ·cos θ) = 30.5. Neutrons have the same form without the factor 1 + cos²2θ.

#### Lines

From 2θ = 3.1° to 70°, 340 distinct reflections reach 1% of the strongest for X-rays or for neutrons. These are the 150 strongest. Reflections that overlap are listed apart.

| h k l | d (Å) | 2θ (°) | Equivalents | X-ray F (electrons) | X-ray strength (strongest = 100) | Neutron F (fm) | Neutron strength (strongest = 100) |
| --- | --- | --- | --- | --- | --- | --- | --- |
| 0 0 1 | 12.5774 | 7.02 | 2 | 65.6 | 22.2 | 9.3 | 2.9 |
| 0 1 0 | 9.8759 | 8.95 | 2 | 87.5 | 24.3 | 10.0 | 2.0 |
| 0 1 1 | 8.3861 | 10.54 | 2 | 65.2 | 9.7 | 14.2 | 3.0 |
| 0 1 −1 | 7.2683 | 12.17 | 2 | 146.5 | 36.6 | 35.4 | 13.9 |
| 1 −1 1 | 6.3397 | 13.96 | 2 | 90.7 | 10.6 | 37.2 | 11.7 |
| 1 0 2 | 6.1430 | 14.41 | 2 | 57.9 | 4.1 | 10.4 | 0.9 |
| 1 1 −1 | 5.1439 | 17.23 | 2 | 110.8 | 10.3 | 15.4 | 1.3 |
| 1 −1 2 | 4.9627 | 17.86 | 2 | 91.1 | 6.5 | 17.8 | 1.7 |
| 2 0 0 | 4.4887 | 19.76 | 2 | 312.4 | 61.8 | 5.3 | 0.1 |
| −1 1 2 | 4.3205 | 20.54 | 2 | 83.1 | 4.0 | 15.4 | 0.9 |
| 2 −1 1 | 4.2391 | 20.94 | 2 | 225.5 | 28.6 | 17.5 | 1.2 |
| 1 1 3 | 4.2049 | 21.11 | 2 | 17.4 | 0.2 | 52.4 | 10.3 |
| 0 2 2 | 4.1931 | 21.17 | 2 | 47.6 | 1.2 | 50.4 | 9.5 |
| 2 1 2 | 4.0897 | 21.71 | 2 | 93.5 | 4.6 | 15.7 | 0.9 |
| 1 2 2 | 4.0890 | 21.72 | 2 | 219.4 | 25.1 | 24.0 | 2.0 |
| 0 1 3 | 4.0797 | 21.77 | 2 | 198.5 | 20.4 | 26.9 | 2.6 |
| 1 −2 2 | 3.6463 | 24.39 | 2 | 297.5 | 36.2 | 58.8 | 9.8 |
| 0 2 −2 | 3.6341 | 24.47 | 2 | 152.1 | 9.4 | 45.6 | 5.9 |
| 2 1 3 | 3.5841 | 24.82 | 2 | 320.8 | 40.6 | 19.7 | 1.1 |
| −1 2 2 | 3.5632 | 24.97 | 2 | 338.2 | 44.5 | 29.6 | 2.4 |
| 2 1 −1 | 3.5034 | 25.40 | 2 | 197.5 | 14.6 | 75.2 | 14.8 |
| 2 2 2 | 3.3795 | 26.35 | 2 | 176.3 | 10.8 | 78.8 | 15.2 |
| −1 1 3 | 3.3630 | 26.48 | 2 | 205.3 | 14.5 | 87.8 | 18.7 |
| 1 0 4 | 3.3120 | 26.90 | 2 | 162.3 | 8.8 | 93.9 | 20.8 |
| 0 3 1 | 3.3053 | 26.95 | 2 | 133.3 | 5.9 | 86.8 | 17.7 |
| 0 3 0 | 3.2920 | 27.06 | 2 | 81.8 | 2.2 | 43.0 | 4.3 |
| 2 −2 2 | 3.1698 | 28.13 | 2 | 129.7 | 5.1 | 33.2 | 2.4 |
| 1 3 1 | 3.1478 | 28.33 | 2 | 539.3 | 86.7 | 141.4 | 42.6 |
| 1 2 −2 | 3.1460 | 28.35 | 2 | 457.3 | 62.2 | 140.6 | 42.1 |
| 0 0 4 | 3.1443 | 28.36 | 2 | 580.1 | 100.0 | 150.9 | 48.4 |
| 3 0 1 | 3.1434 | 28.37 | 2 | 118.8 | 4.2 | 30.1 | 1.9 |
| 2 2 3 | 3.1120 | 28.66 | 2 | 145.9 | 6.2 | 41.1 | 3.5 |
| 2 0 4 | 3.0715 | 29.05 | 2 | 426.3 | 51.3 | 117.8 | 28.2 |
| −1 3 1 | 3.0577 | 29.18 | 2 | 407.9 | 46.5 | 121.8 | 29.9 |
| 1 3 2 | 3.0539 | 29.22 | 2 | 136.3 | 5.2 | 44.8 | 4.0 |
| 1 3 0 | 3.0534 | 29.22 | 2 | 144.2 | 5.8 | 25.1 | 1.3 |
| 3 −1 1 | 2.9984 | 29.77 | 2 | 565.0 | 85.5 | 227.0 | 100.0 |
| 3 1 2 | 2.9948 | 29.81 | 2 | 138.6 | 5.1 | 50.0 | 4.8 |
| 3 0 0 | 2.9925 | 29.83 | 2 | 120.8 | 3.9 | 57.3 | 6.3 |
| 3 1 1 | 2.9924 | 29.83 | 2 | 115.6 | 3.6 | 37.6 | 2.7 |
| 3 −1 2 | 2.9391 | 30.39 | 2 | 105.7 | 2.9 | 38.7 | 2.8 |
| 2 2 −1 | 2.9322 | 30.46 | 2 | 138.4 | 4.9 | 41.6 | 3.2 |
| 3 1 3 | 2.8403 | 31.47 | 2 | 159.1 | 6.0 | 72.5 | 9.2 |
| −2 2 2 | 2.8232 | 31.67 | 2 | 198.8 | 9.3 | 73.4 | 9.3 |
| 1 −3 2 | 2.7700 | 32.29 | 2 | 134.9 | 4.1 | 44.0 | 3.2 |
| 2 3 1 | 2.7204 | 32.90 | 2 | 103.0 | 2.3 | 63.5 | 6.5 |
| 1 0 −4 | 2.7122 | 33.00 | 2 | 72.9 | 1.1 | 60.1 | 5.8 |
| 3 2 2 | 2.6715 | 33.52 | 2 | 300.3 | 18.7 | 96.3 | 14.4 |
| −2 1 3 | 2.6577 | 33.70 | 2 | 345.1 | 24.4 | 117.0 | 21.1 |
| 3 0 4 | 2.6203 | 34.19 | 2 | 53.8 | 0.6 | 44.7 | 3.0 |
| −2 3 1 | 2.6064 | 34.38 | 2 | 55.4 | 0.6 | 50.5 | 3.8 |
| 3 −2 2 | 2.5937 | 34.55 | 2 | 271.0 | 14.3 | 21.2 | 0.7 |
| 1 3 −2 | 2.5168 | 35.64 | 2 | 182.4 | 6.0 | 60.7 | 5.1 |
| 1 −3 3 | 2.4738 | 36.28 | 2 | 239.3 | 10.0 | 45.9 | 2.8 |
| 1 −1 5 | 2.4721 | 36.31 | 2 | 143.3 | 3.6 | 19.4 | 0.5 |
| 0 4 0 | 2.4690 | 36.36 | 2 | 151.6 | 4.0 | 17.9 | 0.4 |
| 2 −1 5 | 2.4112 | 37.26 | 2 | 224.7 | 8.3 | 70.0 | 6.3 |
| 1 −4 0 | 2.4041 | 37.38 | 2 | 247.6 | 10.0 | 69.5 | 6.2 |
| 1 4 0 | 2.3577 | 38.14 | 2 | 56.7 | 0.5 | 120.5 | 17.8 |
| 0 1 −5 | 2.3566 | 38.16 | 2 | 47.2 | 0.3 | 122.1 | 18.3 |
| 2 −3 3 | 2.3488 | 38.29 | 2 | 196.2 | 6.0 | 106.1 | 13.7 |
| 4 −1 1 | 2.2844 | 39.41 | 2 | 149.1 | 3.2 | 13.2 | 0.2 |
| 3 3 1 | 2.2695 | 39.68 | 2 | 250.2 | 9.0 | 24.5 | 0.7 |
| 4 1 3 | 2.2653 | 39.76 | 2 | 228.0 | 7.4 | 12.5 | 0.2 |
| 2 0 −4 | 2.2613 | 39.83 | 2 | 256.8 | 9.4 | 17.8 | 0.4 |
| −3 2 2 | 2.2532 | 39.98 | 2 | 237.7 | 8.0 | 21.2 | 0.5 |
| 4 0 0 | 2.2443 | 40.15 | 2 | 227.9 | 7.2 | 16.9 | 0.3 |
| 1 3 5 | 2.2251 | 40.51 | 2 | 575.1 | 45.2 | 223.3 | 54.9 |
| 1 3 −3 | 2.2242 | 40.53 | 2 | 402.2 | 22.1 | 123.8 | 16.9 |
| 3 −1 5 | 2.2075 | 40.84 | 2 | 386.9 | 20.1 | 114.0 | 14.1 |
| 2 −4 0 | 2.1990 | 41.01 | 2 | 406.9 | 22.0 | 120.7 | 15.7 |
| 4 0 4 | 2.1816 | 41.35 | 2 | 157.1 | 3.2 | 38.9 | 1.6 |
| −3 3 1 | 2.1705 | 41.57 | 2 | 178.0 | 4.1 | 37.9 | 1.5 |
| 4 2 2 | 2.1442 | 42.11 | 2 | 258.4 | 8.4 | 99.5 | 10.2 |
| −3 1 3 | 2.1342 | 42.32 | 2 | 308.2 | 11.8 | 117.1 | 14.0 |
| 2 4 0 | 2.1293 | 42.42 | 2 | 61.2 | 0.5 | 56.6 | 3.2 |
| 1 1 −5 | 2.1256 | 42.49 | 2 | 52.6 | 0.3 | 72.1 | 5.3 |
| 4 2 3 | 2.1223 | 42.56 | 2 | 199.2 | 4.9 | 68.7 | 4.8 |
| 4 −2 2 | 2.1195 | 42.62 | 2 | 180.5 | 4.0 | 76.8 | 5.9 |
| 3 −3 3 | 2.1132 | 42.76 | 2 | 247.0 | 7.4 | 46.1 | 2.1 |
| 3 2 −2 | 2.1029 | 42.98 | 2 | 207.0 | 5.1 | 45.8 | 2.1 |
| 4 1 −1 | 2.0274 | 44.66 | 2 | 328.8 | 11.9 | 113.4 | 11.9 |
| 4 0 5 | 2.0219 | 44.79 | 2 | 55.5 | 0.3 | 55.7 | 2.9 |
| 3 3 5 | 1.9983 | 45.35 | 2 | 230.4 | 5.6 | 15.5 | 0.2 |
| −1 3 5 | 1.9889 | 45.57 | 2 | 230.4 | 5.6 | 9.0 | 0.1 |
| −1 4 4 | 1.9654 | 46.15 | 2 | 180.0 | 3.3 | 11.9 | 0.1 |
| 3 −4 1 | 1.9449 | 46.66 | 2 | 72.9 | 0.5 | 59.7 | 3.1 |
| 4 3 2 | 1.9335 | 46.96 | 2 | 26.3 | 0.1 | 59.4 | 3.0 |
| 1 −2 6 | 1.9106 | 47.55 | 2 | 349.4 | 11.6 | 69.3 | 4.0 |
| 0 5 −1 | 1.9089 | 47.60 | 2 | 324.5 | 10.0 | 71.1 | 4.2 |
| 2 −2 6 | 1.9039 | 47.73 | 2 | 133.6 | 1.7 | 83.3 | 5.7 |
| 2 1 7 | 1.9017 | 47.79 | 2 | 228.1 | 4.9 | 42.0 | 1.5 |
| 1 −5 1 | 1.9003 | 47.83 | 2 | 144.9 | 2.0 | 82.4 | 5.6 |
| 0 5 3 | 1.8970 | 47.92 | 2 | 224.1 | 4.7 | 42.7 | 1.5 |
| 4 3 1 | 1.8967 | 47.92 | 2 | 173.6 | 2.8 | 119.6 | 11.8 |
| 4 2 −1 | 1.8904 | 48.09 | 2 | 182.4 | 3.1 | 71.1 | 4.1 |
| 3 0 −4 | 1.8899 | 48.11 | 2 | 213.9 | 4.2 | 134.4 | 14.7 |
| −1 2 6 | 1.8745 | 48.53 | 2 | 180.7 | 3.0 | 64.2 | 3.3 |
| 3 4 0 | 1.8698 | 48.66 | 2 | 181.6 | 3.0 | 35.2 | 1.0 |
| 2 1 −5 | 1.8654 | 48.78 | 2 | 227.1 | 4.6 | 41.7 | 1.4 |
| 4 −3 3 | 1.8524 | 49.14 | 2 | 77.2 | 0.5 | 67.3 | 3.6 |
| 2 −4 4 | 1.8232 | 49.99 | 2 | 367.3 | 11.5 | 119.4 | 10.9 |
| 2 5 3 | 1.8181 | 50.13 | 2 | 279.4 | 6.6 | 95.6 | 7.0 |
| 3 −2 6 | 1.8178 | 50.14 | 2 | 120.8 | 1.2 | 84.4 | 5.4 |
| 0 4 −4 | 1.8171 | 50.17 | 2 | 69.2 | 0.4 | 95.7 | 7.0 |
| 0 1 7 | 1.8151 | 50.22 | 2 | 323.0 | 8.8 | 120.8 | 11.1 |
| 2 −5 1 | 1.8129 | 50.29 | 2 | 89.5 | 0.7 | 91.9 | 6.4 |
| 5 0 0 | 1.7955 | 50.81 | 2 | 40.7 | 0.1 | 88.3 | 5.8 |
| 4 2 6 | 1.7920 | 50.92 | 2 | 326.9 | 8.7 | 158.8 | 18.7 |
| −2 4 4 | 1.7816 | 51.23 | 2 | 413.6 | 13.8 | 201.3 | 29.8 |
| 5 −2 2 | 1.7640 | 51.78 | 2 | 232.4 | 4.2 | 36.9 | 1.0 |
| 4 2 −2 | 1.7517 | 52.18 | 2 | 180.9 | 2.5 | 95.3 | 6.5 |
| 3 3 −3 | 1.7146 | 53.39 | 2 | 99.0 | 0.7 | 79.8 | 4.4 |
| 2 5 −1 | 1.7054 | 53.70 | 2 | 252.8 | 4.6 | 81.9 | 4.6 |
| 1 2 −6 | 1.7036 | 53.76 | 2 | 298.7 | 6.4 | 104.2 | 7.4 |
| 5 −1 5 | 1.7000 | 53.89 | 2 | 278.0 | 5.5 | 93.6 | 5.9 |
| 4 1 7 | 1.6933 | 54.12 | 2 | 210.1 | 3.1 | 9.5 | 0.1 |
| 4 −4 0 | 1.6931 | 54.12 | 2 | 287.1 | 5.9 | 103.7 | 7.2 |
| 2 0 8 | 1.6560 | 55.44 | 2 | 209.8 | 3.0 | 46.6 | 1.4 |
| 4 2 7 | 1.6519 | 55.59 | 2 | 177.5 | 2.1 | 84.5 | 4.6 |
| 3 5 0 | 1.6203 | 56.77 | 2 | 134.8 | 1.2 | 74.1 | 3.4 |
| 3 0 8 | 1.6181 | 56.85 | 2 | 133.5 | 1.1 | 83.6 | 4.3 |
| −1 6 2 | 1.6125 | 57.07 | 2 | 141.2 | 1.3 | 85.1 | 4.5 |
| 0 6 −1 | 1.6022 | 57.47 | 2 | 181.1 | 2.0 | 80.5 | 4.0 |
| 4 −4 4 | 1.5849 | 58.16 | 2 | 230.6 | 3.2 | 52.5 | 1.7 |
| 2 6 2 | 1.5739 | 58.60 | 2 | 250.1 | 3.7 | 96.8 | 5.6 |
| 0 0 8 | 1.5722 | 58.68 | 2 | 324.8 | 6.2 | 109.7 | 7.1 |
| 2 6 3 | 1.5618 | 59.10 | 2 | 201.4 | 2.4 | 84.0 | 4.1 |
| 6 1 3 | 1.5595 | 59.20 | 2 | 232.5 | 3.1 | 81.6 | 3.9 |
| −5 2 2 | 1.5533 | 59.46 | 2 | 273.0 | 4.3 | 104.1 | 6.3 |
| −5 3 1 | 1.5489 | 59.65 | 2 | 218.1 | 2.7 | 73.4 | 3.1 |
| 1 −3 7 | 1.5391 | 60.06 | 2 | 179.8 | 1.8 | 79.1 | 3.6 |
| 5 −2 6 | 1.5240 | 60.72 | 2 | 243.2 | 3.2 | 80.7 | 3.7 |
| 4 −5 1 | 1.5190 | 60.94 | 2 | 255.3 | 3.5 | 78.3 | 3.4 |
| 6 −2 2 | 1.4992 | 61.84 | 2 | 118.0 | 0.7 | 123.4 | 8.3 |
| −3 2 6 | 1.4947 | 62.04 | 2 | 272.1 | 3.9 | 109.0 | 6.5 |
| 3 −5 5 | 1.4314 | 65.11 | 2 | 81.0 | 0.3 | 103.0 | 5.4 |
| 4 1 −5 | 1.4228 | 65.56 | 2 | 195.4 | 1.8 | 80.7 | 3.3 |
| 3 −1 9 | 1.4122 | 66.11 | 2 | 272.7 | 3.4 | 99.7 | 4.9 |
| −1 7 1 | 1.4083 | 66.32 | 2 | 246.3 | 2.7 | 87.4 | 3.8 |
| 1 −1 9 | 1.4077 | 66.35 | 2 | 64.1 | 0.2 | 79.5 | 3.1 |
| 2 6 6 | 1.4077 | 66.35 | 2 | 243.2 | 2.7 | 85.5 | 3.6 |
| 1 3 9 | 1.4067 | 66.40 | 2 | 294.7 | 3.9 | 95.0 | 4.4 |
| 2 5 −4 | 1.4036 | 66.57 | 2 | 172.6 | 1.3 | 82.6 | 3.4 |
| 3 3 9 | 1.4016 | 66.67 | 2 | 231.9 | 2.4 | 82.9 | 3.4 |
| 0 6 6 | 1.3977 | 66.89 | 2 | 222.9 | 2.2 | 95.3 | 4.4 |
| −4 3 5 | 1.3933 | 67.13 | 2 | 22.4 | 0.0 | 82.2 | 3.3 |
| 5 5 3 | 1.3793 | 67.90 | 2 | 124.7 | 0.7 | 78.6 | 3.0 |
| −3 1 7 | 1.3734 | 68.23 | 2 | 156.7 | 1.0 | 83.7 | 3.3 |
| −1 4 8 | 1.3521 | 69.46 | 2 | 213.0 | 1.9 | 87.0 | 3.5 |

### Ordering F3-1

DFT's static cell, in P1, has a = 9.324, b = 9.905 and c = 13.313 Å, with α = 98.1°, β = 108.3° and γ = 90.3°. The thermal strain comes from the learned potential's phonons in twelve strained cells. To first order it is the elastic compliance times Σ E·γ/V, where E is a mode's energy with its zero-point part, γ its Grüneisen tensor and V the volume. At 300 K that gives 1.55%, 1.08% and 1.02% along a, b and c. The cell then has a = 9.469, b = 10.013 and c = 13.449 Å, with α = 98.2°, β = 108.4° and γ = 90.7°, which is 3.5% larger in volume. The fractional coordinates are left as DFT's.

#### Thermal motion

An atom of mass m has U = Σ E·e·e*/(m·ω²), averaged over the mesh's wave vectors and summed over the branches, where E is a mode's energy with its zero-point part and e the atom's part of its eigenvector. These come from the learned potential's harmonic phonons, on a mesh of 8×8×6. A finite mesh misses a little of the longest waves' motion. At 300 K the distinct sites have the following, in Å², with B = 8π²U for the mean.

| Element and Wyckoff letter | x | y | z | Least U | Middle | Greatest | Mean U | B |
| --- | --- | --- | --- | --- | --- | --- | --- | --- |
| Li a | 0.6834 | 0.2083 | 0.6140 | 0.0247 | 0.0275 | 0.0327 | 0.0283 | 2.23 |
| Na a | 0.0024 | 0.1459 | 0.8422 | 0.0237 | 0.0270 | 0.0438 | 0.0315 | 2.49 |
| Na a | 0.6399 | 0.7364 | 0.1124 | 0.0211 | 0.0258 | 0.0530 | 0.0333 | 2.63 |
| Na a | 0.0020 | 0.9194 | 0.0866 | 0.0240 | 0.0267 | 0.0370 | 0.0292 | 2.31 |
| Na a | 0.3618 | 0.3266 | 0.8159 | 0.0216 | 0.0253 | 0.0548 | 0.0339 | 2.68 |
| Na a | 0.3825 | 0.0852 | 0.0656 | 0.0216 | 0.0249 | 0.0336 | 0.0267 | 2.11 |
| Na a | 0.0018 | 0.3941 | 0.5982 | 0.0254 | 0.0317 | 0.0362 | 0.0311 | 2.45 |
| Na a | 0.6117 | 0.9785 | 0.8558 | 0.0232 | 0.0251 | 0.0301 | 0.0261 | 2.06 |
| Na a | 0.3619 | 0.8486 | 0.3200 | 0.0225 | 0.0258 | 0.0315 | 0.0266 | 2.10 |
| Cl a | 0.4677 | 0.7596 | 0.7104 | 0.0196 | 0.0252 | 0.0347 | 0.0265 | 2.09 |
| Cl a | 0.0554 | 0.6739 | 0.5792 | 0.0224 | 0.0277 | 0.0415 | 0.0305 | 2.41 |
| Cl a | 0.9209 | 0.1206 | 0.6172 | 0.0225 | 0.0250 | 0.0312 | 0.0262 | 2.07 |
| Cl a | 0.6800 | 0.9842 | 0.0669 | 0.0214 | 0.0248 | 0.0333 | 0.0265 | 2.09 |
| Cl a | 0.3055 | 0.3805 | 0.6181 | 0.0214 | 0.0301 | 0.0390 | 0.0302 | 2.38 |
| Cl a | 0.5002 | 0.5278 | 0.9677 | 0.0197 | 0.0233 | 0.0347 | 0.0259 | 2.04 |
| Cl a | 0.0803 | 0.4116 | 0.8259 | 0.0217 | 0.0281 | 0.0311 | 0.0270 | 2.13 |
| Cl a | 0.8931 | 0.8888 | 0.8582 | 0.0224 | 0.0251 | 0.0266 | 0.0247 | 1.95 |
| Cl a | 0.6271 | 0.7137 | 0.3087 | 0.0216 | 0.0266 | 0.0517 | 0.0333 | 2.63 |
| Cl a | 0.3173 | 0.0778 | 0.8559 | 0.0203 | 0.0244 | 0.0318 | 0.0255 | 2.01 |
| Cl a | 0.5251 | 0.2930 | 0.2139 | 0.0201 | 0.0237 | 0.0346 | 0.0261 | 2.06 |
| Cl a | 0.1041 | 0.1796 | 0.0682 | 0.0222 | 0.0251 | 0.0291 | 0.0255 | 2.01 |
| Cl a | 0.9164 | 0.6526 | 0.1006 | 0.0227 | 0.0303 | 0.0403 | 0.0311 | 2.46 |
| Cl a | 0.6910 | 0.4247 | 0.5522 | 0.0210 | 0.0305 | 0.0360 | 0.0292 | 2.30 |
| Cl a | 0.3183 | 0.8478 | 0.1130 | 0.0200 | 0.0260 | 0.0448 | 0.0302 | 2.39 |
| Cl a | 0.5164 | 0.0472 | 0.4784 | 0.0192 | 0.0231 | 0.0322 | 0.0249 | 1.96 |
| Cl a | 0.0961 | 0.9612 | 0.3104 | 0.0238 | 0.0267 | 0.0400 | 0.0302 | 2.38 |
| Cl a | 0.9477 | 0.3827 | 0.3657 | 0.0240 | 0.0299 | 0.0461 | 0.0333 | 2.63 |
| Cl a | 0.6638 | 0.2121 | 0.7902 | 0.0198 | 0.0308 | 0.0507 | 0.0338 | 2.67 |
| Cl a | 0.3083 | 0.6334 | 0.4121 | 0.0208 | 0.0444 | 0.0515 | 0.0389 | 3.07 |
| Cu a | 0.3006 | 0.5995 | 0.5812 | 0.0303 | 0.0411 | 0.0476 | 0.0397 | 3.13 |
| Ga a | 0.0005 | 0.6624 | 0.3547 | 0.0291 | 0.0368 | 0.0426 | 0.0362 | 2.86 |
| Ag a | 0.6857 | 0.4806 | 0.3669 | 0.0275 | 0.0300 | 0.0501 | 0.0359 | 2.83 |
| Cs a | 0.7219 | 0.7924 | 0.5830 | 0.0219 | 0.0231 | 0.0380 | 0.0277 | 2.19 |
| Cs a | 0.2199 | 0.7358 | 0.8471 | 0.0225 | 0.0246 | 0.0273 | 0.0248 | 1.96 |
| Cs a | 0.7439 | 0.5558 | 0.8239 | 0.0219 | 0.0251 | 0.0347 | 0.0272 | 2.15 |
| Cs a | 0.2526 | 0.5074 | 0.1083 | 0.0206 | 0.0283 | 0.0416 | 0.0302 | 2.38 |
| Cs a | 0.7825 | 0.3246 | 0.0845 | 0.0222 | 0.0252 | 0.0359 | 0.0278 | 2.19 |
| Cs a | 0.2884 | 0.2789 | 0.3592 | 0.0223 | 0.0240 | 0.0416 | 0.0293 | 2.31 |
| Cs a | 0.7689 | 0.0675 | 0.3421 | 0.0224 | 0.0276 | 0.0310 | 0.0270 | 2.13 |
| Cs a | 0.2393 | 0.9926 | 0.5835 | 0.0211 | 0.0261 | 0.0423 | 0.0298 | 2.36 |

| T (K) | Mean U of Li | Mean U of Na | Mean U of Cl | Mean U of Cu | Mean U of Ga | Mean U of Ag | Mean U of Cs |
| --- | --- | --- | --- | --- | --- | --- | --- |
| 0 | 0.0092 | 0.0059 | 0.0046 | 0.0043 | 0.0040 | 0.0032 | 0.0026 |
| 100 | 0.0133 | 0.0114 | 0.0106 | 0.0138 | 0.0126 | 0.0123 | 0.0096 |
| 200 | 0.0203 | 0.0203 | 0.0196 | 0.0266 | 0.0243 | 0.0240 | 0.0187 |
| 300 | 0.0283 | 0.0298 | 0.0290 | 0.0397 | 0.0362 | 0.0359 | 0.0280 |
| 400 | 0.0367 | 0.0394 | 0.0384 | 0.0528 | 0.0481 | 0.0478 | 0.0372 |
| 600 | 0.0538 | 0.0587 | 0.0574 | 0.0790 | 0.0720 | 0.0716 | 0.0558 |
| 900 | 0.0799 | 0.0879 | 0.0859 | 0.1184 | 0.1080 | 0.1073 | 0.0837 |

#### The strongest X-ray line, worked through

For 0 0 4, d = 3.1513 Å, so 2θ = 28.30° and sin θ/λ = 0.1587 per Å. Each element's sum is over its atoms in the calculated cell of 40, and holds their phases and thermal factors.

| Element | f (electrons) | Sum, real part | Imaginary part |
| --- | --- | --- | --- |
| Li | 1.87 | −0.913 | 0.258 |
| Na | 8.90 | −3.994 | 5.634 |
| Cl | 13.31 | −4.200 | 5.975 |
| Cu | 25.04 | −0.417 | 0.819 |
| Ga | 26.44 | −0.812 | 0.453 |
| Ag | 40.64 | −0.923 | 0.191 |
| Cs | 46.71 | −4.785 | 5.406 |

Adding f times each sum gives |F| = 572.6 electrons. The line's strength is |F|² times the number of equivalent reflections, 2, times the Lorentz and polarisation factor (1 + cos²2θ)/(sin²θ·cos θ) = 30.6. Neutrons have the same form without the factor 1 + cos²2θ.

#### Lines

From 2θ = 3.1° to 70°, 357 distinct reflections reach 1% of the strongest for X-rays or for neutrons. These are the 150 strongest. Reflections that overlap are listed apart.

| h k l | d (Å) | 2θ (°) | Equivalents | X-ray F (electrons) | X-ray strength (strongest = 100) | Neutron F (fm) | Neutron strength (strongest = 100) |
| --- | --- | --- | --- | --- | --- | --- | --- |
| 0 0 1 | 12.6052 | 7.01 | 2 | 70.6 | 26.4 | 7.1 | 1.7 |
| 0 1 0 | 9.8915 | 8.93 | 2 | 85.3 | 23.7 | 11.7 | 2.9 |
| 0 1 −1 | 8.4407 | 10.47 | 2 | 66.9 | 10.6 | 13.8 | 2.9 |
| 0 1 1 | 7.2562 | 12.19 | 2 | 140.8 | 34.4 | 35.3 | 14.1 |
| −1 1 1 | 6.4079 | 13.81 | 2 | 83.2 | 9.3 | 38.7 | 13.3 |
| 1 0 1 | 6.3992 | 13.83 | 2 | 47.6 | 3.0 | 8.7 | 0.7 |
| 1 0 −2 | 6.1733 | 14.34 | 2 | 53.4 | 3.6 | 10.5 | 0.9 |
| 1 1 1 | 5.0959 | 17.39 | 2 | 123.0 | 12.7 | 14.6 | 1.2 |
| −1 1 2 | 4.9984 | 17.73 | 2 | 86.5 | 6.0 | 15.4 | 1.3 |
| 2 0 0 | 4.4830 | 19.79 | 2 | 320.7 | 66.4 | 2.3 | 0.0 |
| 1 −1 2 | 4.3494 | 20.40 | 2 | 74.1 | 3.3 | 6.4 | 0.2 |
| −2 1 1 | 4.2798 | 20.74 | 2 | 226.1 | 29.9 | 14.7 | 0.9 |
| 0 2 −2 | 4.2204 | 21.03 | 2 | 33.5 | 0.6 | 50.2 | 9.8 |
| 1 1 −3 | 4.2183 | 21.04 | 2 | 20.8 | 0.2 | 52.4 | 10.7 |
| 0 1 −3 | 4.1021 | 21.65 | 2 | 217.8 | 25.4 | 24.7 | 2.3 |
| 1 2 −2 | 4.0828 | 21.75 | 2 | 219.2 | 25.5 | 23.5 | 2.0 |
| 2 1 −2 | 4.0747 | 21.79 | 2 | 92.7 | 4.5 | 15.5 | 0.9 |
| 2 1 0 | 3.9917 | 22.25 | 2 | 97.9 | 4.8 | 3.9 | 0.1 |
| −1 2 2 | 3.6698 | 24.23 | 2 | 306.9 | 39.9 | 56.7 | 9.5 |
| 0 2 2 | 3.6281 | 24.52 | 2 | 134.8 | 7.5 | 43.0 | 5.4 |
| 1 −2 2 | 3.5996 | 24.71 | 2 | 330.7 | 44.4 | 24.6 | 1.7 |
| 2 1 −3 | 3.5841 | 24.82 | 2 | 303.4 | 37.0 | 27.1 | 2.1 |
| 2 1 1 | 3.4730 | 25.63 | 2 | 161.5 | 9.8 | 79.5 | 16.8 |
| 1 −1 3 | 3.3799 | 26.35 | 2 | 171.9 | 10.5 | 85.2 | 18.3 |
| 2 2 −2 | 3.3574 | 26.53 | 2 | 161.8 | 9.2 | 83.1 | 17.2 |
| 1 0 −4 | 3.3261 | 26.78 | 2 | 177.1 | 10.8 | 100.6 | 24.7 |
| 0 3 −1 | 3.3178 | 26.85 | 2 | 161.0 | 8.8 | 97.0 | 22.9 |
| 0 3 0 | 3.2972 | 27.02 | 2 | 94.0 | 3.0 | 47.9 | 5.5 |
| −2 2 2 | 3.2039 | 27.82 | 2 | 123.7 | 4.8 | 39.0 | 3.5 |
| 0 0 4 | 3.1513 | 28.30 | 2 | 572.6 | 100.0 | 150.0 | 49.5 |
| 3 0 −1 | 3.1437 | 28.37 | 2 | 114.9 | 4.0 | 30.9 | 2.1 |
| 1 3 −1 | 3.1347 | 28.45 | 2 | 547.8 | 90.5 | 145.7 | 46.2 |
| 1 2 2 | 3.1225 | 28.56 | 2 | 474.0 | 67.2 | 146.0 | 46.1 |
| 2 2 −3 | 3.1030 | 28.75 | 2 | 143.8 | 6.1 | 24.7 | 1.3 |
| 1 −3 1 | 3.0890 | 28.88 | 2 | 419.0 | 51.3 | 116.7 | 28.8 |
| 2 0 −4 | 3.0867 | 28.90 | 2 | 416.2 | 50.5 | 115.1 | 28.0 |
| 1 3 −2 | 3.0496 | 29.26 | 2 | 106.6 | 3.2 | 32.2 | 2.1 |
| 1 3 0 | 3.0345 | 29.41 | 2 | 123.5 | 4.3 | 16.6 | 0.6 |
| −3 1 1 | 3.0190 | 29.56 | 2 | 528.9 | 77.7 | 222.2 | 100.0 |
| 3 0 0 | 2.9887 | 29.87 | 2 | 161.2 | 7.1 | 69.9 | 9.7 |
| 3 1 −2 | 2.9822 | 29.94 | 2 | 140.2 | 5.3 | 43.1 | 3.7 |
| 3 1 −1 | 2.9735 | 30.03 | 2 | 104.6 | 2.9 | 31.7 | 2.0 |
| −3 1 2 | 2.9616 | 30.15 | 2 | 132.5 | 4.7 | 38.5 | 2.9 |
| 2 2 1 | 2.9010 | 30.80 | 2 | 109.9 | 3.1 | 19.6 | 0.7 |
| 2 −2 2 | 2.8503 | 31.36 | 2 | 192.8 | 9.1 | 75.4 | 10.3 |
| 3 1 −3 | 2.8356 | 31.53 | 2 | 158.6 | 6.1 | 65.4 | 7.7 |
| −1 3 2 | 2.7851 | 32.11 | 2 | 126.9 | 3.7 | 42.7 | 3.2 |
| 1 0 4 | 2.7128 | 32.99 | 2 | 41.9 | 0.4 | 51.5 | 4.4 |
| 2 3 −1 | 2.6961 | 33.20 | 2 | 52.9 | 0.6 | 45.0 | 3.3 |
| −3 2 1 | 2.6853 | 33.34 | 2 | 104.9 | 2.4 | 50.8 | 4.2 |
| 2 −1 3 | 2.6676 | 33.57 | 2 | 355.1 | 26.6 | 113.8 | 20.7 |
| 3 2 −2 | 2.6507 | 33.79 | 2 | 324.9 | 22.0 | 106.4 | 17.9 |
| 2 −3 1 | 2.6386 | 33.95 | 2 | 84.4 | 1.5 | 57.7 | 5.2 |
| 3 0 −4 | 2.6315 | 34.04 | 2 | 83.6 | 1.4 | 55.4 | 4.8 |
| −3 2 2 | 2.6220 | 34.17 | 2 | 280.3 | 16.0 | 19.6 | 0.6 |
| 1 3 2 | 2.4999 | 35.89 | 2 | 181.6 | 6.0 | 59.5 | 5.0 |
| −1 3 3 | 2.4835 | 36.14 | 2 | 226.4 | 9.2 | 37.3 | 1.9 |
| −1 1 5 | 2.4802 | 36.19 | 2 | 153.5 | 4.2 | 22.4 | 0.7 |
| 0 4 0 | 2.4729 | 36.30 | 2 | 148.1 | 3.9 | 23.7 | 0.8 |
| −2 1 5 | 2.4249 | 37.04 | 2 | 227.7 | 8.8 | 70.2 | 6.6 |
| 1 −4 0 | 2.4225 | 37.08 | 2 | 228.0 | 8.8 | 65.6 | 5.7 |
| −2 3 3 | 2.3687 | 37.95 | 2 | 188.2 | 5.7 | 101.9 | 13.2 |
| 0 1 5 | 2.3573 | 38.15 | 2 | 61.3 | 0.6 | 120.9 | 18.5 |
| 1 4 0 | 2.3471 | 38.32 | 2 | 72.4 | 0.8 | 120.5 | 18.2 |
| 3 −2 2 | 2.2711 | 39.65 | 2 | 236.5 | 8.2 | 10.5 | 0.1 |
| 4 1 −3 | 2.2600 | 39.86 | 2 | 200.6 | 5.8 | 13.5 | 0.2 |
| 2 0 4 | 2.2590 | 39.87 | 2 | 251.6 | 9.2 | 3.9 | 0.0 |
| 3 3 −1 | 2.2459 | 40.12 | 2 | 215.5 | 6.6 | 11.2 | 0.1 |
| 4 0 0 | 2.2415 | 40.20 | 2 | 246.9 | 8.7 | 27.4 | 0.9 |
| 1 3 −5 | 2.2342 | 40.34 | 2 | 596.9 | 50.2 | 231.8 | 61.4 |
| 2 −4 0 | 2.2241 | 40.53 | 2 | 411.0 | 23.6 | 120.8 | 16.5 |
| −3 1 5 | 2.2226 | 40.56 | 2 | 389.1 | 21.1 | 116.1 | 15.3 |
| 1 3 3 | 2.2108 | 40.78 | 2 | 380.3 | 19.9 | 115.9 | 15.1 |
| 3 −3 1 | 2.1961 | 41.07 | 2 | 199.9 | 5.4 | 22.6 | 0.6 |
| 4 0 −4 | 2.1888 | 41.21 | 2 | 187.6 | 4.7 | 19.2 | 0.4 |
| 4 1 0 | 2.1576 | 41.83 | 2 | 157.4 | 3.2 | 41.9 | 1.9 |
| −4 2 2 | 2.1399 | 42.20 | 2 | 194.1 | 4.8 | 75.0 | 5.9 |
| 3 −1 3 | 2.1398 | 42.20 | 2 | 244.3 | 7.6 | 104.4 | 11.5 |
| −3 3 3 | 2.1360 | 42.28 | 2 | 257.1 | 8.4 | 48.3 | 2.4 |
| 4 2 −2 | 2.1281 | 42.44 | 2 | 223.8 | 6.3 | 99.7 | 10.4 |
| 1 1 5 | 2.1213 | 42.58 | 2 | 63.9 | 0.5 | 69.1 | 5.0 |
| 2 4 0 | 2.1109 | 42.80 | 2 | 47.0 | 0.3 | 67.2 | 4.6 |
| 4 2 −3 | 2.1102 | 42.82 | 2 | 181.5 | 4.1 | 48.5 | 2.4 |
| 3 2 2 | 2.0834 | 43.40 | 2 | 245.1 | 7.2 | 54.6 | 3.0 |
| 4 0 −5 | 2.0301 | 44.60 | 2 | 70.0 | 0.6 | 64.2 | 3.9 |
| 4 1 1 | 2.0148 | 44.95 | 2 | 294.4 | 9.6 | 111.7 | 11.8 |
| 1 −3 5 | 2.0046 | 45.20 | 2 | 246.2 | 6.6 | 5.8 | 0.0 |
| 3 3 −5 | 1.9947 | 45.43 | 2 | 218.5 | 5.2 | 9.5 | 0.1 |
| 3 −4 0 | 1.9657 | 46.14 | 2 | 56.4 | 0.3 | 70.4 | 4.5 |
| −4 1 5 | 1.9624 | 46.22 | 2 | 51.5 | 0.3 | 70.3 | 4.4 |
| −1 2 6 | 1.9149 | 47.44 | 2 | 354.3 | 12.3 | 69.6 | 4.2 |
| −2 2 6 | 1.9134 | 47.48 | 2 | 116.7 | 1.3 | 83.6 | 6.0 |
| −1 5 1 | 1.9104 | 47.56 | 2 | 129.1 | 1.6 | 88.9 | 6.8 |
| 2 1 −7 | 1.9098 | 47.58 | 2 | 231.6 | 5.2 | 48.0 | 2.0 |
| 0 5 1 | 1.9097 | 47.58 | 2 | 344.1 | 11.5 | 72.6 | 4.5 |
| 0 5 −3 | 1.9070 | 47.65 | 2 | 242.0 | 5.7 | 40.2 | 1.4 |
| 3 0 4 | 1.8868 | 48.19 | 2 | 233.7 | 5.2 | 140.7 | 16.6 |
| 1 −2 6 | 1.8848 | 48.25 | 2 | 159.8 | 2.4 | 62.8 | 3.3 |
| 4 3 −1 | 1.8771 | 48.46 | 2 | 198.5 | 3.7 | 128.7 | 13.7 |
| 3 4 −4 | 1.8733 | 48.56 | 2 | 116.6 | 1.3 | 60.5 | 3.0 |
| −4 3 3 | 1.8731 | 48.57 | 2 | 67.7 | 0.4 | 64.5 | 3.4 |
| 4 2 1 | 1.8731 | 48.57 | 2 | 176.4 | 2.9 | 74.3 | 4.6 |
| 2 1 5 | 1.8590 | 48.96 | 2 | 185.2 | 3.1 | 39.7 | 1.3 |
| −2 4 4 | 1.8349 | 49.64 | 2 | 391.3 | 13.5 | 126.2 | 12.7 |
| −3 2 6 | 1.8305 | 49.77 | 2 | 125.6 | 1.4 | 71.8 | 4.1 |
| −2 5 1 | 1.8298 | 49.79 | 2 | 125.1 | 1.4 | 72.7 | 4.2 |
| 0 1 −7 | 1.8219 | 50.02 | 2 | 341.6 | 10.1 | 122.0 | 11.7 |
| 0 4 4 | 1.8141 | 50.25 | 2 | 72.6 | 0.5 | 102.3 | 8.2 |
| 2 5 −3 | 1.8121 | 50.31 | 2 | 303.2 | 7.9 | 112.5 | 9.9 |
| 2 −4 4 | 1.7998 | 50.68 | 2 | 388.9 | 12.7 | 194.0 | 29.0 |
| 5 0 0 | 1.7932 | 50.88 | 2 | 83.9 | 0.6 | 94.7 | 6.9 |
| 4 2 −6 | 1.7921 | 50.91 | 2 | 326.3 | 8.9 | 170.0 | 22.1 |
| −5 2 2 | 1.7784 | 51.33 | 2 | 229.6 | 4.3 | 26.9 | 0.5 |
| 4 2 2 | 1.7365 | 52.67 | 2 | 117.6 | 1.1 | 69.8 | 3.5 |
| 4 −4 0 | 1.7142 | 53.41 | 2 | 268.7 | 5.4 | 88.5 | 5.5 |
| −5 1 5 | 1.7104 | 53.53 | 2 | 235.3 | 4.1 | 77.9 | 4.3 |
| 2 −5 3 | 1.7026 | 53.80 | 2 | 221.0 | 3.6 | 20.4 | 0.3 |
| 1 2 6 | 1.6987 | 53.93 | 2 | 308.2 | 6.9 | 107.4 | 8.0 |
| 3 3 3 | 1.6986 | 53.94 | 2 | 62.5 | 0.3 | 95.2 | 6.3 |
| 2 5 1 | 1.6922 | 54.16 | 2 | 280.5 | 5.7 | 105.0 | 7.6 |
| 4 2 −7 | 1.6541 | 55.51 | 2 | 167.5 | 1.9 | 70.3 | 3.3 |
| 3 0 −8 | 1.6259 | 56.56 | 2 | 125.7 | 1.0 | 77.3 | 3.8 |
| 1 −6 2 | 1.6247 | 56.60 | 2 | 132.1 | 1.1 | 83.1 | 4.4 |
| 0 6 1 | 1.6031 | 57.44 | 2 | 173.9 | 1.9 | 72.2 | 3.3 |
| 0 0 8 | 1.5756 | 58.53 | 2 | 311.7 | 5.9 | 111.5 | 7.6 |
| 2 6 −2 | 1.5673 | 58.87 | 2 | 242.3 | 3.5 | 80.8 | 4.0 |
| 5 −3 1 | 1.5629 | 59.06 | 2 | 203.0 | 2.5 | 77.9 | 3.7 |
| 5 −2 2 | 1.5616 | 59.11 | 2 | 261.3 | 4.1 | 89.4 | 4.8 |
| 2 6 −3 | 1.5574 | 59.29 | 2 | 190.6 | 2.1 | 81.5 | 4.0 |
| 6 1 −3 | 1.5556 | 59.36 | 2 | 221.5 | 2.9 | 76.3 | 3.5 |
| −1 3 7 | 1.5414 | 59.96 | 2 | 164.6 | 1.6 | 75.1 | 3.3 |
| −4 5 1 | 1.5382 | 60.11 | 2 | 276.4 | 4.4 | 89.0 | 4.6 |
| −5 2 6 | 1.5364 | 60.18 | 2 | 256.2 | 3.7 | 83.7 | 4.1 |
| −6 2 2 | 1.5095 | 61.37 | 2 | 86.3 | 0.4 | 117.0 | 7.8 |
| 3 −2 6 | 1.5013 | 61.74 | 2 | 258.4 | 3.6 | 107.2 | 6.5 |
| 5 4 −4 | 1.4913 | 62.20 | 2 | 174.9 | 1.6 | 73.5 | 3.0 |
| −3 5 5 | 1.4425 | 64.55 | 2 | 90.1 | 0.4 | 106.2 | 6.0 |
| −3 1 9 | 1.4191 | 65.75 | 2 | 292.0 | 4.0 | 108.7 | 6.1 |
| 1 −7 1 | 1.4168 | 65.87 | 2 | 288.1 | 3.9 | 99.8 | 5.1 |
| 4 1 5 | 1.4166 | 65.88 | 2 | 168.3 | 1.3 | 84.0 | 3.6 |
| 1 3 −9 | 1.4138 | 66.03 | 2 | 309.2 | 4.5 | 105.2 | 5.7 |
| −1 1 9 | 1.4111 | 66.17 | 2 | 73.8 | 0.3 | 83.5 | 3.6 |
| 5 4 0 | 1.4109 | 66.18 | 2 | 139.1 | 0.9 | 76.0 | 2.9 |
| 2 6 −6 | 1.4093 | 66.27 | 2 | 267.2 | 3.3 | 94.2 | 4.5 |
| 0 6 −6 | 1.4068 | 66.40 | 2 | 226.2 | 2.4 | 86.6 | 3.8 |
| 3 3 −9 | 1.4061 | 66.44 | 2 | 217.7 | 2.2 | 80.9 | 3.3 |
| 1 7 −1 | 1.4055 | 66.47 | 2 | 58.5 | 0.2 | 76.3 | 3.0 |
| 4 −3 5 | 1.4027 | 66.62 | 2 | 69.1 | 0.2 | 84.1 | 3.6 |
| 5 5 −4 | 1.3625 | 68.85 | 2 | 160.0 | 1.1 | 80.7 | 3.2 |
| 1 −4 8 | 1.3616 | 68.91 | 2 | 204.0 | 1.8 | 80.1 | 3.1 |

### Ordering F3-125

DFT's static cell, in P1, has a = 9.330, b = 9.899 and c = 13.186 Å, with α = 81.6°, β = 72.7° and γ = 88.7°. The thermal strain comes from the learned potential's phonons in twelve strained cells. To first order it is the elastic compliance times Σ E·γ/V, where E is a mode's energy with its zero-point part, γ its Grüneisen tensor and V the volume. At 300 K that gives 1.65%, 0.94% and 1.11% along a, b and c. The cell then has a = 9.484, b = 9.993 and c = 13.332 Å, with α = 81.5°, β = 72.4° and γ = 88.8°, which is 3.5% larger in volume. The fractional coordinates are left as DFT's.

#### Thermal motion

An atom of mass m has U = Σ E·e·e*/(m·ω²), averaged over the mesh's wave vectors and summed over the branches, where E is a mode's energy with its zero-point part and e the atom's part of its eigenvector. These come from the learned potential's harmonic phonons, on a mesh of 8×8×6. A finite mesh misses a little of the longest waves' motion. At 300 K the distinct sites have the following, in Å², with B = 8π²U for the mean.

| Element and Wyckoff letter | x | y | z | Least U | Middle | Greatest | Mean U | B |
| --- | --- | --- | --- | --- | --- | --- | --- | --- |
| Cs a | 0.2448 | 0.1882 | 0.5891 | 0.0210 | 0.0287 | 0.0371 | 0.0289 | 2.28 |
| Cs a | 0.7729 | 0.2670 | 0.8379 | 0.0216 | 0.0243 | 0.0290 | 0.0250 | 1.97 |
| Na a | 0.9982 | 0.8561 | 0.8470 | 0.0257 | 0.0283 | 0.0372 | 0.0304 | 2.40 |
| Na a | 0.3727 | 0.2586 | 0.1077 | 0.0211 | 0.0259 | 0.0326 | 0.0266 | 2.10 |
| Na a | 0.6414 | 0.4121 | 0.5740 | 0.0223 | 0.0262 | 0.0292 | 0.0259 | 2.04 |
| Cl a | 0.4931 | 0.2120 | 0.7295 | 0.0190 | 0.0220 | 0.0303 | 0.0238 | 1.88 |
| Cl a | 0.9114 | 0.2967 | 0.5616 | 0.0236 | 0.0258 | 0.0330 | 0.0274 | 2.17 |
| Cl a | 0.0858 | 0.8630 | 0.6195 | 0.0211 | 0.0265 | 0.0392 | 0.0290 | 2.29 |
| Cl a | 0.3256 | 0.0183 | 0.0485 | 0.0210 | 0.0254 | 0.0344 | 0.0269 | 2.13 |
| Cl a | 0.7438 | 0.6395 | 0.6194 | 0.0218 | 0.0311 | 0.0348 | 0.0292 | 2.31 |
| Cs a | 0.2467 | 0.4517 | 0.8296 | 0.0239 | 0.0257 | 0.0320 | 0.0272 | 2.15 |
| Cs a | 0.7571 | 0.4975 | 0.1036 | 0.0221 | 0.0237 | 0.0272 | 0.0243 | 1.92 |
| Na a | 0.9977 | 0.0891 | 0.0908 | 0.0239 | 0.0255 | 0.0494 | 0.0329 | 2.60 |
| Na a | 0.3638 | 0.5107 | 0.3701 | 0.0211 | 0.0280 | 0.0477 | 0.0323 | 2.55 |
| Na a | 0.6394 | 0.6849 | 0.8219 | 0.0208 | 0.0274 | 0.0538 | 0.0340 | 2.69 |
| Cl a | 0.5015 | 0.4749 | 0.9634 | 0.0190 | 0.0220 | 0.0321 | 0.0244 | 1.92 |
| Cl a | 0.9155 | 0.5904 | 0.8400 | 0.0236 | 0.0273 | 0.0332 | 0.0280 | 2.21 |
| Cl a | 0.0957 | 0.1153 | 0.8640 | 0.0214 | 0.0244 | 0.0280 | 0.0246 | 1.94 |
| Cl a | 0.3057 | 0.2692 | 0.3180 | 0.0215 | 0.0272 | 0.0374 | 0.0287 | 2.27 |
| Cl a | 0.7065 | 0.9254 | 0.8584 | 0.0203 | 0.0245 | 0.0381 | 0.0276 | 2.18 |
| Cs a | 0.2282 | 0.6776 | 0.0869 | 0.0217 | 0.0250 | 0.0317 | 0.0261 | 2.06 |
| Cs a | 0.7438 | 0.7411 | 0.3529 | 0.0224 | 0.0246 | 0.0295 | 0.0255 | 2.01 |
| Na a | 0.9976 | 0.3272 | 0.3375 | 0.0265 | 0.0285 | 0.0335 | 0.0295 | 2.33 |
| Cu a | 0.3231 | 0.7852 | 0.6171 | 0.0285 | 0.0362 | 0.0467 | 0.0371 | 2.93 |
| Na a | 0.6225 | 0.9188 | 0.0672 | 0.0205 | 0.0250 | 0.0385 | 0.0280 | 2.21 |
| Cl a | 0.4904 | 0.7126 | 0.2151 | 0.0190 | 0.0219 | 0.0316 | 0.0241 | 1.91 |
| Cl a | 0.9055 | 0.8287 | 0.0749 | 0.0223 | 0.0248 | 0.0271 | 0.0247 | 1.95 |
| Cl a | 0.0888 | 0.3509 | 0.1081 | 0.0221 | 0.0246 | 0.0276 | 0.0248 | 1.96 |
| Cl a | 0.3968 | 0.5805 | 0.5564 | 0.0214 | 0.0263 | 0.0414 | 0.0297 | 2.34 |
| Cl a | 0.6686 | 0.1607 | 0.1168 | 0.0201 | 0.0249 | 0.0389 | 0.0280 | 2.21 |
| Cs a | 0.2278 | 0.9221 | 0.3410 | 0.0228 | 0.0272 | 0.0339 | 0.0280 | 2.21 |
| Cs a | 0.7432 | 0.9922 | 0.5928 | 0.0211 | 0.0232 | 0.0317 | 0.0253 | 2.00 |
| Ga a | 0.0179 | 0.5760 | 0.6046 | 0.0248 | 0.0339 | 0.0573 | 0.0387 | 3.05 |
| Li a | 0.3432 | 0.0331 | 0.8586 | 0.0235 | 0.0292 | 0.0364 | 0.0297 | 2.34 |
| Ag a | 0.6197 | 0.1474 | 0.3226 | 0.0251 | 0.0315 | 0.0506 | 0.0357 | 2.82 |
| Cl a | 0.4793 | 0.9545 | 0.4741 | 0.0190 | 0.0245 | 0.0341 | 0.0259 | 2.04 |
| Cl a | 0.9053 | 0.0633 | 0.3159 | 0.0230 | 0.0266 | 0.0285 | 0.0260 | 2.06 |
| Cl a | 0.0799 | 0.5969 | 0.3626 | 0.0240 | 0.0288 | 0.0421 | 0.0316 | 2.50 |
| Cl a | 0.3504 | 0.8119 | 0.7866 | 0.0206 | 0.0300 | 0.0503 | 0.0337 | 2.66 |
| Cl a | 0.6625 | 0.3860 | 0.3724 | 0.0199 | 0.0284 | 0.0480 | 0.0321 | 2.53 |

| T (K) | Mean U of Cs | Mean U of Na | Mean U of Cl | Mean U of Cu | Mean U of Ga | Mean U of Li | Mean U of Ag |
| --- | --- | --- | --- | --- | --- | --- | --- |
| 0 | 0.0025 | 0.0059 | 0.0045 | 0.0043 | 0.0041 | 0.0099 | 0.0032 |
| 100 | 0.0090 | 0.0114 | 0.0101 | 0.0129 | 0.0134 | 0.0139 | 0.0122 |
| 200 | 0.0176 | 0.0204 | 0.0187 | 0.0249 | 0.0259 | 0.0213 | 0.0239 |
| 300 | 0.0263 | 0.0299 | 0.0275 | 0.0371 | 0.0387 | 0.0297 | 0.0357 |
| 400 | 0.0350 | 0.0396 | 0.0365 | 0.0494 | 0.0515 | 0.0385 | 0.0476 |
| 600 | 0.0524 | 0.0590 | 0.0545 | 0.0739 | 0.0771 | 0.0566 | 0.0713 |
| 900 | 0.0786 | 0.0883 | 0.0815 | 0.1108 | 0.1155 | 0.0841 | 0.1069 |

#### The strongest X-ray line, worked through

For 0 0 4, d = 3.1409 Å, so 2θ = 28.39° and sin θ/λ = 0.1592 per Å. Each element's sum is over its atoms in the calculated cell of 40, and holds their phases and thermal factors.

| Element | f (electrons) | Sum, real part | Imaginary part |
| --- | --- | --- | --- |
| Cs | 46.67 | −4.996 | 5.529 |
| Na | 8.89 | −4.306 | 5.401 |
| Cl | 13.29 | −4.570 | 6.354 |
| Cu | 25.03 | −0.912 | 0.183 |
| Ga | 26.42 | −0.797 | 0.449 |
| Li | 1.87 | −0.870 | 0.381 |
| Ag | 40.61 | −0.237 | 0.917 |

Adding f times each sum gives |F| = 589.8 electrons. The line's strength is |F|² times the number of equivalent reflections, 2, times the Lorentz and polarisation factor (1 + cos²2θ)/(sin²θ·cos θ) = 30.4. Neutrons have the same form without the factor 1 + cos²2θ.

#### Lines

From 2θ = 3.1° to 70°, 309 distinct reflections reach 1% of the strongest for X-rays or for neutrons. These are the 150 strongest. Reflections that overlap are listed apart.

| h k l | d (Å) | 2θ (°) | Equivalents | X-ray F (electrons) | X-ray strength (strongest = 100) | Neutron F (fm) | Neutron strength (strongest = 100) |
| --- | --- | --- | --- | --- | --- | --- | --- |
| 0 0 1 | 12.5636 | 7.03 | 2 | 58.0 | 16.8 | 10.9 | 3.8 |
| 1 0 1 | 8.6897 | 10.17 | 2 | 60.4 | 8.7 | 10.3 | 1.6 |
| 0 1 1 | 8.3975 | 10.53 | 2 | 66.1 | 9.7 | 13.4 | 2.5 |
| 0 1 −1 | 7.2577 | 12.19 | 2 | 152.0 | 38.1 | 36.1 | 13.8 |
| 1 −1 0 | 6.7524 | 13.10 | 2 | 71.8 | 7.3 | 6.9 | 0.4 |
| 1 −1 1 | 6.2836 | 14.08 | 2 | 98.4 | 11.9 | 35.9 | 10.2 |
| 0 1 2 | 5.6994 | 15.54 | 2 | 57.0 | 3.3 | 8.1 | 0.4 |
| 1 1 −1 | 5.1888 | 17.07 | 2 | 110.6 | 10.1 | 14.4 | 1.1 |
| 2 0 1 | 4.7324 | 18.74 | 2 | 61.8 | 2.6 | 13.3 | 0.8 |
| 2 0 0 | 4.5175 | 19.64 | 2 | 299.8 | 56.0 | 6.1 | 0.2 |
| 2 −1 1 | 4.2194 | 21.04 | 2 | 235.2 | 29.9 | 21.3 | 1.6 |
| 0 2 2 | 4.1988 | 21.14 | 2 | 31.5 | 0.5 | 53.4 | 10.2 |
| 1 1 3 | 4.1941 | 21.17 | 2 | 33.1 | 0.6 | 54.4 | 10.5 |
| 1 2 2 | 4.1024 | 21.64 | 2 | 197.6 | 19.8 | 24.8 | 2.1 |
| 0 1 3 | 4.0804 | 21.76 | 2 | 214.6 | 23.2 | 26.4 | 2.3 |
| 2 1 0 | 4.0697 | 21.82 | 2 | 56.2 | 1.6 | 27.8 | 2.6 |
| 1 2 −1 | 3.7569 | 23.66 | 2 | 81.7 | 2.8 | 6.4 | 0.1 |
| 0 2 −2 | 3.6289 | 24.51 | 2 | 163.8 | 10.5 | 48.7 | 6.4 |
| 1 −2 2 | 3.6185 | 24.58 | 2 | 292.5 | 33.4 | 63.0 | 10.6 |
| 2 1 3 | 3.5775 | 24.87 | 2 | 350.2 | 46.7 | 21.5 | 1.2 |
| −1 2 2 | 3.5685 | 24.93 | 2 | 337.1 | 43.0 | 28.1 | 2.1 |
| 2 1 −1 | 3.5400 | 25.14 | 2 | 234.5 | 20.5 | 72.1 | 13.3 |
| 2 2 2 | 3.3979 | 26.21 | 2 | 208.7 | 14.8 | 79.0 | 14.7 |
| −1 1 3 | 3.3754 | 26.38 | 2 | 202.8 | 13.8 | 85.6 | 17.1 |
| 0 3 1 | 3.3085 | 26.93 | 2 | 135.3 | 5.9 | 87.5 | 17.2 |
| 1 0 4 | 3.2925 | 27.06 | 2 | 144.2 | 6.6 | 90.7 | 18.3 |
| 1 3 1 | 3.1630 | 28.19 | 2 | 578.9 | 97.8 | 147.4 | 44.6 |
| 1 2 −2 | 3.1622 | 28.20 | 2 | 457.5 | 61.1 | 141.0 | 40.8 |
| 2 −2 2 | 3.1418 | 28.38 | 2 | 137.8 | 5.5 | 31.9 | 2.1 |
| 0 0 4 | 3.1409 | 28.39 | 2 | 589.8 | 100.0 | 155.5 | 49.0 |
| 2 2 3 | 3.1189 | 28.60 | 2 | 92.0 | 2.4 | 45.0 | 4.0 |
| 1 3 0 | 3.0690 | 29.07 | 2 | 105.5 | 3.0 | 27.0 | 1.4 |
| −1 3 1 | 3.0535 | 29.22 | 2 | 425.9 | 49.0 | 126.2 | 30.6 |
| 2 0 4 | 3.0482 | 29.28 | 2 | 404.1 | 44.0 | 119.7 | 27.4 |
| 3 0 0 | 3.0117 | 29.64 | 2 | 84.9 | 1.9 | 46.4 | 4.0 |
| 3 −1 1 | 2.9946 | 29.81 | 2 | 594.7 | 91.6 | 232.6 | 100.0 |
| 2 2 −1 | 2.9608 | 30.16 | 2 | 106.4 | 2.9 | 44.0 | 3.5 |
| 3 1 3 | 2.8407 | 31.47 | 2 | 203.0 | 9.5 | 80.2 | 10.7 |
| −2 2 2 | 2.8303 | 31.59 | 2 | 193.1 | 8.5 | 71.5 | 8.5 |
| 2 3 1 | 2.7414 | 32.64 | 2 | 93.1 | 1.8 | 71.9 | 8.1 |
| 1 0 −4 | 2.7218 | 32.88 | 2 | 87.1 | 1.6 | 63.4 | 6.2 |
| 3 2 2 | 2.6889 | 33.29 | 2 | 319.3 | 20.8 | 104.7 | 16.5 |
| −2 1 3 | 2.6728 | 33.50 | 2 | 349.2 | 24.6 | 118.7 | 20.9 |
| 3 0 4 | 2.6037 | 34.42 | 2 | 24.7 | 0.1 | 42.9 | 2.6 |
| −2 3 1 | 2.6025 | 34.43 | 2 | 53.2 | 0.5 | 49.6 | 3.5 |
| 3 −2 2 | 2.5756 | 34.80 | 2 | 247.1 | 11.3 | 27.8 | 1.1 |
| 0 4 0 | 2.4697 | 36.35 | 2 | 134.6 | 3.1 | 20.2 | 0.5 |
| 1 −3 3 | 2.4590 | 36.51 | 2 | 259.2 | 11.2 | 55.6 | 3.9 |
| 1 −1 5 | 2.4573 | 36.54 | 2 | 156.4 | 4.1 | 19.1 | 0.5 |
| 1 −4 0 | 2.3977 | 37.48 | 2 | 244.6 | 9.4 | 69.1 | 5.8 |
| 2 −1 5 | 2.3899 | 37.61 | 2 | 242.1 | 9.2 | 67.7 | 5.5 |
| 1 4 0 | 2.3671 | 37.98 | 2 | 30.1 | 0.1 | 121.5 | 17.4 |
| 0 1 −5 | 2.3528 | 38.22 | 2 | 44.8 | 0.3 | 128.9 | 19.4 |
| 2 −3 3 | 2.3286 | 38.63 | 2 | 202.6 | 6.0 | 111.0 | 14.1 |
| 3 3 1 | 2.2902 | 39.31 | 2 | 271.2 | 10.4 | 27.4 | 0.8 |
| 4 −1 1 | 2.2860 | 39.38 | 2 | 184.4 | 4.8 | 18.3 | 0.4 |
| 2 0 −4 | 2.2756 | 39.57 | 2 | 277.9 | 10.8 | 20.2 | 0.4 |
| 4 1 3 | 2.2691 | 39.69 | 2 | 237.1 | 7.8 | 13.9 | 0.2 |
| −3 2 2 | 2.2609 | 39.84 | 2 | 247.9 | 8.5 | 22.8 | 0.6 |
| 4 0 0 | 2.2588 | 39.88 | 2 | 232.5 | 7.4 | 14.3 | 0.2 |
| 1 3 −3 | 2.2314 | 40.39 | 2 | 449.4 | 27.0 | 132.9 | 18.7 |
| 1 3 5 | 2.2260 | 40.49 | 2 | 609.2 | 49.3 | 234.0 | 57.6 |
| 2 −4 0 | 2.1904 | 41.18 | 2 | 410.9 | 21.6 | 124.7 | 15.9 |
| 3 −1 5 | 2.1871 | 41.24 | 2 | 417.6 | 22.2 | 126.5 | 16.3 |
| 4 0 4 | 2.1724 | 41.54 | 2 | 156.8 | 3.1 | 46.9 | 2.2 |
| −3 3 1 | 2.1691 | 41.60 | 2 | 169.3 | 3.6 | 46.7 | 2.2 |
| 4 2 2 | 2.1591 | 41.80 | 2 | 327.7 | 13.3 | 107.7 | 11.5 |
| −3 1 3 | 2.1482 | 42.03 | 2 | 329.1 | 13.2 | 114.8 | 13.0 |
| 2 4 0 | 2.1443 | 42.11 | 2 | 49.8 | 0.3 | 55.2 | 3.0 |
| 4 2 3 | 2.1320 | 42.36 | 2 | 120.0 | 1.7 | 57.5 | 3.2 |
| 1 1 −5 | 2.1312 | 42.38 | 2 | 50.0 | 0.3 | 71.0 | 4.9 |
| 3 2 −2 | 2.1241 | 42.53 | 2 | 219.2 | 5.7 | 44.3 | 1.9 |
| 4 −2 2 | 2.1097 | 42.83 | 2 | 175.7 | 3.6 | 80.4 | 6.2 |
| 3 −3 3 | 2.0945 | 43.16 | 2 | 261.9 | 7.9 | 53.7 | 2.7 |
| 4 1 −1 | 2.0471 | 44.21 | 2 | 365.5 | 14.6 | 123.8 | 13.8 |
| 3 3 5 | 2.0009 | 45.29 | 2 | 215.8 | 4.8 | 9.4 | 0.1 |
| −1 3 5 | 1.9927 | 45.48 | 2 | 251.8 | 6.5 | 10.1 | 0.1 |
| 3 2 6 | 1.9698 | 46.04 | 2 | 160.0 | 2.5 | 13.1 | 0.1 |
| −1 4 4 | 1.9678 | 46.09 | 2 | 172.3 | 2.9 | 13.5 | 0.2 |
| 4 3 2 | 1.9492 | 46.56 | 2 | 27.7 | 0.1 | 55.6 | 2.6 |
| 4 3 1 | 1.9147 | 47.44 | 2 | 181.5 | 3.1 | 121.1 | 11.7 |
| 0 5 −1 | 1.9086 | 47.61 | 2 | 354.9 | 11.6 | 72.0 | 4.1 |
| 3 0 −4 | 1.9044 | 47.72 | 2 | 197.2 | 3.6 | 126.5 | 12.6 |
| 1 −2 6 | 1.9002 | 47.83 | 2 | 356.5 | 11.6 | 70.7 | 3.9 |
| 0 5 3 | 1.8995 | 47.85 | 2 | 237.8 | 5.2 | 46.2 | 1.7 |
| 1 −5 1 | 1.8945 | 47.98 | 2 | 156.1 | 2.2 | 88.9 | 6.2 |
| 2 1 7 | 1.8925 | 48.04 | 2 | 240.1 | 5.2 | 48.2 | 1.8 |
| 3 4 4 | 1.8905 | 48.09 | 2 | 197.7 | 3.5 | 54.1 | 2.3 |
| 2 −2 6 | 1.8881 | 48.16 | 2 | 161.0 | 2.3 | 95.1 | 7.0 |
| 3 4 0 | 1.8865 | 48.20 | 2 | 254.2 | 5.8 | 36.8 | 1.1 |
| −1 2 6 | 1.8784 | 48.42 | 2 | 182.6 | 3.0 | 65.0 | 3.3 |
| 2 1 −5 | 1.8758 | 48.49 | 2 | 259.1 | 5.9 | 42.6 | 1.4 |
| 4 −3 3 | 1.8381 | 49.55 | 2 | 88.9 | 0.7 | 70.1 | 3.6 |
| 2 5 3 | 1.8265 | 49.89 | 2 | 292.8 | 7.1 | 105.1 | 8.1 |
| 0 4 −4 | 1.8144 | 50.24 | 2 | 60.7 | 0.3 | 105.1 | 8.0 |
| 0 1 7 | 1.8141 | 50.25 | 2 | 347.4 | 9.8 | 123.3 | 11.0 |
| 5 1 4 | 1.8130 | 50.29 | 2 | 95.6 | 0.7 | 59.6 | 2.6 |
| 2 −4 4 | 1.8093 | 50.40 | 2 | 363.2 | 10.7 | 115.2 | 9.6 |
| 5 0 0 | 1.8070 | 50.46 | 2 | 13.6 | 0.0 | 84.2 | 5.1 |
| 2 −5 1 | 1.8043 | 50.55 | 2 | 91.5 | 0.7 | 101.9 | 7.5 |
| 3 −2 6 | 1.8002 | 50.67 | 2 | 88.2 | 0.6 | 102.7 | 7.5 |
| 4 2 6 | 1.7887 | 51.02 | 2 | 406.7 | 13.0 | 184.0 | 23.9 |
| −2 4 4 | 1.7843 | 51.15 | 2 | 415.6 | 13.5 | 201.6 | 28.6 |
| 5 2 2 | 1.7812 | 51.25 | 2 | 59.0 | 0.3 | 69.6 | 3.4 |
| −4 1 3 | 1.7736 | 51.48 | 2 | 84.5 | 0.6 | 64.8 | 2.9 |
| 4 2 −2 | 1.7700 | 51.60 | 2 | 246.9 | 4.7 | 110.0 | 8.4 |
| 5 −2 2 | 1.7592 | 51.94 | 2 | 244.4 | 4.5 | 44.7 | 1.4 |
| 3 3 −3 | 1.7296 | 52.89 | 2 | 139.5 | 1.4 | 75.3 | 3.8 |
| 2 5 −1 | 1.7153 | 53.37 | 2 | 279.5 | 5.6 | 87.0 | 5.0 |
| 1 2 −6 | 1.7067 | 53.66 | 2 | 321.4 | 7.3 | 109.5 | 7.8 |
| 5 −1 5 | 1.6891 | 54.26 | 2 | 276.7 | 5.2 | 100.2 | 6.4 |
| 4 −4 0 | 1.6881 | 54.30 | 2 | 292.2 | 5.8 | 111.3 | 7.9 |
| 4 1 7 | 1.6842 | 54.43 | 2 | 192.5 | 2.5 | 11.0 | 0.1 |
| −2 5 3 | 1.6841 | 54.44 | 2 | 196.6 | 2.6 | 18.9 | 0.2 |
| 0 6 2 | 1.6543 | 55.50 | 2 | 199.4 | 2.6 | 42.5 | 1.1 |
| 4 2 7 | 1.6468 | 55.78 | 2 | 109.9 | 0.8 | 68.5 | 2.9 |
| −1 6 2 | 1.6117 | 57.10 | 2 | 126.5 | 1.0 | 88.6 | 4.6 |
| 3 0 8 | 1.6064 | 57.31 | 2 | 164.3 | 1.6 | 94.8 | 5.3 |
| 2 6 2 | 1.5815 | 58.30 | 2 | 341.5 | 6.8 | 120.2 | 8.2 |
| 4 −4 4 | 1.5709 | 58.73 | 2 | 224.2 | 2.9 | 60.6 | 2.1 |
| 0 0 8 | 1.5704 | 58.75 | 2 | 337.1 | 6.5 | 113.8 | 7.3 |
| 6 1 3 | 1.5650 | 58.97 | 2 | 264.8 | 4.0 | 97.8 | 5.4 |
| 3 5 −1 | 1.5631 | 59.05 | 2 | 71.0 | 0.3 | 72.2 | 2.9 |
| −5 2 2 | 1.5603 | 59.17 | 2 | 295.1 | 4.9 | 116.3 | 7.5 |
| 6 0 4 | 1.5539 | 59.43 | 2 | 244.2 | 3.3 | 84.9 | 4.0 |
| −5 3 1 | 1.5507 | 59.57 | 2 | 236.9 | 3.1 | 73.3 | 3.0 |
| 1 −6 2 | 1.5408 | 59.99 | 2 | 150.0 | 1.2 | 74.7 | 3.1 |
| 0 6 −2 | 1.5374 | 60.14 | 2 | 195.3 | 2.1 | 84.8 | 3.9 |
| 2 −3 7 | 1.5359 | 60.20 | 2 | 180.1 | 1.8 | 87.9 | 4.2 |
| 5 1 7 | 1.5322 | 60.36 | 2 | 121.9 | 0.8 | 76.0 | 3.1 |
| 1 −3 7 | 1.5317 | 60.39 | 2 | 193.2 | 2.0 | 82.9 | 3.7 |
| 5 4 4 | 1.5117 | 61.27 | 2 | 252.2 | 3.3 | 87.6 | 4.1 |
| 4 −5 1 | 1.5112 | 61.29 | 2 | 249.7 | 3.2 | 75.0 | 3.0 |
| 5 −2 6 | 1.5106 | 61.32 | 2 | 250.7 | 3.3 | 80.4 | 3.4 |
| −3 2 6 | 1.5020 | 61.71 | 2 | 296.2 | 4.5 | 112.8 | 6.7 |
| 6 −2 2 | 1.4973 | 61.92 | 2 | 154.3 | 1.2 | 135.5 | 9.6 |
| 0 5 −5 | 1.4515 | 64.10 | 2 | 240.1 | 2.7 | 48.9 | 1.2 |
| 4 1 −5 | 1.4348 | 64.94 | 2 | 226.8 | 2.4 | 76.9 | 2.9 |
| 3 −5 5 | 1.4196 | 65.73 | 2 | 105.3 | 0.5 | 123.9 | 7.3 |
| 2 6 6 | 1.4111 | 66.17 | 2 | 312.8 | 4.3 | 101.2 | 4.8 |
| −1 7 1 | 1.4068 | 66.40 | 2 | 271.6 | 3.2 | 94.9 | 4.2 |
| 1 3 9 | 1.4052 | 66.48 | 2 | 321.9 | 4.5 | 109.0 | 5.6 |
| 1 −1 9 | 1.4022 | 66.65 | 2 | 72.1 | 0.2 | 90.1 | 3.8 |
| 3 −1 9 | 1.4012 | 66.70 | 2 | 284.5 | 3.5 | 100.8 | 4.8 |
| 0 6 6 | 1.3996 | 66.79 | 2 | 254.1 | 2.8 | 95.5 | 4.3 |
| −4 3 5 | 1.3994 | 66.80 | 2 | 8.0 | 0.0 | 74.8 | 2.6 |
| 3 3 9 | 1.3980 | 66.87 | 2 | 224.0 | 2.2 | 86.8 | 3.5 |
| 5 5 3 | 1.3902 | 67.30 | 2 | 199.5 | 1.7 | 101.2 | 4.7 |
| −3 1 7 | 1.3806 | 67.83 | 2 | 179.5 | 1.3 | 88.1 | 3.5 |
| −1 4 8 | 1.3542 | 69.34 | 2 | 210.1 | 1.8 | 86.2 | 3.3 |

### Limits

As a test, six supercells were drawn from the harmonic phonons' own distribution of displacements, with zero-point motion. This is the rms force that the harmonic constants miss in them, as a share of the whole, at the first of 100, 300 and 600 K where it passes 40%. The test's supercell is smaller than the phonons', and has harmonic constants of its own. A large share need not shift an element's mean frequency much.

| T (K) | All atoms of ordering F3-21 | Cs | Na | Cu | Cl | Ag | Ga | Li |
| --- | --- | --- | --- | --- | --- | --- | --- | --- |
| 100 | 29% | 23% | 29% | 56% | 28% | 34% | 31% | 24% |
| 300 | 52% | 36% | 49% | 50% | 51% | 48% | 80% | 46% |

| T (K) | All atoms of ordering F3-1 | Li | Na | Cl | Cu | Ga | Ag | Cs |
| --- | --- | --- | --- | --- | --- | --- | --- | --- |
| 300 | 43% | 35% | 49% | 43% | 53% | 47% | 44% | 37% |

| T (K) | All atoms of ordering F3-125 | Cs | Na | Cl | Cu | Ga | Li | Ag |
| --- | --- | --- | --- | --- | --- | --- | --- | --- |
| 100 | 32% | 24% | 31% | 31% | 56% | 33% | 30% | 33% |
| 300 | 62% | 36% | 68% | 60% | 85% | 67% | 46% | 58% |

Texture, absorption, anomalous scattering and diffuse scattering are left out. Each ordering is periodic, so lines that come only from its order would be weaker, broader or absent in a disordered sample. In ordering F3-21 52% of the rms force at 300 K isn't harmonic, so its values at that temperature and above are rough. For Cu in ordering F3-21 56% of the rms force isn't harmonic at 100 K, so that element's motion is rough from there. In ordering F3-1 43% of the rms force at 300 K isn't harmonic, so its values at that temperature and above are rough. In ordering F3-125 62% of the rms force at 300 K isn't harmonic, so its values at that temperature and above are rough. For Cu in ordering F3-125 56% of the rms force isn't harmonic at 100 K, so that element's motion is rough from there. No separate long-range electric term is added to the phonons, so the splitting of longitudinal from transverse optical modes is missing at Γ and rough near it.

## Local structure and the atoms' vibrations of polymorph F3

The phonons here are calculated in the learned interatomic potential that was used for the structure search.

Total scattering and X-ray absorption fine structure see distances between atoms, blurred by vibration. Neighbours tend to move together, so the blur is less than their separate motions would give. For two atoms joined by the unit vector d, the mean square relative displacement is σ² = d·U₁·d + d·U₂·d − 2⟨(d·u₁)(d·u₂)⟩, where U is an atom's own mean square displacement and the last term is summed over all the phonons with their phases.

Polymorph F3 is an ensemble of orderings. This covers ordering F3-21 (P1, 40 atoms), ordering F3-1 (P1, 40 atoms) and ordering F3-125 (P1, 40 atoms), which stand for 39%, 36% and 25% of its weight at 300 K, each for itself and for any uncalculated orderings that are assigned to it.

### Ordering F3-21

The phonons are the learned potential's, from a supercell of 1360 atoms and a mesh of 8×8×6 wave vectors. Distances are those of its static structure, with no thermal expansion.

#### Near contacts

Each row is a set of contacts that symmetry makes equal, in the first shell of its two elements. Two elements are listed if their shortest distance is within 1.25 times the larger of their nearest-neighbour distances. A shell ends at the widest gap in their distances that begins within 1.35 times the shortest. σ² is in Å². The last column is the share of the two atoms' separate motion at 300 K that their moving together removes.

| Pair | Length (Å) | In the primitive cell | σ² at 20 K | σ² at 100 K | σ² at 200 K | σ² at 300 K | σ² at 450 K | σ² at 600 K | Correlation |
| --- | --- | --- | --- | --- | --- | --- | --- | --- | --- |
| Li–Cl | 2.394 | 1 | 0.0094 | 0.0101 | 0.0129 | 0.0168 | 0.0233 | 0.0302 | 62% |
| Li–Cl | 2.396 | 1 | 0.0102 | 0.0109 | 0.0140 | 0.0184 | 0.0257 | 0.0334 | 68% |
| Li–Cl | 2.418 | 1 | 0.0101 | 0.0110 | 0.0145 | 0.0192 | 0.0270 | 0.0351 | 63% |
| Li–Cl | 2.456 | 1 | 0.0108 | 0.0119 | 0.0160 | 0.0213 | 0.0301 | 0.0393 | 58% |
| Cs–Li | 3.964 | 1 | 0.0105 | 0.0146 | 0.0225 | 0.0315 | 0.0457 | 0.0601 | 38% |
| Cs–Li | 4.122 | 1 | 0.0107 | 0.0159 | 0.0252 | 0.0355 | 0.0517 | 0.0681 | 34% |
| Cs–Li | 4.140 | 1 | 0.0114 | 0.0167 | 0.0265 | 0.0374 | 0.0545 | 0.0719 | 36% |
| Cs–Li | 4.353 | 1 | 0.0117 | 0.0176 | 0.0283 | 0.0401 | 0.0586 | 0.0773 | 33% |
| Cs–Li | 4.611 | 1 | 0.0117 | 0.0182 | 0.0294 | 0.0418 | 0.0611 | 0.0807 | 27% |
| Na–Cl | 2.629 | 1 | 0.0054 | 0.0061 | 0.0086 | 0.0118 | 0.0169 | 0.0222 | 75% |
| Na–Cl | 2.647 | 1 | 0.0056 | 0.0065 | 0.0093 | 0.0129 | 0.0185 | 0.0243 | 68% |
| Na–Cl | 2.650 | 1 | 0.0057 | 0.0066 | 0.0095 | 0.0131 | 0.0188 | 0.0248 | 71% |
| Na–Cl | 2.651 | 1 | 0.0058 | 0.0066 | 0.0096 | 0.0132 | 0.0190 | 0.0250 | 71% |
| Na–Cl | 2.656 | 1 | 0.0058 | 0.0067 | 0.0097 | 0.0134 | 0.0193 | 0.0254 | 70% |
| Na–Cl | 2.659 | 1 | 0.0058 | 0.0067 | 0.0098 | 0.0136 | 0.0197 | 0.0258 | 67% |
| Na–Cl | 2.668 | 1 | 0.0059 | 0.0069 | 0.0101 | 0.0140 | 0.0202 | 0.0265 | 69% |
| Na–Cl | 2.676 | 1 | 0.0060 | 0.0071 | 0.0105 | 0.0145 | 0.0210 | 0.0277 | 70% |
| Na–Cl | 2.691 | 1 | 0.0063 | 0.0074 | 0.0111 | 0.0154 | 0.0224 | 0.0295 | 68% |
| Na–Cl | 2.693 | 1 | 0.0062 | 0.0074 | 0.0110 | 0.0154 | 0.0223 | 0.0293 | 66% |
| Na–Cl | 2.701 | 1 | 0.0063 | 0.0076 | 0.0115 | 0.0161 | 0.0233 | 0.0307 | 66% |
| Na–Cl | 2.706 | 1 | 0.0064 | 0.0077 | 0.0117 | 0.0164 | 0.0239 | 0.0315 | 61% |
| Na–Cl | 2.712 | 1 | 0.0063 | 0.0078 | 0.0119 | 0.0168 | 0.0244 | 0.0321 | 60% |
| Na–Cl | 2.715 | 1 | 0.0063 | 0.0078 | 0.0120 | 0.0168 | 0.0245 | 0.0322 | 61% |
| Na–Cl | 2.731 | 1 | 0.0071 | 0.0089 | 0.0140 | 0.0198 | 0.0289 | 0.0382 | 66% |
| Na–Cl | 2.745 | 1 | 0.0069 | 0.0086 | 0.0135 | 0.0190 | 0.0278 | 0.0367 | 63% |
| Na–Cl | 2.769 | 1 | 0.0076 | 0.0097 | 0.0155 | 0.0220 | 0.0322 | 0.0426 | 58% |
| Na–Cl | 2.777 | 1 | 0.0079 | 0.0102 | 0.0165 | 0.0236 | 0.0346 | 0.0458 | 58% |
| Na–Cl | 2.777 | 1 | 0.0077 | 0.0101 | 0.0163 | 0.0233 | 0.0342 | 0.0453 | 63% |
| Na–Cl | 2.788 | 1 | 0.0077 | 0.0103 | 0.0166 | 0.0237 | 0.0348 | 0.0461 | 53% |
| Na–Cl | 2.799 | 1 | 0.0076 | 0.0099 | 0.0160 | 0.0228 | 0.0334 | 0.0442 | 51% |
| Na–Cl | 2.804 | 1 | 0.0087 | 0.0122 | 0.0204 | 0.0294 | 0.0433 | 0.0574 | 58% |
| Na–Cl | 2.806 | 1 | 0.0089 | 0.0125 | 0.0211 | 0.0304 | 0.0448 | 0.0594 | 55% |
| Na–Cl | 2.816 | 1 | 0.0079 | 0.0105 | 0.0170 | 0.0244 | 0.0358 | 0.0474 | 48% |
| Na–Cl | 2.817 | 1 | 0.0078 | 0.0103 | 0.0168 | 0.0240 | 0.0352 | 0.0465 | 51% |
| Na–Cl | 2.830 | 1 | 0.0087 | 0.0125 | 0.0210 | 0.0303 | 0.0447 | 0.0592 | 50% |
| Na–Cl | 2.839 | 1 | 0.0086 | 0.0122 | 0.0203 | 0.0293 | 0.0432 | 0.0572 | 42% |
| Na–Cl | 2.839 | 1 | 0.0084 | 0.0115 | 0.0190 | 0.0273 | 0.0402 | 0.0532 | 47% |
| Na–Cl | 2.846 | 1 | 0.0084 | 0.0116 | 0.0192 | 0.0276 | 0.0406 | 0.0537 | 44% |
| Na–Cl | 2.854 | 1 | 0.0085 | 0.0119 | 0.0199 | 0.0287 | 0.0423 | 0.0560 | 45% |
| Na–Cl | 2.865 | 1 | 0.0090 | 0.0136 | 0.0232 | 0.0336 | 0.0496 | 0.0658 | 47% |
| Na–Cl | 2.867 | 1 | 0.0091 | 0.0132 | 0.0225 | 0.0326 | 0.0481 | 0.0637 | 44% |
| Na–Cl | 2.878 | 1 | 0.0096 | 0.0142 | 0.0244 | 0.0354 | 0.0522 | 0.0693 | 43% |
| Na–Cl | 2.907 | 1 | 0.0099 | 0.0153 | 0.0265 | 0.0386 | 0.0571 | 0.0758 | 34% |
| Na–Cl | 2.907 | 1 | 0.0094 | 0.0150 | 0.0261 | 0.0380 | 0.0561 | 0.0745 | 36% |
| Na–Cl | 2.918 | 1 | 0.0104 | 0.0172 | 0.0303 | 0.0442 | 0.0655 | 0.0870 | 33% |
| Na–Cl | 2.950 | 1 | 0.0108 | 0.0177 | 0.0313 | 0.0458 | 0.0678 | 0.0901 | 25% |
| Na–Cl | 2.991 | 1 | 0.0123 | 0.0211 | 0.0380 | 0.0558 | 0.0830 | 0.1103 | 19% |
| Na–Cl | 3.006 | 1 | 0.0131 | 0.0236 | 0.0431 | 0.0634 | 0.0943 | 0.1253 | 15% |
| Na–Cl | 3.034 | 1 | 0.0141 | 0.0289 | 0.0536 | 0.0792 | 0.1180 | 0.1570 | 4% |
| Na–Cl | 3.041 | 1 | 0.0138 | 0.0272 | 0.0502 | 0.0741 | 0.1103 | 0.1467 | 5% |
| Na–Cl | 3.043 | 1 | 0.0143 | 0.0279 | 0.0516 | 0.0763 | 0.1136 | 0.1511 | 6% |
| Na–Cl | 3.094 | 1 | 0.0153 | 0.0312 | 0.0582 | 0.0861 | 0.1284 | 0.1708 | −2% |
| Cs–Na | 3.975 | 1 | 0.0070 | 0.0127 | 0.0227 | 0.0332 | 0.0493 | 0.0654 | 34% |
| Cs–Na | 4.077 | 1 | 0.0075 | 0.0154 | 0.0281 | 0.0414 | 0.0615 | 0.0817 | 29% |
| Cs–Na | 4.100 | 1 | 0.0069 | 0.0123 | 0.0219 | 0.0319 | 0.0474 | 0.0629 | 34% |
| Cs–Na | 4.137 | 1 | 0.0073 | 0.0132 | 0.0237 | 0.0347 | 0.0515 | 0.0684 | 39% |
| Cs–Na | 4.174 | 1 | 0.0070 | 0.0135 | 0.0243 | 0.0357 | 0.0530 | 0.0703 | 30% |
| Cs–Na | 4.179 | 1 | 0.0073 | 0.0143 | 0.0258 | 0.0379 | 0.0562 | 0.0747 | 28% |
| Cs–Na | 4.184 | 1 | 0.0067 | 0.0120 | 0.0213 | 0.0312 | 0.0462 | 0.0613 | 31% |
| Cs–Na | 4.187 | 1 | 0.0075 | 0.0136 | 0.0243 | 0.0356 | 0.0529 | 0.0702 | 36% |
| Cs–Na | 4.253 | 1 | 0.0075 | 0.0137 | 0.0245 | 0.0359 | 0.0533 | 0.0709 | 33% |
| Cs–Na | 4.276 | 1 | 0.0071 | 0.0125 | 0.0223 | 0.0326 | 0.0483 | 0.0642 | 36% |
| Cs–Na | 4.278 | 1 | 0.0073 | 0.0132 | 0.0235 | 0.0345 | 0.0512 | 0.0679 | 33% |
| Cs–Na | 4.286 | 1 | 0.0071 | 0.0123 | 0.0218 | 0.0319 | 0.0473 | 0.0628 | 33% |
| Cs–Na | 4.290 | 1 | 0.0074 | 0.0132 | 0.0237 | 0.0346 | 0.0514 | 0.0683 | 34% |
| Cs–Na | 4.293 | 1 | 0.0072 | 0.0131 | 0.0235 | 0.0344 | 0.0510 | 0.0678 | 34% |
| Cs–Na | 4.294 | 1 | 0.0073 | 0.0130 | 0.0233 | 0.0341 | 0.0506 | 0.0672 | 33% |
| Cs–Na | 4.304 | 1 | 0.0071 | 0.0126 | 0.0224 | 0.0327 | 0.0485 | 0.0644 | 31% |
| Cs–Na | 4.304 | 1 | 0.0078 | 0.0143 | 0.0257 | 0.0378 | 0.0561 | 0.0745 | 35% |
| Cs–Na | 4.320 | 1 | 0.0074 | 0.0132 | 0.0235 | 0.0345 | 0.0511 | 0.0679 | 34% |
| Cs–Na | 4.324 | 1 | 0.0080 | 0.0166 | 0.0305 | 0.0449 | 0.0668 | 0.0888 | 26% |
| Cs–Na | 4.328 | 1 | 0.0081 | 0.0149 | 0.0269 | 0.0395 | 0.0587 | 0.0781 | 34% |
| Cs–Na | 4.340 | 1 | 0.0083 | 0.0160 | 0.0292 | 0.0430 | 0.0639 | 0.0849 | 34% |
| Cs–Na | 4.379 | 1 | 0.0071 | 0.0123 | 0.0218 | 0.0318 | 0.0471 | 0.0626 | 32% |
| Cs–Na | 4.391 | 1 | 0.0074 | 0.0134 | 0.0240 | 0.0351 | 0.0521 | 0.0692 | 31% |
| Cs–Na | 4.406 | 1 | 0.0078 | 0.0152 | 0.0276 | 0.0406 | 0.0603 | 0.0801 | 31% |
| Cs–Na | 4.413 | 1 | 0.0076 | 0.0140 | 0.0251 | 0.0369 | 0.0547 | 0.0727 | 37% |
| Cs–Na | 4.431 | 1 | 0.0083 | 0.0158 | 0.0288 | 0.0423 | 0.0629 | 0.0837 | 29% |
| Cs–Na | 4.436 | 1 | 0.0078 | 0.0147 | 0.0266 | 0.0391 | 0.0581 | 0.0772 | 33% |
| Cs–Na | 4.464 | 1 | 0.0083 | 0.0151 | 0.0273 | 0.0402 | 0.0597 | 0.0793 | 30% |
| Cs–Na | 4.505 | 1 | 0.0084 | 0.0151 | 0.0273 | 0.0401 | 0.0596 | 0.0792 | 28% |
| Cs–Na | 4.514 | 1 | 0.0078 | 0.0136 | 0.0244 | 0.0357 | 0.0531 | 0.0705 | 32% |
| Cs–Na | 4.531 | 1 | 0.0085 | 0.0157 | 0.0285 | 0.0420 | 0.0624 | 0.0829 | 28% |
| Cs–Na | 4.544 | 1 | 0.0089 | 0.0173 | 0.0317 | 0.0467 | 0.0694 | 0.0923 | 28% |
| Cs–Na | 4.607 | 1 | 0.0079 | 0.0144 | 0.0259 | 0.0381 | 0.0565 | 0.0751 | 31% |
| Cs–Na | 4.617 | 1 | 0.0079 | 0.0147 | 0.0266 | 0.0390 | 0.0580 | 0.0770 | 29% |
| Cs–Na | 4.625 | 1 | 0.0086 | 0.0157 | 0.0284 | 0.0418 | 0.0621 | 0.0825 | 27% |
| Cs–Na | 4.630 | 1 | 0.0087 | 0.0161 | 0.0293 | 0.0432 | 0.0642 | 0.0853 | 26% |
| Cs–Na | 4.640 | 1 | 0.0079 | 0.0148 | 0.0267 | 0.0393 | 0.0583 | 0.0775 | 31% |
| Cs–Na | 4.641 | 1 | 0.0084 | 0.0153 | 0.0277 | 0.0406 | 0.0604 | 0.0803 | 27% |
| Cs–Na | 4.654 | 1 | 0.0079 | 0.0150 | 0.0272 | 0.0400 | 0.0594 | 0.0789 | 31% |
| Cs–Na | 4.671 | 1 | 0.0085 | 0.0155 | 0.0281 | 0.0414 | 0.0615 | 0.0817 | 25% |
| Cs–Na | 4.704 | 1 | 0.0079 | 0.0147 | 0.0266 | 0.0390 | 0.0580 | 0.0770 | 29% |
| Cs–Na | 4.726 | 1 | 0.0085 | 0.0173 | 0.0318 | 0.0469 | 0.0698 | 0.0928 | 26% |
| Cs–Na | 4.752 | 1 | 0.0080 | 0.0145 | 0.0260 | 0.0382 | 0.0568 | 0.0754 | 28% |
| Cu–Cl | 2.359 | 1 | 0.0044 | 0.0057 | 0.0091 | 0.0130 | 0.0190 | 0.0251 | 78% |
| Cu–Cl | 2.391 | 1 | 0.0049 | 0.0071 | 0.0119 | 0.0171 | 0.0251 | 0.0333 | 73% |
| Cu–Cl | 2.416 | 1 | 0.0050 | 0.0072 | 0.0119 | 0.0172 | 0.0253 | 0.0335 | 67% |
| Cu–Cl | 2.420 | 1 | 0.0053 | 0.0082 | 0.0141 | 0.0205 | 0.0302 | 0.0400 | 66% |
| Ga–Cl | 2.711 | 1 | 0.0056 | 0.0085 | 0.0147 | 0.0214 | 0.0316 | 0.0419 | 69% |
| Ga–Cl | 2.882 | 1 | 0.0084 | 0.0182 | 0.0341 | 0.0504 | 0.0751 | 0.0999 | 42% |
| Ga–Cl | 2.974 | 1 | 0.0088 | 0.0203 | 0.0382 | 0.0566 | 0.0844 | 0.1123 | 30% |
| Ga–Cl | 3.108 | 1 | 0.0107 | 0.0266 | 0.0506 | 0.0753 | 0.1124 | 0.1497 | 15% |
| Ga–Cl | 3.207 | 1 | 0.0109 | 0.0277 | 0.0530 | 0.0788 | 0.1177 | 0.1568 | 9% |
| Ga–Cl | 3.274 | 1 | 0.0076 | 0.0142 | 0.0260 | 0.0382 | 0.0569 | 0.0756 | 41% |
| Ag–Cl | 2.522 | 1 | 0.0033 | 0.0040 | 0.0062 | 0.0086 | 0.0125 | 0.0165 | 85% |
| Ag–Cl | 2.551 | 1 | 0.0035 | 0.0046 | 0.0072 | 0.0101 | 0.0148 | 0.0195 | 79% |
| Ag–Cl | 2.600 | 1 | 0.0040 | 0.0057 | 0.0094 | 0.0136 | 0.0199 | 0.0264 | 82% |
| Ag–Cl | 2.710 | 1 | 0.0052 | 0.0099 | 0.0178 | 0.0261 | 0.0387 | 0.0514 | 71% |
| Cs–Cl | 3.273 | 1 | 0.0042 | 0.0063 | 0.0108 | 0.0156 | 0.0229 | 0.0304 | 71% |
| Cs–Cl | 3.329 | 1 | 0.0049 | 0.0075 | 0.0130 | 0.0189 | 0.0279 | 0.0370 | 65% |
| Cs–Cl | 3.339 | 1 | 0.0047 | 0.0071 | 0.0122 | 0.0177 | 0.0262 | 0.0348 | 68% |
| Cs–Cl | 3.343 | 1 | 0.0046 | 0.0070 | 0.0121 | 0.0176 | 0.0260 | 0.0344 | 62% |
| Cs–Cl | 3.357 | 1 | 0.0048 | 0.0073 | 0.0125 | 0.0182 | 0.0269 | 0.0357 | 62% |
| Cs–Cl | 3.359 | 1 | 0.0048 | 0.0073 | 0.0126 | 0.0184 | 0.0271 | 0.0360 | 64% |
| Cs–Cl | 3.363 | 1 | 0.0049 | 0.0075 | 0.0129 | 0.0188 | 0.0278 | 0.0369 | 63% |
| Cs–Cl | 3.364 | 1 | 0.0049 | 0.0079 | 0.0138 | 0.0201 | 0.0297 | 0.0395 | 61% |
| Cs–Cl | 3.379 | 1 | 0.0050 | 0.0078 | 0.0136 | 0.0198 | 0.0293 | 0.0389 | 60% |
| Cs–Cl | 3.382 | 1 | 0.0052 | 0.0085 | 0.0149 | 0.0218 | 0.0323 | 0.0428 | 63% |
| Cs–Cl | 3.389 | 1 | 0.0056 | 0.0093 | 0.0165 | 0.0242 | 0.0359 | 0.0477 | 63% |
| Cs–Cl | 3.389 | 1 | 0.0049 | 0.0079 | 0.0137 | 0.0200 | 0.0296 | 0.0393 | 59% |
| Cs–Cl | 3.393 | 1 | 0.0051 | 0.0082 | 0.0144 | 0.0210 | 0.0312 | 0.0414 | 61% |
| Cs–Cl | 3.394 | 1 | 0.0051 | 0.0081 | 0.0142 | 0.0208 | 0.0308 | 0.0408 | 58% |
| Cs–Cl | 3.394 | 1 | 0.0050 | 0.0081 | 0.0143 | 0.0208 | 0.0309 | 0.0410 | 57% |
| Cs–Cl | 3.397 | 1 | 0.0050 | 0.0080 | 0.0139 | 0.0203 | 0.0301 | 0.0399 | 56% |
| Cs–Cl | 3.398 | 1 | 0.0050 | 0.0081 | 0.0143 | 0.0208 | 0.0308 | 0.0409 | 58% |
| Cs–Cl | 3.399 | 1 | 0.0052 | 0.0083 | 0.0146 | 0.0213 | 0.0316 | 0.0420 | 58% |
| Cs–Cl | 3.399 | 1 | 0.0050 | 0.0081 | 0.0142 | 0.0206 | 0.0306 | 0.0406 | 56% |
| Cs–Cl | 3.407 | 1 | 0.0052 | 0.0086 | 0.0153 | 0.0223 | 0.0331 | 0.0439 | 58% |
| Cs–Cl | 3.408 | 1 | 0.0052 | 0.0087 | 0.0154 | 0.0225 | 0.0334 | 0.0443 | 58% |
| Cs–Cl | 3.411 | 1 | 0.0052 | 0.0085 | 0.0151 | 0.0220 | 0.0326 | 0.0433 | 57% |
| Cs–Cl | 3.414 | 1 | 0.0053 | 0.0085 | 0.0150 | 0.0219 | 0.0325 | 0.0432 | 58% |
| Cs–Cl | 3.416 | 1 | 0.0053 | 0.0088 | 0.0155 | 0.0227 | 0.0336 | 0.0447 | 60% |
| Cs–Cl | 3.419 | 1 | 0.0052 | 0.0086 | 0.0152 | 0.0223 | 0.0330 | 0.0438 | 55% |
| Cs–Cl | 3.420 | 1 | 0.0053 | 0.0087 | 0.0154 | 0.0225 | 0.0334 | 0.0443 | 56% |
| Cs–Cl | 3.421 | 1 | 0.0053 | 0.0087 | 0.0154 | 0.0224 | 0.0333 | 0.0442 | 53% |
| Cs–Cl | 3.422 | 1 | 0.0053 | 0.0088 | 0.0155 | 0.0227 | 0.0336 | 0.0447 | 55% |
| Cs–Cl | 3.424 | 1 | 0.0052 | 0.0086 | 0.0151 | 0.0221 | 0.0328 | 0.0435 | 51% |
| Cs–Cl | 3.426 | 1 | 0.0053 | 0.0086 | 0.0153 | 0.0223 | 0.0330 | 0.0439 | 54% |
| Cs–Cl | 3.426 | 1 | 0.0051 | 0.0085 | 0.0151 | 0.0220 | 0.0326 | 0.0433 | 51% |
| Cs–Cl | 3.428 | 1 | 0.0055 | 0.0093 | 0.0166 | 0.0243 | 0.0360 | 0.0479 | 54% |
| Cs–Cl | 3.432 | 1 | 0.0055 | 0.0092 | 0.0163 | 0.0239 | 0.0354 | 0.0470 | 54% |
| Cs–Cl | 3.434 | 1 | 0.0052 | 0.0087 | 0.0153 | 0.0224 | 0.0332 | 0.0441 | 52% |
| Cs–Cl | 3.442 | 1 | 0.0054 | 0.0091 | 0.0161 | 0.0235 | 0.0349 | 0.0463 | 49% |
| Cs–Cl | 3.445 | 1 | 0.0063 | 0.0119 | 0.0217 | 0.0319 | 0.0475 | 0.0631 | 59% |
| Cs–Cl | 3.445 | 1 | 0.0057 | 0.0098 | 0.0175 | 0.0256 | 0.0380 | 0.0505 | 59% |
| Cs–Cl | 3.446 | 1 | 0.0053 | 0.0089 | 0.0159 | 0.0232 | 0.0344 | 0.0457 | 49% |
| Cs–Cl | 3.449 | 1 | 0.0057 | 0.0099 | 0.0177 | 0.0259 | 0.0385 | 0.0511 | 52% |
| Cs–Cl | 3.450 | 1 | 0.0058 | 0.0103 | 0.0185 | 0.0271 | 0.0403 | 0.0535 | 57% |
| Cs–Cl | 3.452 | 1 | 0.0052 | 0.0094 | 0.0169 | 0.0248 | 0.0368 | 0.0489 | 48% |
| Cs–Cl | 3.453 | 1 | 0.0054 | 0.0093 | 0.0165 | 0.0242 | 0.0359 | 0.0477 | 49% |
| Cs–Cl | 3.456 | 1 | 0.0054 | 0.0094 | 0.0167 | 0.0245 | 0.0364 | 0.0484 | 49% |
| Cs–Cl | 3.459 | 1 | 0.0055 | 0.0095 | 0.0169 | 0.0248 | 0.0368 | 0.0489 | 47% |
| Cs–Cl | 3.467 | 1 | 0.0066 | 0.0126 | 0.0231 | 0.0341 | 0.0507 | 0.0675 | 53% |
| Cs–Cl | 3.478 | 1 | 0.0054 | 0.0110 | 0.0200 | 0.0294 | 0.0437 | 0.0580 | 47% |
| Cs–Cl | 3.515 | 1 | 0.0063 | 0.0117 | 0.0213 | 0.0314 | 0.0467 | 0.0621 | 49% |
| Cs–Cl | 3.532 | 1 | 0.0064 | 0.0124 | 0.0227 | 0.0334 | 0.0497 | 0.0661 | 41% |
| Cs–Cl | 3.546 | 1 | 0.0063 | 0.0118 | 0.0216 | 0.0319 | 0.0474 | 0.0630 | 39% |
| Cs–Cl | 3.553 | 1 | 0.0068 | 0.0134 | 0.0248 | 0.0366 | 0.0545 | 0.0725 | 40% |
| Cs–Cl | 3.590 | 1 | 0.0072 | 0.0152 | 0.0283 | 0.0418 | 0.0624 | 0.0830 | 35% |
| Cs–Cl | 3.597 | 1 | 0.0068 | 0.0154 | 0.0289 | 0.0428 | 0.0637 | 0.0848 | 39% |
| Cs–Cl | 3.598 | 1 | 0.0070 | 0.0145 | 0.0270 | 0.0399 | 0.0595 | 0.0791 | 36% |
| Cs–Cl | 3.718 | 1 | 0.0075 | 0.0177 | 0.0333 | 0.0494 | 0.0737 | 0.0981 | 24% |
| Cs–Cl | 3.724 | 1 | 0.0079 | 0.0183 | 0.0346 | 0.0513 | 0.0765 | 0.1018 | 19% |
| Cs–Cl | 3.923 | 1 | 0.0103 | 0.0279 | 0.0537 | 0.0800 | 0.1196 | 0.1592 | −5% |
| Cs–Cl | 4.007 | 1 | 0.0098 | 0.0282 | 0.0544 | 0.0810 | 0.1211 | 0.1612 | −1% |
| Cs–Cl | 4.094 | 1 | 0.0097 | 0.0251 | 0.0481 | 0.0715 | 0.1068 | 0.1422 | −2% |
| Cs–Cu | 3.958 | 1 | 0.0061 | 0.0147 | 0.0280 | 0.0416 | 0.0622 | 0.0828 | 36% |
| Cs–Cu | 3.966 | 1 | 0.0063 | 0.0155 | 0.0297 | 0.0442 | 0.0661 | 0.0880 | 38% |
| Cs–Cu | 4.098 | 1 | 0.0065 | 0.0163 | 0.0311 | 0.0463 | 0.0692 | 0.0922 | 33% |
| Cs–Cu | 4.262 | 1 | 0.0072 | 0.0191 | 0.0368 | 0.0548 | 0.0819 | 0.1091 | 27% |
| Cs–Cu | 4.453 | 1 | 0.0065 | 0.0165 | 0.0316 | 0.0470 | 0.0703 | 0.0936 | 25% |
| Cs–Ag | 3.913 | 1 | 0.0048 | 0.0125 | 0.0239 | 0.0356 | 0.0532 | 0.0709 | 38% |
| Cs–Ag | 4.076 | 1 | 0.0055 | 0.0155 | 0.0300 | 0.0447 | 0.0669 | 0.0891 | 34% |
| Cs–Ag | 4.112 | 1 | 0.0057 | 0.0163 | 0.0315 | 0.0470 | 0.0704 | 0.0937 | 27% |
| Cs–Ag | 4.347 | 1 | 0.0062 | 0.0184 | 0.0358 | 0.0534 | 0.0799 | 0.1064 | 30% |
| Cs–Ag | 4.385 | 1 | 0.0067 | 0.0205 | 0.0401 | 0.0598 | 0.0895 | 0.1193 | 26% |

Where a shell is narrow, a measurement sees its thermal σ² and the static variance of its lengths added together. By kind, and split at any gap of over 0.2 Å, these are:

| Pair | Contacts in the primitive cell | Mean length (Å) | Static variance (Å²) | Thermal σ² at 20 K (Å²) | At 300 K | Range of lengths (Å) | Range of σ² at 300 K |
| --- | --- | --- | --- | --- | --- | --- | --- |
| Li–Cl | 4 | 2.416 | 0.0006 | 0.0101 | 0.0189 | 2.394 to 2.456 | 0.0168 to 0.0213 |
| Cs–Li from 3.96 Å | 3 | 4.075 | 0.0063 | 0.0109 | 0.0348 | 3.964 to 4.140 | 0.0315 to 0.0374 |
| Cs–Li from 4.35 Å | 1 | 4.353 | 0.0000 | 0.0117 | 0.0401 | 4.353 to 4.353 | 0.0401 to 0.0401 |
| Cs–Li from 4.61 Å | 1 | 4.611 | 0.0000 | 0.0117 | 0.0418 | 4.611 to 4.611 | 0.0418 to 0.0418 |
| Na–Cl | 43 | 2.809 | 0.0152 | 0.0085 | 0.0305 | 2.629 to 3.094 | 0.0118 to 0.0861 |
| Cs–Na | 43 | 4.400 | 0.0375 | 0.0077 | 0.0379 | 3.975 to 4.752 | 0.0312 to 0.0469 |
| Cu–Cl | 4 | 2.397 | 0.0006 | 0.0049 | 0.0169 | 2.359 to 2.420 | 0.0130 to 0.0205 |
| Ga–Cl | 6 | 3.026 | 0.0373 | 0.0087 | 0.0534 | 2.711 to 3.274 | 0.0214 to 0.0788 |
| Ag–Cl | 4 | 2.596 | 0.0051 | 0.0040 | 0.0146 | 2.522 to 2.710 | 0.0086 to 0.0261 |
| Cs–Cl | 58 | 3.469 | 0.0228 | 0.0057 | 0.0280 | 3.273 to 4.094 | 0.0156 to 0.0810 |
| Cs–Cu | 5 | 4.147 | 0.0355 | 0.0065 | 0.0468 | 3.958 to 4.453 | 0.0416 to 0.0548 |
| Cs–Ag from 3.91 Å | 3 | 4.034 | 0.0075 | 0.0054 | 0.0424 | 3.913 to 4.112 | 0.0356 to 0.0470 |
| Cs–Ag from 4.35 Å | 2 | 4.366 | 0.0004 | 0.0064 | 0.0566 | 4.347 to 4.385 | 0.0534 to 0.0598 |

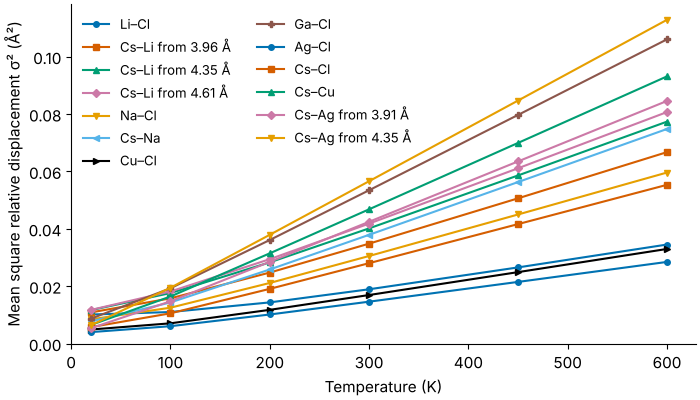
The mean σ² of each kind of near contact in ordering F3-21. A stiff bond has a small value that rises slowly.

#### Pair distribution

Every pair within 13.5 Å adds a Gaussian of variance σ² at its distance. With ρᵢⱼ(r) the pairs of two elements per Å and per atom, each counted from both of its atoms, ρ the atoms per Å³ and w an element's weight, G(r) = Σ wᵢ·wⱼ·ρᵢⱼ(r)/(⟨w⟩²·r) − 4πr·ρ. Here ρ = 1/28.836. For X-rays w is taken as the atomic number, and for neutrons it is the natural element's scattering length in pymatgen's table. That length is negative for Li, whose pairs with the other elements give negative peaks. At 300 K, in 1/Å²:

| r (Å) | X-rays | neutrons |
| --- | --- | --- |
| 1.20 | −0.52 | −0.52 |
| 1.30 | −0.57 | −0.57 |
| 1.40 | −0.61 | −0.61 |
| 1.50 | −0.65 | −0.65 |
| 1.60 | −0.70 | −0.70 |
| 1.70 | −0.74 | −0.74 |
| 1.80 | −0.78 | −0.78 |
| 1.90 | −0.83 | −0.83 |
| 2.00 | −0.87 | −0.87 |
| 2.10 | −0.89 | −0.89 |
| 2.20 | −0.87 | −0.85 |
| 2.30 | −0.79 | −0.73 |
| 2.40 | −0.65 | −0.55 |
| 2.50 | −0.44 | −0.23 |
| 2.60 | −0.32 | 0.15 |
| 2.70 | −0.38 | 0.28 |
| 2.80 | −0.56 | 0.06 |
| 2.90 | −0.78 | −0.31 |
| 3.00 | −0.89 | −0.60 |
| 3.10 | −0.69 | −0.63 |
| 3.20 | 0.04 | −0.25 |
| 3.30 | 1.12 | 0.41 |
| 3.40 | 1.70 | 0.81 |
| 3.50 | 1.31 | 0.70 |
| 3.60 | 0.49 | 0.48 |
| 3.70 | −0.02 | 0.56 |
| 3.80 | −0.07 | 0.86 |
| 3.90 | 0.13 | 1.09 |
| 4.00 | 0.41 | 1.09 |
| 4.10 | 0.70 | 0.93 |
| 4.20 | 0.94 | 0.74 |
| 4.30 | 1.06 | 0.55 |
| 4.40 | 1.02 | 0.38 |
| 4.50 | 0.86 | 0.20 |
| 4.60 | 0.61 | 0.02 |
| 4.70 | 0.31 | −0.18 |
| 4.80 | 0.04 | −0.39 |
| 4.90 | −0.16 | −0.58 |
| 5.00 | −0.29 | −0.71 |
| 5.10 | −0.41 | −0.77 |
| 5.20 | −0.55 | −0.79 |
| 5.30 | −0.73 | −0.79 |
| 5.40 | −0.91 | −0.74 |
| 5.50 | −1.04 | −0.61 |
| 5.60 | −1.08 | −0.45 |
| 5.70 | −1.04 | −0.32 |
| 5.80 | −0.95 | −0.29 |
| 5.90 | −0.83 | −0.35 |
| 6.00 | −0.70 | −0.40 |
| 6.10 | −0.55 | −0.38 |
| 6.20 | −0.37 | −0.27 |
| 6.30 | −0.17 | −0.10 |
| 6.40 | 0.06 | 0.06 |
| 6.50 | 0.35 | 0.19 |
| 6.60 | 0.72 | 0.31 |
| 6.70 | 1.06 | 0.43 |
| 6.80 | 1.24 | 0.56 |
| 6.90 | 1.18 | 0.67 |
| 7.00 | 0.99 | 0.75 |
| 7.10 | 0.79 | 0.81 |
| 7.20 | 0.65 | 0.85 |
| 7.30 | 0.58 | 0.89 |
| 7.40 | 0.57 | 0.93 |
| 7.50 | 0.59 | 0.93 |
| 7.60 | 0.59 | 0.83 |
| 7.70 | 0.51 | 0.59 |
| 7.80 | 0.29 | 0.22 |
| 7.90 | −0.05 | −0.21 |
| 8.00 | −0.48 | −0.61 |

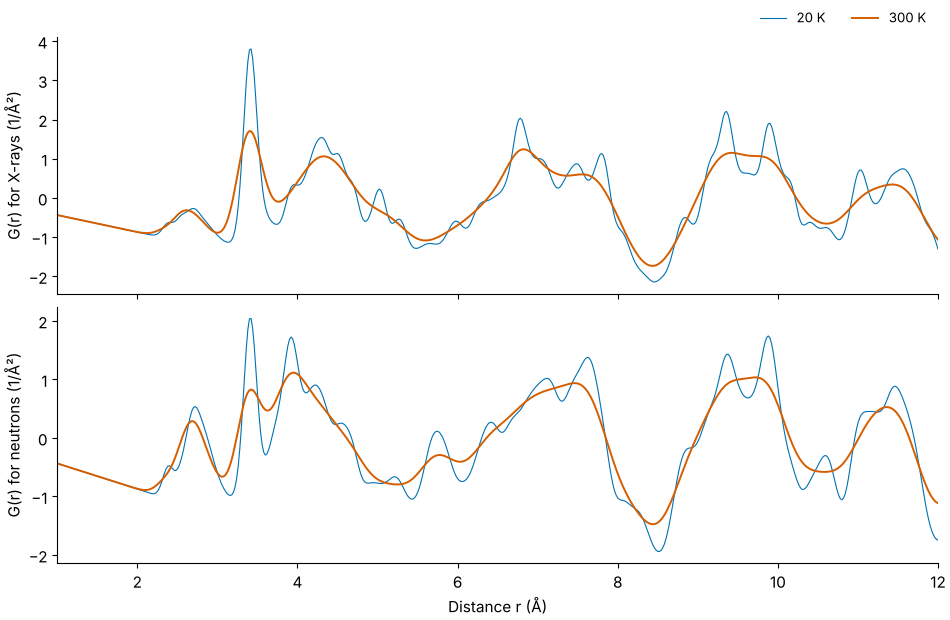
The reduced pair distribution function of ordering F3-21 at 20 and 300 K, weighted for X-rays and for neutrons. The peaks' widths come from harmonic vibration alone, with no instrument's blur.

#### Kinetic energies and isotopes

An atom's kinetic energy K is half of its share of every mode's energy, and its mean force constant is its mass times its mean square angular frequency. K exceeds the classical 3kT/2 by an amount that, when hot, goes as the force constant over the mass, so among one element's sites the stiffest draws the heavy isotopes most. Modes too soft to count elsewhere are given their classical energy here. For a nominal isotope one unit heavier than the element's mean mass m, whether or not it has one, ln β = (K/kT − 3/2)/(m + 1), to first order in the mass. For the first site below at 300 K that is (45.327/25.852 − 1.5)/(6.94 + 1) = 31.90×10⁻³. Between two phases at equilibrium the difference of their 1000 ln β is the vibrational part of the fractionation, per thousand. In the heaviest elements the nucleus's size matters more.

| Element | Atoms | Nearest neighbour (Å) | K at 20 K (meV) | K at 300 K | K at 600 K | Force constant (N/m) | 1000 ln β at 300 K | At 600 K |
| --- | --- | --- | --- | --- | --- | --- | --- | --- |
| Li | 1 | 2.394 | 27.509 | 45.327 | 80.921 | 37 | 31.90 | 8.20 |
| Na | 1 | 2.788 | 12.370 | 40.192 | 78.268 | 26 | 2.28 | 0.57 |
| Na | 1 | 2.629 | 15.164 | 41.046 | 78.705 | 42 | 3.66 | 0.93 |
| Na | 1 | 2.799 | 12.424 | 40.232 | 78.288 | 27 | 2.34 | 0.59 |
| Na | 1 | 2.659 | 14.194 | 40.708 | 78.531 | 36 | 3.11 | 0.79 |
| Na | 1 | 2.777 | 13.083 | 40.347 | 78.347 | 29 | 2.53 | 0.64 |
| Na | 1 | 2.650 | 15.468 | 41.026 | 78.693 | 42 | 3.63 | 0.92 |
| Na | 1 | 2.691 | 14.870 | 40.837 | 78.596 | 38 | 3.32 | 0.84 |
| Na | 1 | 2.651 | 15.106 | 40.937 | 78.648 | 40 | 3.48 | 0.88 |
| Cl | 1 | 2.416 | 13.392 | 40.458 | 78.404 | 48 | 1.78 | 0.45 |
| Cl | 1 | 2.420 | 12.148 | 40.187 | 78.266 | 40 | 1.50 | 0.38 |
| Cl | 1 | 2.731 | 11.615 | 40.048 | 78.195 | 36 | 1.35 | 0.34 |
| Cl | 1 | 2.656 | 12.132 | 40.222 | 78.285 | 41 | 1.53 | 0.39 |
| Cl | 1 | 2.359 | 12.142 | 40.244 | 78.295 | 42 | 1.56 | 0.39 |
| Cl | 1 | 2.647 | 12.639 | 40.322 | 78.335 | 44 | 1.64 | 0.41 |
| Cl | 1 | 2.804 | 10.721 | 39.854 | 78.097 | 30 | 1.14 | 0.29 |
| Cl | 1 | 2.777 | 11.521 | 40.003 | 78.172 | 35 | 1.30 | 0.33 |
| Cl | 1 | 2.522 | 13.669 | 40.657 | 78.506 | 54 | 1.99 | 0.50 |
| Cl | 1 | 2.691 | 11.807 | 40.125 | 78.235 | 38 | 1.43 | 0.36 |
| Cl | 1 | 2.551 | 13.753 | 40.574 | 78.463 | 51 | 1.91 | 0.48 |
| Cl | 1 | 2.769 | 11.526 | 40.006 | 78.174 | 35 | 1.30 | 0.33 |
| Cl | 1 | 2.799 | 11.555 | 40.015 | 78.178 | 35 | 1.31 | 0.33 |
| Cl | 1 | 2.600 | 12.571 | 40.349 | 78.349 | 45 | 1.67 | 0.42 |
| Cl | 1 | 2.418 | 10.985 | 39.997 | 78.171 | 35 | 1.29 | 0.33 |
| Cl | 1 | 2.394 | 12.754 | 40.322 | 78.335 | 44 | 1.64 | 0.41 |
| Cl | 1 | 2.396 | 12.109 | 40.194 | 78.270 | 40 | 1.50 | 0.38 |
| Cl | 1 | 2.710 | 12.310 | 40.217 | 78.281 | 41 | 1.53 | 0.38 |
| Cl | 1 | 2.650 | 11.972 | 40.239 | 78.294 | 42 | 1.55 | 0.39 |
| Cl | 1 | 2.391 | 11.571 | 40.110 | 78.228 | 38 | 1.41 | 0.36 |
| Cu | 1 | 2.359 | 7.817 | 39.436 | 77.887 | 33 | 0.39 | 0.10 |
| Ga | 1 | 2.711 | 7.160 | 39.304 | 77.820 | 29 | 0.29 | 0.07 |
| Ag | 1 | 2.522 | 6.635 | 39.322 | 77.830 | 47 | 0.19 | 0.05 |
| Cs | 1 | 3.343 | 6.167 | 39.146 | 77.741 | 39 | 0.11 | 0.03 |
| Cs | 1 | 3.394 | 5.797 | 39.097 | 77.716 | 34 | 0.09 | 0.02 |
| Cs | 1 | 3.393 | 5.796 | 39.092 | 77.713 | 33 | 0.09 | 0.02 |
| Cs | 1 | 3.363 | 5.865 | 39.107 | 77.721 | 35 | 0.10 | 0.02 |
| Cs | 1 | 3.329 | 6.237 | 39.153 | 77.744 | 40 | 0.11 | 0.03 |
| Cs | 1 | 3.273 | 5.933 | 39.124 | 77.729 | 37 | 0.10 | 0.03 |
| Cs | 1 | 3.394 | 5.911 | 39.108 | 77.721 | 35 | 0.10 | 0.02 |
| Cs | 1 | 3.364 | 5.779 | 39.101 | 77.718 | 34 | 0.09 | 0.02 |

### Ordering F3-1

The phonons are the learned potential's, from a supercell of 1360 atoms and a mesh of 8×8×6 wave vectors. Distances are those of its static structure, with no thermal expansion.

#### Near contacts

Each row is a set of contacts that symmetry makes equal, in the first shell of its two elements. Two elements are listed if their shortest distance is within 1.25 times the larger of their nearest-neighbour distances. A shell ends at the widest gap in their distances that begins within 1.35 times the shortest. σ² is in Å². The last column is the share of the two atoms' separate motion at 300 K that their moving together removes.

| Pair | Length (Å) | In the primitive cell | σ² at 20 K | σ² at 100 K | σ² at 200 K | σ² at 300 K | σ² at 450 K | σ² at 600 K | Correlation |
| --- | --- | --- | --- | --- | --- | --- | --- | --- | --- |
| Li–Cl | 2.376 | 1 | 0.0091 | 0.0097 | 0.0121 | 0.0156 | 0.0216 | 0.0280 | 65% |
| Li–Cl | 2.381 | 1 | 0.0098 | 0.0103 | 0.0131 | 0.0170 | 0.0237 | 0.0307 | 70% |
| Li–Cl | 2.402 | 1 | 0.0096 | 0.0105 | 0.0135 | 0.0178 | 0.0248 | 0.0322 | 66% |
| Li–Cl | 2.406 | 1 | 0.0097 | 0.0104 | 0.0133 | 0.0173 | 0.0241 | 0.0313 | 66% |
| Cs–Li | 4.004 | 1 | 0.0104 | 0.0145 | 0.0223 | 0.0312 | 0.0452 | 0.0595 | 39% |
| Cs–Li | 4.047 | 1 | 0.0102 | 0.0144 | 0.0223 | 0.0311 | 0.0451 | 0.0593 | 41% |
| Cs–Li | 4.098 | 1 | 0.0109 | 0.0162 | 0.0257 | 0.0362 | 0.0527 | 0.0695 | 36% |
| Cs–Li | 4.351 | 1 | 0.0115 | 0.0182 | 0.0295 | 0.0420 | 0.0614 | 0.0811 | 35% |
| Cs–Li | 4.546 | 1 | 0.0116 | 0.0190 | 0.0312 | 0.0445 | 0.0652 | 0.0861 | 29% |
| Na–Cl | 2.637 | 1 | 0.0055 | 0.0064 | 0.0091 | 0.0126 | 0.0181 | 0.0237 | 70% |
| Na–Cl | 2.643 | 1 | 0.0056 | 0.0064 | 0.0092 | 0.0127 | 0.0183 | 0.0241 | 69% |
| Na–Cl | 2.644 | 1 | 0.0056 | 0.0063 | 0.0091 | 0.0125 | 0.0179 | 0.0235 | 75% |
| Na–Cl | 2.645 | 1 | 0.0057 | 0.0065 | 0.0094 | 0.0129 | 0.0186 | 0.0245 | 72% |
| Na–Cl | 2.662 | 1 | 0.0058 | 0.0068 | 0.0100 | 0.0138 | 0.0199 | 0.0262 | 70% |
| Na–Cl | 2.663 | 1 | 0.0059 | 0.0068 | 0.0099 | 0.0138 | 0.0199 | 0.0261 | 70% |
| Na–Cl | 2.663 | 1 | 0.0059 | 0.0068 | 0.0099 | 0.0137 | 0.0197 | 0.0259 | 70% |
| Na–Cl | 2.668 | 1 | 0.0059 | 0.0069 | 0.0101 | 0.0140 | 0.0203 | 0.0267 | 69% |
| Na–Cl | 2.676 | 1 | 0.0058 | 0.0070 | 0.0104 | 0.0145 | 0.0209 | 0.0276 | 66% |
| Na–Cl | 2.686 | 1 | 0.0062 | 0.0073 | 0.0108 | 0.0151 | 0.0218 | 0.0287 | 68% |
| Na–Cl | 2.687 | 1 | 0.0062 | 0.0072 | 0.0108 | 0.0150 | 0.0217 | 0.0286 | 67% |
| Na–Cl | 2.695 | 1 | 0.0062 | 0.0074 | 0.0110 | 0.0154 | 0.0223 | 0.0294 | 68% |
| Na–Cl | 2.708 | 1 | 0.0064 | 0.0077 | 0.0117 | 0.0164 | 0.0239 | 0.0315 | 66% |
| Na–Cl | 2.710 | 1 | 0.0064 | 0.0079 | 0.0120 | 0.0168 | 0.0245 | 0.0322 | 62% |
| Na–Cl | 2.726 | 1 | 0.0069 | 0.0086 | 0.0134 | 0.0189 | 0.0276 | 0.0364 | 67% |
| Na–Cl | 2.743 | 1 | 0.0067 | 0.0086 | 0.0135 | 0.0191 | 0.0279 | 0.0368 | 58% |
| Na–Cl | 2.755 | 1 | 0.0072 | 0.0092 | 0.0146 | 0.0207 | 0.0303 | 0.0401 | 64% |
| Na–Cl | 2.772 | 1 | 0.0077 | 0.0099 | 0.0159 | 0.0226 | 0.0331 | 0.0438 | 59% |
| Na–Cl | 2.774 | 1 | 0.0079 | 0.0103 | 0.0166 | 0.0237 | 0.0348 | 0.0460 | 60% |
| Na–Cl | 2.784 | 1 | 0.0087 | 0.0123 | 0.0206 | 0.0298 | 0.0439 | 0.0581 | 64% |
| Na–Cl | 2.787 | 1 | 0.0076 | 0.0101 | 0.0163 | 0.0233 | 0.0342 | 0.0453 | 59% |
| Na–Cl | 2.797 | 1 | 0.0092 | 0.0135 | 0.0230 | 0.0333 | 0.0492 | 0.0653 | 60% |
| Na–Cl | 2.798 | 1 | 0.0076 | 0.0099 | 0.0160 | 0.0228 | 0.0334 | 0.0441 | 51% |
| Na–Cl | 2.813 | 1 | 0.0079 | 0.0105 | 0.0170 | 0.0244 | 0.0358 | 0.0473 | 49% |
| Na–Cl | 2.817 | 1 | 0.0082 | 0.0112 | 0.0185 | 0.0266 | 0.0392 | 0.0518 | 48% |
| Na–Cl | 2.817 | 1 | 0.0081 | 0.0110 | 0.0181 | 0.0259 | 0.0381 | 0.0505 | 46% |
| Na–Cl | 2.819 | 1 | 0.0079 | 0.0105 | 0.0171 | 0.0245 | 0.0359 | 0.0475 | 48% |
| Na–Cl | 2.824 | 1 | 0.0080 | 0.0108 | 0.0176 | 0.0253 | 0.0371 | 0.0492 | 51% |
| Na–Cl | 2.845 | 1 | 0.0087 | 0.0122 | 0.0204 | 0.0294 | 0.0433 | 0.0574 | 47% |
| Na–Cl | 2.864 | 1 | 0.0088 | 0.0132 | 0.0225 | 0.0326 | 0.0482 | 0.0638 | 49% |
| Na–Cl | 2.866 | 1 | 0.0087 | 0.0123 | 0.0206 | 0.0298 | 0.0439 | 0.0581 | 43% |
| Na–Cl | 2.877 | 1 | 0.0098 | 0.0152 | 0.0264 | 0.0383 | 0.0567 | 0.0753 | 44% |
| Na–Cl | 2.882 | 1 | 0.0099 | 0.0150 | 0.0259 | 0.0376 | 0.0556 | 0.0738 | 43% |
| Na–Cl | 2.896 | 1 | 0.0098 | 0.0150 | 0.0259 | 0.0376 | 0.0556 | 0.0738 | 39% |
| Na–Cl | 2.925 | 1 | 0.0103 | 0.0163 | 0.0285 | 0.0416 | 0.0616 | 0.0817 | 31% |
| Na–Cl | 2.961 | 1 | 0.0119 | 0.0214 | 0.0387 | 0.0569 | 0.0845 | 0.1123 | 24% |
| Na–Cl | 2.967 | 1 | 0.0114 | 0.0195 | 0.0349 | 0.0511 | 0.0759 | 0.1008 | 22% |
| Na–Cl | 2.975 | 1 | 0.0129 | 0.0237 | 0.0433 | 0.0638 | 0.0949 | 0.1262 | 21% |
| Na–Cl | 3.001 | 1 | 0.0130 | 0.0233 | 0.0425 | 0.0625 | 0.0930 | 0.1236 | 16% |
| Na–Cl | 3.027 | 1 | 0.0127 | 0.0226 | 0.0411 | 0.0605 | 0.0899 | 0.1195 | 13% |
| Na–Cl | 3.075 | 1 | 0.0159 | 0.0338 | 0.0635 | 0.0940 | 0.1402 | 0.1866 | −1% |
| Na–Cl | 3.132 | 1 | 0.0168 | 0.0397 | 0.0753 | 0.1118 | 0.1669 | 0.2221 | −16% |
| Na–Cl | 3.143 | 1 | 0.0173 | 0.0412 | 0.0782 | 0.1161 | 0.1733 | 0.2307 | −16% |
| Cs–Na | 4.042 | 1 | 0.0075 | 0.0147 | 0.0266 | 0.0390 | 0.0579 | 0.0770 | 31% |
| Cs–Na | 4.084 | 1 | 0.0074 | 0.0153 | 0.0280 | 0.0411 | 0.0611 | 0.0812 | 31% |
| Cs–Na | 4.089 | 1 | 0.0070 | 0.0133 | 0.0239 | 0.0350 | 0.0520 | 0.0691 | 31% |
| Cs–Na | 4.118 | 1 | 0.0068 | 0.0120 | 0.0212 | 0.0310 | 0.0459 | 0.0610 | 34% |
| Cs–Na | 4.126 | 1 | 0.0071 | 0.0126 | 0.0225 | 0.0329 | 0.0488 | 0.0648 | 40% |
| Cs–Na | 4.155 | 1 | 0.0066 | 0.0121 | 0.0216 | 0.0315 | 0.0467 | 0.0621 | 31% |
| Cs–Na | 4.202 | 1 | 0.0073 | 0.0131 | 0.0234 | 0.0343 | 0.0508 | 0.0675 | 36% |
| Cs–Na | 4.202 | 1 | 0.0075 | 0.0146 | 0.0264 | 0.0388 | 0.0576 | 0.0766 | 29% |
| Cs–Na | 4.214 | 1 | 0.0080 | 0.0152 | 0.0275 | 0.0405 | 0.0602 | 0.0799 | 39% |
| Cs–Na | 4.237 | 1 | 0.0071 | 0.0124 | 0.0219 | 0.0320 | 0.0475 | 0.0630 | 34% |
| Cs–Na | 4.252 | 1 | 0.0079 | 0.0149 | 0.0270 | 0.0397 | 0.0589 | 0.0783 | 35% |
| Cs–Na | 4.255 | 1 | 0.0076 | 0.0140 | 0.0252 | 0.0370 | 0.0550 | 0.0730 | 35% |
| Cs–Na | 4.268 | 1 | 0.0076 | 0.0141 | 0.0254 | 0.0373 | 0.0554 | 0.0736 | 34% |
| Cs–Na | 4.290 | 1 | 0.0072 | 0.0129 | 0.0230 | 0.0337 | 0.0500 | 0.0664 | 36% |
| Cs–Na | 4.297 | 1 | 0.0077 | 0.0144 | 0.0261 | 0.0383 | 0.0568 | 0.0755 | 33% |
| Cs–Na | 4.328 | 1 | 0.0074 | 0.0135 | 0.0243 | 0.0356 | 0.0528 | 0.0701 | 33% |
| Cs–Na | 4.334 | 1 | 0.0071 | 0.0126 | 0.0224 | 0.0328 | 0.0486 | 0.0646 | 33% |
| Cs–Na | 4.338 | 1 | 0.0075 | 0.0134 | 0.0240 | 0.0352 | 0.0523 | 0.0694 | 32% |
| Cs–Na | 4.344 | 1 | 0.0073 | 0.0132 | 0.0236 | 0.0346 | 0.0514 | 0.0683 | 33% |
| Cs–Na | 4.349 | 1 | 0.0072 | 0.0125 | 0.0222 | 0.0324 | 0.0480 | 0.0638 | 33% |
| Cs–Na | 4.362 | 1 | 0.0085 | 0.0165 | 0.0301 | 0.0442 | 0.0658 | 0.0875 | 33% |
| Cs–Na | 4.363 | 1 | 0.0082 | 0.0149 | 0.0268 | 0.0394 | 0.0585 | 0.0778 | 35% |
| Cs–Na | 4.380 | 1 | 0.0074 | 0.0137 | 0.0245 | 0.0360 | 0.0534 | 0.0709 | 35% |
| Cs–Na | 4.387 | 1 | 0.0080 | 0.0143 | 0.0257 | 0.0377 | 0.0559 | 0.0743 | 33% |
| Cs–Na | 4.411 | 1 | 0.0074 | 0.0139 | 0.0250 | 0.0366 | 0.0544 | 0.0723 | 29% |
| Cs–Na | 4.423 | 1 | 0.0082 | 0.0163 | 0.0298 | 0.0438 | 0.0652 | 0.0867 | 32% |
| Cs–Na | 4.433 | 1 | 0.0083 | 0.0166 | 0.0304 | 0.0447 | 0.0665 | 0.0884 | 39% |
| Cs–Na | 4.488 | 1 | 0.0084 | 0.0152 | 0.0275 | 0.0405 | 0.0601 | 0.0799 | 30% |
| Cs–Na | 4.517 | 1 | 0.0081 | 0.0152 | 0.0275 | 0.0404 | 0.0601 | 0.0798 | 29% |
| Cs–Na | 4.522 | 1 | 0.0089 | 0.0172 | 0.0316 | 0.0465 | 0.0692 | 0.0920 | 28% |
| Cs–Na | 4.523 | 1 | 0.0082 | 0.0145 | 0.0262 | 0.0384 | 0.0570 | 0.0758 | 30% |
| Cs–Na | 4.543 | 1 | 0.0085 | 0.0158 | 0.0287 | 0.0422 | 0.0628 | 0.0834 | 28% |
| Cs–Na | 4.574 | 1 | 0.0084 | 0.0167 | 0.0306 | 0.0451 | 0.0670 | 0.0891 | 27% |
| Cs–Na | 4.647 | 1 | 0.0084 | 0.0155 | 0.0280 | 0.0412 | 0.0612 | 0.0813 | 28% |
| Cs–Na | 4.654 | 1 | 0.0083 | 0.0165 | 0.0302 | 0.0444 | 0.0661 | 0.0878 | 28% |
| Cs–Na | 4.673 | 1 | 0.0081 | 0.0160 | 0.0291 | 0.0428 | 0.0637 | 0.0847 | 31% |
| Cs–Na | 4.674 | 1 | 0.0082 | 0.0148 | 0.0267 | 0.0392 | 0.0582 | 0.0773 | 28% |
| Cs–Na | 4.679 | 1 | 0.0079 | 0.0147 | 0.0266 | 0.0390 | 0.0579 | 0.0770 | 28% |
| Cs–Na | 4.686 | 1 | 0.0086 | 0.0160 | 0.0291 | 0.0428 | 0.0636 | 0.0845 | 27% |
| Cs–Na | 4.690 | 1 | 0.0079 | 0.0148 | 0.0267 | 0.0392 | 0.0583 | 0.0774 | 31% |
| Cs–Na | 4.694 | 1 | 0.0086 | 0.0161 | 0.0292 | 0.0430 | 0.0640 | 0.0850 | 26% |
| Cs–Na | 4.740 | 1 | 0.0080 | 0.0148 | 0.0268 | 0.0394 | 0.0585 | 0.0777 | 28% |
| Cs–Na | 4.774 | 1 | 0.0085 | 0.0174 | 0.0319 | 0.0471 | 0.0701 | 0.0931 | 28% |
| Cu–Cl | 2.324 | 1 | 0.0039 | 0.0048 | 0.0073 | 0.0102 | 0.0148 | 0.0196 | 84% |
| Cu–Cl | 2.368 | 1 | 0.0044 | 0.0060 | 0.0097 | 0.0139 | 0.0204 | 0.0270 | 75% |
| Cu–Cl | 2.381 | 1 | 0.0048 | 0.0068 | 0.0113 | 0.0163 | 0.0239 | 0.0317 | 78% |
| Cu–Cl | 2.443 | 1 | 0.0055 | 0.0090 | 0.0156 | 0.0226 | 0.0335 | 0.0444 | 66% |
| Ga–Cl | 2.805 | 1 | 0.0069 | 0.0123 | 0.0222 | 0.0325 | 0.0483 | 0.0642 | 61% |
| Ga–Cl | 2.902 | 1 | 0.0081 | 0.0168 | 0.0313 | 0.0462 | 0.0688 | 0.0915 | 41% |
| Ga–Cl | 2.912 | 1 | 0.0075 | 0.0149 | 0.0274 | 0.0404 | 0.0601 | 0.0800 | 44% |
| Ga–Cl | 3.135 | 1 | 0.0093 | 0.0205 | 0.0384 | 0.0570 | 0.0850 | 0.1131 | 26% |
| Ga–Cl | 3.165 | 1 | 0.0098 | 0.0225 | 0.0425 | 0.0631 | 0.0942 | 0.1253 | 20% |
| Ga–Cl | 3.316 | 1 | 0.0084 | 0.0170 | 0.0315 | 0.0466 | 0.0694 | 0.0923 | 37% |
| Ag–Cl | 2.560 | 1 | 0.0036 | 0.0047 | 0.0073 | 0.0104 | 0.0152 | 0.0200 | 81% |
| Ag–Cl | 2.580 | 1 | 0.0038 | 0.0052 | 0.0084 | 0.0120 | 0.0176 | 0.0233 | 80% |
| Ag–Cl | 2.603 | 1 | 0.0038 | 0.0053 | 0.0087 | 0.0125 | 0.0183 | 0.0242 | 75% |
| Ag–Cl | 2.649 | 1 | 0.0045 | 0.0073 | 0.0126 | 0.0182 | 0.0269 | 0.0357 | 74% |
| Cs–Cl | 3.328 | 1 | 0.0044 | 0.0070 | 0.0120 | 0.0175 | 0.0258 | 0.0342 | 63% |
| Cs–Cl | 3.349 | 1 | 0.0047 | 0.0072 | 0.0124 | 0.0180 | 0.0265 | 0.0352 | 66% |
| Cs–Cl | 3.357 | 1 | 0.0051 | 0.0079 | 0.0139 | 0.0202 | 0.0299 | 0.0397 | 63% |
| Cs–Cl | 3.360 | 1 | 0.0046 | 0.0078 | 0.0136 | 0.0198 | 0.0293 | 0.0389 | 61% |
| Cs–Cl | 3.364 | 1 | 0.0048 | 0.0075 | 0.0129 | 0.0188 | 0.0278 | 0.0369 | 63% |
| Cs–Cl | 3.366 | 1 | 0.0048 | 0.0076 | 0.0132 | 0.0192 | 0.0283 | 0.0376 | 61% |
| Cs–Cl | 3.368 | 1 | 0.0049 | 0.0075 | 0.0129 | 0.0188 | 0.0279 | 0.0370 | 62% |
| Cs–Cl | 3.373 | 1 | 0.0049 | 0.0076 | 0.0132 | 0.0191 | 0.0283 | 0.0376 | 61% |
| Cs–Cl | 3.375 | 1 | 0.0050 | 0.0081 | 0.0142 | 0.0208 | 0.0308 | 0.0409 | 64% |
| Cs–Cl | 3.380 | 1 | 0.0050 | 0.0082 | 0.0144 | 0.0211 | 0.0312 | 0.0414 | 61% |
| Cs–Cl | 3.383 | 1 | 0.0050 | 0.0081 | 0.0141 | 0.0206 | 0.0305 | 0.0405 | 61% |
| Cs–Cl | 3.383 | 1 | 0.0050 | 0.0079 | 0.0137 | 0.0200 | 0.0296 | 0.0392 | 62% |
| Cs–Cl | 3.384 | 1 | 0.0050 | 0.0080 | 0.0140 | 0.0203 | 0.0301 | 0.0400 | 63% |
| Cs–Cl | 3.386 | 1 | 0.0050 | 0.0080 | 0.0139 | 0.0203 | 0.0301 | 0.0399 | 60% |
| Cs–Cl | 3.394 | 1 | 0.0052 | 0.0083 | 0.0146 | 0.0214 | 0.0317 | 0.0420 | 61% |
| Cs–Cl | 3.397 | 1 | 0.0050 | 0.0080 | 0.0141 | 0.0206 | 0.0304 | 0.0404 | 58% |
| Cs–Cl | 3.398 | 1 | 0.0050 | 0.0080 | 0.0140 | 0.0205 | 0.0303 | 0.0402 | 55% |
| Cs–Cl | 3.398 | 1 | 0.0049 | 0.0080 | 0.0140 | 0.0204 | 0.0301 | 0.0400 | 55% |
| Cs–Cl | 3.404 | 1 | 0.0052 | 0.0086 | 0.0152 | 0.0222 | 0.0329 | 0.0437 | 58% |
| Cs–Cl | 3.405 | 1 | 0.0051 | 0.0082 | 0.0144 | 0.0209 | 0.0310 | 0.0412 | 56% |
| Cs–Cl | 3.406 | 1 | 0.0053 | 0.0086 | 0.0153 | 0.0223 | 0.0331 | 0.0439 | 61% |
| Cs–Cl | 3.414 | 1 | 0.0052 | 0.0086 | 0.0152 | 0.0222 | 0.0329 | 0.0437 | 52% |
| Cs–Cl | 3.416 | 1 | 0.0055 | 0.0092 | 0.0163 | 0.0239 | 0.0355 | 0.0471 | 58% |
| Cs–Cl | 3.416 | 1 | 0.0053 | 0.0085 | 0.0149 | 0.0218 | 0.0323 | 0.0429 | 55% |
| Cs–Cl | 3.418 | 1 | 0.0054 | 0.0088 | 0.0156 | 0.0228 | 0.0339 | 0.0450 | 57% |
| Cs–Cl | 3.418 | 1 | 0.0059 | 0.0102 | 0.0184 | 0.0270 | 0.0401 | 0.0533 | 59% |
| Cs–Cl | 3.419 | 1 | 0.0053 | 0.0087 | 0.0153 | 0.0224 | 0.0332 | 0.0441 | 57% |
| Cs–Cl | 3.420 | 1 | 0.0053 | 0.0086 | 0.0152 | 0.0222 | 0.0329 | 0.0436 | 52% |
| Cs–Cl | 3.423 | 1 | 0.0053 | 0.0088 | 0.0156 | 0.0228 | 0.0338 | 0.0449 | 57% |
| Cs–Cl | 3.423 | 1 | 0.0051 | 0.0085 | 0.0150 | 0.0220 | 0.0325 | 0.0432 | 53% |
| Cs–Cl | 3.426 | 1 | 0.0055 | 0.0091 | 0.0162 | 0.0237 | 0.0351 | 0.0467 | 55% |
| Cs–Cl | 3.426 | 1 | 0.0054 | 0.0091 | 0.0162 | 0.0237 | 0.0351 | 0.0466 | 58% |
| Cs–Cl | 3.428 | 1 | 0.0053 | 0.0086 | 0.0153 | 0.0223 | 0.0331 | 0.0439 | 54% |
| Cs–Cl | 3.428 | 1 | 0.0055 | 0.0095 | 0.0169 | 0.0248 | 0.0367 | 0.0488 | 58% |
| Cs–Cl | 3.430 | 1 | 0.0052 | 0.0087 | 0.0155 | 0.0226 | 0.0335 | 0.0445 | 52% |
| Cs–Cl | 3.432 | 1 | 0.0056 | 0.0095 | 0.0170 | 0.0249 | 0.0370 | 0.0491 | 57% |
| Cs–Cl | 3.433 | 1 | 0.0054 | 0.0091 | 0.0162 | 0.0237 | 0.0351 | 0.0467 | 54% |
| Cs–Cl | 3.442 | 1 | 0.0057 | 0.0097 | 0.0173 | 0.0253 | 0.0376 | 0.0499 | 60% |
| Cs–Cl | 3.456 | 1 | 0.0054 | 0.0092 | 0.0164 | 0.0240 | 0.0356 | 0.0472 | 49% |
| Cs–Cl | 3.458 | 1 | 0.0063 | 0.0116 | 0.0212 | 0.0312 | 0.0464 | 0.0616 | 56% |
| Cs–Cl | 3.459 | 1 | 0.0057 | 0.0098 | 0.0175 | 0.0257 | 0.0382 | 0.0507 | 52% |
| Cs–Cl | 3.461 | 1 | 0.0054 | 0.0093 | 0.0166 | 0.0243 | 0.0361 | 0.0480 | 47% |
| Cs–Cl | 3.466 | 1 | 0.0056 | 0.0097 | 0.0174 | 0.0256 | 0.0380 | 0.0504 | 47% |
| Cs–Cl | 3.478 | 1 | 0.0058 | 0.0104 | 0.0187 | 0.0274 | 0.0407 | 0.0541 | 48% |
| Cs–Cl | 3.485 | 1 | 0.0066 | 0.0124 | 0.0227 | 0.0335 | 0.0498 | 0.0662 | 51% |
| Cs–Cl | 3.492 | 1 | 0.0065 | 0.0120 | 0.0220 | 0.0324 | 0.0482 | 0.0640 | 54% |
| Cs–Cl | 3.510 | 1 | 0.0059 | 0.0115 | 0.0210 | 0.0309 | 0.0460 | 0.0612 | 49% |
| Cs–Cl | 3.533 | 1 | 0.0070 | 0.0144 | 0.0267 | 0.0395 | 0.0588 | 0.0783 | 44% |
| Cs–Cl | 3.534 | 1 | 0.0068 | 0.0134 | 0.0247 | 0.0365 | 0.0544 | 0.0723 | 52% |
| Cs–Cl | 3.592 | 1 | 0.0068 | 0.0142 | 0.0263 | 0.0389 | 0.0580 | 0.0771 | 35% |
| Cs–Cl | 3.596 | 1 | 0.0073 | 0.0154 | 0.0288 | 0.0426 | 0.0635 | 0.0844 | 35% |
| Cs–Cl | 3.624 | 1 | 0.0069 | 0.0155 | 0.0291 | 0.0430 | 0.0642 | 0.0854 | 36% |
| Cs–Cl | 3.658 | 1 | 0.0076 | 0.0170 | 0.0319 | 0.0473 | 0.0706 | 0.0939 | 26% |
| Cs–Cl | 3.715 | 1 | 0.0080 | 0.0189 | 0.0357 | 0.0530 | 0.0790 | 0.1052 | 21% |
| Cs–Cl | 3.744 | 1 | 0.0082 | 0.0222 | 0.0425 | 0.0632 | 0.0944 | 0.1256 | 14% |
| Cs–Cl | 3.862 | 1 | 0.0092 | 0.0256 | 0.0492 | 0.0732 | 0.1094 | 0.1457 | 9% |
| Cs–Cu | 3.926 | 1 | 0.0060 | 0.0143 | 0.0272 | 0.0403 | 0.0603 | 0.0802 | 38% |
| Cs–Cu | 3.968 | 1 | 0.0064 | 0.0165 | 0.0317 | 0.0471 | 0.0704 | 0.0937 | 36% |
| Cs–Cu | 3.979 | 1 | 0.0058 | 0.0137 | 0.0260 | 0.0386 | 0.0577 | 0.0768 | 41% |
| Cs–Cu | 4.386 | 1 | 0.0068 | 0.0181 | 0.0349 | 0.0520 | 0.0777 | 0.1034 | 26% |
| Cs–Cu | 4.473 | 1 | 0.0073 | 0.0200 | 0.0386 | 0.0575 | 0.0859 | 0.1144 | 27% |
| Cs–Ag | 3.876 | 1 | 0.0050 | 0.0129 | 0.0247 | 0.0368 | 0.0551 | 0.0733 | 36% |
| Cs–Ag | 4.114 | 1 | 0.0052 | 0.0138 | 0.0267 | 0.0397 | 0.0594 | 0.0791 | 33% |
| Cs–Ag | 4.192 | 1 | 0.0064 | 0.0190 | 0.0371 | 0.0553 | 0.0828 | 0.1103 | 31% |
| Cs–Ag | 4.221 | 1 | 0.0058 | 0.0165 | 0.0320 | 0.0476 | 0.0713 | 0.0950 | 31% |
| Cs–Ag | 4.474 | 1 | 0.0061 | 0.0179 | 0.0348 | 0.0520 | 0.0777 | 0.1036 | 26% |

Where a shell is narrow, a measurement sees its thermal σ² and the static variance of its lengths added together. By kind, and split at any gap of over 0.2 Å, these are:

| Pair | Contacts in the primitive cell | Mean length (Å) | Static variance (Å²) | Thermal σ² at 20 K (Å²) | At 300 K | Range of lengths (Å) | Range of σ² at 300 K |
| --- | --- | --- | --- | --- | --- | --- | --- |
| Li–Cl | 4 | 2.391 | 0.0002 | 0.0095 | 0.0169 | 2.376 to 2.406 | 0.0156 to 0.0178 |
| Cs–Li from 4.00 Å | 3 | 4.050 | 0.0015 | 0.0105 | 0.0329 | 4.004 to 4.098 | 0.0311 to 0.0362 |
| Cs–Li from 4.35 Å | 2 | 4.449 | 0.0095 | 0.0116 | 0.0433 | 4.351 to 4.546 | 0.0420 to 0.0445 |
| Na–Cl | 43 | 2.810 | 0.0181 | 0.0086 | 0.0327 | 2.637 to 3.143 | 0.0125 to 0.1161 |
| Cs–Na | 43 | 4.404 | 0.0407 | 0.0078 | 0.0388 | 4.042 to 4.774 | 0.0310 to 0.0471 |
| Cu–Cl | 4 | 2.379 | 0.0018 | 0.0047 | 0.0158 | 2.324 to 2.443 | 0.0102 to 0.0226 |
| Ga–Cl from 2.81 Å | 3 | 2.873 | 0.0023 | 0.0075 | 0.0397 | 2.805 to 2.912 | 0.0325 to 0.0462 |
| Ga–Cl from 3.13 Å | 3 | 3.205 | 0.0063 | 0.0092 | 0.0556 | 3.135 to 3.316 | 0.0466 to 0.0631 |
| Ag–Cl | 4 | 2.598 | 0.0011 | 0.0039 | 0.0133 | 2.560 to 2.649 | 0.0104 to 0.0182 |
| Cs–Cl | 56 | 3.452 | 0.0105 | 0.0057 | 0.0270 | 3.328 to 3.862 | 0.0175 to 0.0732 |
| Cs–Cu from 3.93 Å | 3 | 3.958 | 0.0005 | 0.0061 | 0.0420 | 3.926 to 3.979 | 0.0386 to 0.0471 |
| Cs–Cu from 4.39 Å | 2 | 4.429 | 0.0019 | 0.0071 | 0.0547 | 4.386 to 4.473 | 0.0520 to 0.0575 |
| Cs–Ag from 3.88 Å | 1 | 3.876 | 0.0000 | 0.0050 | 0.0368 | 3.876 to 3.876 | 0.0368 to 0.0368 |
| Cs–Ag from 4.11 Å | 3 | 4.176 | 0.0020 | 0.0058 | 0.0476 | 4.114 to 4.221 | 0.0397 to 0.0553 |
| Cs–Ag from 4.47 Å | 1 | 4.474 | 0.0000 | 0.0061 | 0.0520 | 4.474 to 4.474 | 0.0520 to 0.0520 |

#### Pair distribution

Every pair within 13.5 Å adds a Gaussian of variance σ² at its distance. With ρᵢⱼ(r) the pairs of two elements per Å and per atom, each counted from both of its atoms, ρ the atoms per Å³ and w an element's weight, G(r) = Σ wᵢ·wⱼ·ρᵢⱼ(r)/(⟨w⟩²·r) − 4πr·ρ. Here ρ = 1/28.886. For X-rays w is taken as the atomic number, and for neutrons it is the natural element's scattering length in pymatgen's table. That length is negative for Li, whose pairs with the other elements give negative peaks. At 300 K, in 1/Å²:

| r (Å) | X-rays | neutrons |
| --- | --- | --- |
| 1.20 | −0.52 | −0.52 |
| 1.30 | −0.57 | −0.57 |
| 1.40 | −0.61 | −0.61 |
| 1.50 | −0.65 | −0.65 |
| 1.60 | −0.70 | −0.70 |
| 1.70 | −0.74 | −0.74 |
| 1.80 | −0.78 | −0.78 |
| 1.90 | −0.83 | −0.83 |
| 2.00 | −0.87 | −0.87 |
| 2.10 | −0.89 | −0.88 |
| 2.20 | −0.85 | −0.82 |
| 2.30 | −0.76 | −0.69 |
| 2.40 | −0.68 | −0.58 |
| 2.50 | −0.49 | −0.29 |
| 2.60 | −0.29 | 0.17 |
| 2.70 | −0.34 | 0.31 |
| 2.80 | −0.57 | 0.05 |
| 2.90 | −0.79 | −0.33 |
| 3.00 | −0.89 | −0.61 |
| 3.10 | −0.71 | −0.64 |
| 3.20 | 0.02 | −0.27 |
| 3.30 | 1.11 | 0.40 |
| 3.40 | 1.73 | 0.82 |
| 3.50 | 1.36 | 0.70 |
| 3.60 | 0.54 | 0.47 |
| 3.70 | 0.02 | 0.55 |
| 3.80 | −0.05 | 0.87 |
| 3.90 | 0.13 | 1.12 |
| 4.00 | 0.37 | 1.12 |
| 4.10 | 0.63 | 0.94 |
| 4.20 | 0.85 | 0.72 |
| 4.30 | 0.99 | 0.57 |
| 4.40 | 1.01 | 0.45 |
| 4.50 | 0.90 | 0.31 |
| 4.60 | 0.66 | 0.10 |
| 4.70 | 0.31 | −0.17 |
| 4.80 | −0.04 | −0.45 |
| 4.90 | −0.29 | −0.67 |
| 5.00 | −0.41 | −0.79 |
| 5.10 | −0.47 | −0.82 |
| 5.20 | −0.54 | −0.80 |
| 5.30 | −0.67 | −0.77 |
| 5.40 | −0.83 | −0.72 |
| 5.50 | −0.96 | −0.61 |
| 5.60 | −1.00 | −0.48 |
| 5.70 | −0.94 | −0.37 |
| 5.80 | −0.83 | −0.32 |
| 5.90 | −0.71 | −0.33 |
| 6.00 | −0.60 | −0.35 |
| 6.10 | −0.49 | −0.32 |
| 6.20 | −0.36 | −0.23 |
| 6.30 | −0.21 | −0.10 |
| 6.40 | 0.00 | 0.04 |
| 6.50 | 0.30 | 0.17 |
| 6.60 | 0.67 | 0.29 |
| 6.70 | 1.01 | 0.43 |
| 6.80 | 1.19 | 0.56 |
| 6.90 | 1.13 | 0.64 |
| 7.00 | 0.92 | 0.68 |
| 7.10 | 0.69 | 0.70 |
| 7.20 | 0.55 | 0.75 |
| 7.30 | 0.51 | 0.82 |
| 7.40 | 0.56 | 0.91 |
| 7.50 | 0.63 | 0.97 |
| 7.60 | 0.66 | 0.93 |
| 7.70 | 0.58 | 0.74 |
| 7.80 | 0.35 | 0.39 |
| 7.90 | −0.01 | −0.06 |
| 8.00 | −0.46 | −0.51 |

#### Kinetic energies and isotopes

An atom's kinetic energy K is half of its share of every mode's energy, and its mean force constant is its mass times its mean square angular frequency. K exceeds the classical 3kT/2 by an amount that, when hot, goes as the force constant over the mass, so among one element's sites the stiffest draws the heavy isotopes most. Modes too soft to count elsewhere are given their classical energy here. For a nominal isotope one unit heavier than the element's mean mass m, whether or not it has one, ln β = (K/kT − 3/2)/(m + 1), to first order in the mass. For the first site below at 300 K that is (45.969/25.852 − 1.5)/(6.94 + 1) = 35.03×10⁻³. Between two phases at equilibrium the difference of their 1000 ln β is the vibrational part of the fractionation, per thousand. In the heaviest elements the nucleus's size matters more.

| Element | Atoms | Nearest neighbour (Å) | K at 20 K (meV) | K at 300 K | K at 600 K | Force constant (N/m) | 1000 ln β at 300 K | At 600 K |
| --- | --- | --- | --- | --- | --- | --- | --- | --- |
| Li | 1 | 2.376 | 28.877 | 45.969 | 81.261 | 41 | 35.03 | 9.02 |
| Na | 1 | 2.798 | 12.457 | 40.235 | 78.290 | 27 | 2.35 | 0.59 |
| Na | 1 | 2.643 | 14.666 | 40.886 | 78.623 | 39 | 3.40 | 0.86 |
| Na | 1 | 2.817 | 12.512 | 40.218 | 78.281 | 26 | 2.32 | 0.58 |
| Na | 1 | 2.637 | 14.946 | 40.996 | 78.679 | 41 | 3.58 | 0.91 |
| Na | 1 | 2.645 | 15.332 | 41.018 | 78.690 | 41 | 3.61 | 0.91 |
| Na | 1 | 2.755 | 13.038 | 40.368 | 78.358 | 29 | 2.56 | 0.65 |
| Na | 1 | 2.686 | 14.726 | 40.802 | 78.578 | 37 | 3.26 | 0.82 |
| Na | 1 | 2.668 | 15.325 | 40.964 | 78.661 | 40 | 3.52 | 0.89 |
| Cl | 1 | 2.368 | 13.673 | 40.542 | 78.446 | 50 | 1.87 | 0.47 |
| Cl | 1 | 2.443 | 12.408 | 40.253 | 78.299 | 42 | 1.57 | 0.39 |
| Cl | 1 | 2.381 | 12.021 | 40.188 | 78.268 | 40 | 1.50 | 0.38 |
| Cl | 1 | 2.663 | 11.832 | 40.155 | 78.250 | 39 | 1.46 | 0.37 |
| Cl | 1 | 2.324 | 13.371 | 40.591 | 78.473 | 52 | 1.92 | 0.49 |
| Cl | 1 | 2.637 | 12.620 | 40.335 | 78.342 | 44 | 1.65 | 0.42 |
| Cl | 1 | 2.797 | 11.548 | 40.016 | 78.179 | 35 | 1.31 | 0.33 |
| Cl | 1 | 2.772 | 11.545 | 40.007 | 78.175 | 35 | 1.30 | 0.33 |
| Cl | 1 | 2.560 | 12.431 | 40.322 | 78.335 | 44 | 1.64 | 0.41 |
| Cl | 1 | 2.662 | 12.097 | 40.216 | 78.281 | 41 | 1.53 | 0.38 |
| Cl | 1 | 2.603 | 13.346 | 40.475 | 78.412 | 48 | 1.80 | 0.45 |
| Cl | 1 | 2.774 | 11.489 | 40.007 | 78.174 | 35 | 1.30 | 0.33 |
| Cl | 1 | 2.784 | 10.933 | 39.900 | 78.120 | 32 | 1.19 | 0.30 |
| Cl | 1 | 2.406 | 12.349 | 40.305 | 78.327 | 43 | 1.62 | 0.41 |
| Cl | 1 | 2.645 | 12.009 | 40.236 | 78.292 | 41 | 1.55 | 0.39 |
| Cl | 1 | 2.376 | 12.954 | 40.377 | 78.363 | 46 | 1.70 | 0.43 |
| Cl | 1 | 2.726 | 11.380 | 40.000 | 78.171 | 35 | 1.30 | 0.33 |
| Cl | 1 | 2.649 | 11.838 | 40.132 | 78.238 | 38 | 1.44 | 0.36 |
| Cl | 1 | 2.402 | 10.843 | 39.996 | 78.171 | 35 | 1.29 | 0.33 |
| Cl | 1 | 2.381 | 11.838 | 40.204 | 78.275 | 41 | 1.51 | 0.38 |
| Cu | 1 | 2.324 | 8.107 | 39.527 | 77.933 | 38 | 0.45 | 0.11 |
| Ga | 1 | 2.805 | 7.021 | 39.265 | 77.801 | 27 | 0.27 | 0.07 |
| Ag | 1 | 2.560 | 6.592 | 39.287 | 77.812 | 44 | 0.18 | 0.05 |
| Cs | 1 | 3.328 | 5.952 | 39.119 | 77.727 | 36 | 0.10 | 0.02 |
| Cs | 1 | 3.357 | 6.174 | 39.144 | 77.740 | 39 | 0.11 | 0.03 |
| Cs | 1 | 3.384 | 5.914 | 39.109 | 77.722 | 35 | 0.10 | 0.02 |
| Cs | 1 | 3.394 | 5.672 | 39.084 | 77.710 | 32 | 0.09 | 0.02 |
| Cs | 1 | 3.386 | 5.785 | 39.096 | 77.715 | 34 | 0.09 | 0.02 |
| Cs | 1 | 3.360 | 6.032 | 39.130 | 77.733 | 37 | 0.10 | 0.03 |
| Cs | 1 | 3.380 | 5.870 | 39.104 | 77.719 | 34 | 0.09 | 0.02 |
| Cs | 1 | 3.366 | 5.794 | 39.101 | 77.718 | 34 | 0.09 | 0.02 |

### Ordering F3-125

The phonons are the learned potential's, from a supercell of 1360 atoms and a mesh of 8×8×6 wave vectors. Distances are those of its static structure, with no thermal expansion.

#### Near contacts

Each row is a set of contacts that symmetry makes equal, in the first shell of its two elements. Two elements are listed if their shortest distance is within 1.25 times the larger of their nearest-neighbour distances. A shell ends at the widest gap in their distances that begins within 1.35 times the shortest. σ² is in Å². The last column is the share of the two atoms' separate motion at 300 K that their moving together removes.

| Pair | Length (Å) | In the primitive cell | σ² at 20 K | σ² at 100 K | σ² at 200 K | σ² at 300 K | σ² at 450 K | σ² at 600 K | Correlation |
| --- | --- | --- | --- | --- | --- | --- | --- | --- | --- |
| Li–Cl | 2.409 | 1 | 0.0098 | 0.0106 | 0.0136 | 0.0179 | 0.0250 | 0.0324 | 59% |
| Li–Cl | 2.414 | 1 | 0.0109 | 0.0118 | 0.0155 | 0.0206 | 0.0291 | 0.0379 | 66% |
| Li–Cl | 2.419 | 1 | 0.0101 | 0.0111 | 0.0146 | 0.0194 | 0.0272 | 0.0354 | 62% |
| Li–Cl | 2.493 | 1 | 0.0117 | 0.0133 | 0.0185 | 0.0251 | 0.0357 | 0.0467 | 52% |
| Cs–Li | 4.016 | 1 | 0.0107 | 0.0148 | 0.0227 | 0.0318 | 0.0460 | 0.0606 | 36% |
| Cs–Li | 4.168 | 1 | 0.0116 | 0.0164 | 0.0257 | 0.0363 | 0.0528 | 0.0696 | 37% |
| Cs–Li | 4.185 | 1 | 0.0109 | 0.0163 | 0.0258 | 0.0365 | 0.0531 | 0.0700 | 31% |
| Cs–Li | 4.395 | 1 | 0.0120 | 0.0181 | 0.0293 | 0.0416 | 0.0608 | 0.0802 | 31% |
| Cs–Li | 4.573 | 1 | 0.0121 | 0.0180 | 0.0289 | 0.0409 | 0.0598 | 0.0789 | 29% |
| Na–Cl | 2.621 | 1 | 0.0054 | 0.0061 | 0.0086 | 0.0118 | 0.0169 | 0.0222 | 75% |
| Na–Cl | 2.622 | 1 | 0.0054 | 0.0061 | 0.0085 | 0.0117 | 0.0167 | 0.0219 | 74% |
| Na–Cl | 2.650 | 1 | 0.0056 | 0.0066 | 0.0095 | 0.0132 | 0.0189 | 0.0249 | 67% |
| Na–Cl | 2.652 | 1 | 0.0056 | 0.0065 | 0.0094 | 0.0130 | 0.0187 | 0.0246 | 67% |
| Na–Cl | 2.653 | 1 | 0.0057 | 0.0066 | 0.0096 | 0.0133 | 0.0192 | 0.0252 | 67% |
| Na–Cl | 2.658 | 1 | 0.0058 | 0.0066 | 0.0096 | 0.0133 | 0.0192 | 0.0252 | 70% |
| Na–Cl | 2.666 | 1 | 0.0060 | 0.0070 | 0.0104 | 0.0144 | 0.0209 | 0.0275 | 73% |
| Na–Cl | 2.668 | 1 | 0.0059 | 0.0069 | 0.0101 | 0.0139 | 0.0201 | 0.0265 | 70% |
| Na–Cl | 2.673 | 1 | 0.0060 | 0.0070 | 0.0104 | 0.0145 | 0.0209 | 0.0275 | 70% |
| Na–Cl | 2.676 | 1 | 0.0061 | 0.0071 | 0.0106 | 0.0148 | 0.0214 | 0.0281 | 70% |
| Na–Cl | 2.687 | 1 | 0.0062 | 0.0074 | 0.0110 | 0.0153 | 0.0222 | 0.0293 | 69% |
| Na–Cl | 2.689 | 1 | 0.0061 | 0.0072 | 0.0108 | 0.0151 | 0.0218 | 0.0287 | 63% |
| Na–Cl | 2.702 | 1 | 0.0063 | 0.0075 | 0.0113 | 0.0158 | 0.0230 | 0.0303 | 65% |
| Na–Cl | 2.715 | 1 | 0.0065 | 0.0079 | 0.0121 | 0.0170 | 0.0247 | 0.0326 | 60% |
| Na–Cl | 2.728 | 1 | 0.0069 | 0.0086 | 0.0134 | 0.0189 | 0.0276 | 0.0364 | 65% |
| Na–Cl | 2.753 | 1 | 0.0077 | 0.0098 | 0.0158 | 0.0225 | 0.0329 | 0.0436 | 70% |
| Na–Cl | 2.757 | 1 | 0.0070 | 0.0089 | 0.0141 | 0.0200 | 0.0292 | 0.0385 | 62% |
| Na–Cl | 2.788 | 1 | 0.0080 | 0.0105 | 0.0171 | 0.0244 | 0.0358 | 0.0474 | 57% |
| Na–Cl | 2.798 | 1 | 0.0092 | 0.0137 | 0.0234 | 0.0339 | 0.0500 | 0.0663 | 58% |
| Na–Cl | 2.801 | 1 | 0.0077 | 0.0101 | 0.0164 | 0.0234 | 0.0343 | 0.0454 | 51% |
| Na–Cl | 2.803 | 1 | 0.0086 | 0.0118 | 0.0197 | 0.0284 | 0.0418 | 0.0553 | 55% |
| Na–Cl | 2.808 | 1 | 0.0089 | 0.0128 | 0.0217 | 0.0313 | 0.0462 | 0.0612 | 59% |
| Na–Cl | 2.809 | 1 | 0.0082 | 0.0113 | 0.0187 | 0.0268 | 0.0395 | 0.0522 | 49% |
| Na–Cl | 2.810 | 1 | 0.0078 | 0.0104 | 0.0169 | 0.0242 | 0.0355 | 0.0470 | 49% |
| Na–Cl | 2.824 | 1 | 0.0082 | 0.0110 | 0.0180 | 0.0258 | 0.0380 | 0.0502 | 49% |
| Na–Cl | 2.827 | 1 | 0.0085 | 0.0120 | 0.0200 | 0.0288 | 0.0424 | 0.0562 | 46% |
| Na–Cl | 2.828 | 1 | 0.0082 | 0.0112 | 0.0184 | 0.0265 | 0.0389 | 0.0515 | 49% |
| Na–Cl | 2.829 | 1 | 0.0091 | 0.0131 | 0.0222 | 0.0321 | 0.0474 | 0.0628 | 55% |
| Na–Cl | 2.833 | 1 | 0.0080 | 0.0113 | 0.0186 | 0.0268 | 0.0394 | 0.0522 | 49% |
| Na–Cl | 2.838 | 1 | 0.0082 | 0.0111 | 0.0183 | 0.0263 | 0.0386 | 0.0511 | 47% |
| Na–Cl | 2.847 | 1 | 0.0087 | 0.0126 | 0.0213 | 0.0307 | 0.0453 | 0.0600 | 46% |
| Na–Cl | 2.859 | 1 | 0.0089 | 0.0128 | 0.0215 | 0.0311 | 0.0459 | 0.0608 | 43% |
| Na–Cl | 2.865 | 1 | 0.0090 | 0.0128 | 0.0215 | 0.0311 | 0.0459 | 0.0608 | 43% |
| Na–Cl | 2.869 | 1 | 0.0089 | 0.0128 | 0.0216 | 0.0313 | 0.0461 | 0.0612 | 41% |
| Na–Cl | 2.876 | 1 | 0.0095 | 0.0146 | 0.0253 | 0.0368 | 0.0543 | 0.0721 | 35% |
| Na–Cl | 2.946 | 1 | 0.0110 | 0.0184 | 0.0327 | 0.0479 | 0.0710 | 0.0943 | 30% |
| Na–Cl | 2.997 | 1 | 0.0121 | 0.0214 | 0.0387 | 0.0569 | 0.0845 | 0.1123 | 17% |
| Na–Cl | 3.028 | 1 | 0.0139 | 0.0265 | 0.0488 | 0.0720 | 0.1071 | 0.1425 | 12% |
| Na–Cl | 3.051 | 1 | 0.0148 | 0.0315 | 0.0588 | 0.0870 | 0.1297 | 0.1725 | 3% |
| Na–Cl | 3.058 | 1 | 0.0137 | 0.0271 | 0.0501 | 0.0739 | 0.1101 | 0.1464 | 7% |
| Na–Cl | 3.082 | 1 | 0.0155 | 0.0344 | 0.0647 | 0.0959 | 0.1430 | 0.1903 | 0% |
| Na–Cl | 3.092 | 1 | 0.0153 | 0.0313 | 0.0584 | 0.0864 | 0.1287 | 0.1713 | 0% |
| Na–Cl | 3.149 | 1 | 0.0148 | 0.0323 | 0.0605 | 0.0896 | 0.1336 | 0.1778 | −4% |
| Cs–Na | 3.909 | 1 | 0.0067 | 0.0120 | 0.0212 | 0.0310 | 0.0459 | 0.0609 | 36% |
| Cs–Na | 3.953 | 1 | 0.0072 | 0.0142 | 0.0256 | 0.0376 | 0.0558 | 0.0742 | 31% |
| Cs–Na | 3.984 | 1 | 0.0069 | 0.0124 | 0.0220 | 0.0322 | 0.0478 | 0.0634 | 33% |
| Cs–Na | 4.135 | 1 | 0.0073 | 0.0145 | 0.0263 | 0.0386 | 0.0573 | 0.0761 | 28% |
| Cs–Na | 4.136 | 1 | 0.0069 | 0.0123 | 0.0219 | 0.0321 | 0.0475 | 0.0631 | 34% |
| Cs–Na | 4.145 | 1 | 0.0068 | 0.0129 | 0.0230 | 0.0337 | 0.0500 | 0.0664 | 30% |
| Cs–Na | 4.212 | 1 | 0.0075 | 0.0138 | 0.0248 | 0.0363 | 0.0539 | 0.0716 | 36% |
| Cs–Na | 4.222 | 1 | 0.0077 | 0.0143 | 0.0258 | 0.0378 | 0.0561 | 0.0746 | 33% |
| Cs–Na | 4.228 | 1 | 0.0070 | 0.0121 | 0.0215 | 0.0314 | 0.0465 | 0.0617 | 36% |
| Cs–Na | 4.243 | 1 | 0.0073 | 0.0132 | 0.0236 | 0.0345 | 0.0512 | 0.0680 | 35% |
| Cs–Na | 4.275 | 1 | 0.0078 | 0.0156 | 0.0285 | 0.0419 | 0.0623 | 0.0828 | 28% |
| Cs–Na | 4.286 | 1 | 0.0082 | 0.0152 | 0.0276 | 0.0405 | 0.0602 | 0.0800 | 36% |
| Cs–Na | 4.290 | 1 | 0.0077 | 0.0148 | 0.0267 | 0.0393 | 0.0584 | 0.0776 | 29% |
| Cs–Na | 4.304 | 1 | 0.0079 | 0.0145 | 0.0263 | 0.0386 | 0.0573 | 0.0761 | 37% |
| Cs–Na | 4.314 | 1 | 0.0074 | 0.0134 | 0.0239 | 0.0351 | 0.0520 | 0.0691 | 35% |
| Cs–Na | 4.315 | 1 | 0.0072 | 0.0128 | 0.0229 | 0.0335 | 0.0496 | 0.0659 | 32% |
| Cs–Na | 4.325 | 1 | 0.0071 | 0.0124 | 0.0220 | 0.0321 | 0.0476 | 0.0632 | 32% |
| Cs–Na | 4.327 | 1 | 0.0074 | 0.0133 | 0.0237 | 0.0347 | 0.0516 | 0.0685 | 35% |
| Cs–Na | 4.330 | 1 | 0.0076 | 0.0147 | 0.0267 | 0.0393 | 0.0583 | 0.0775 | 33% |
| Cs–Na | 4.331 | 1 | 0.0080 | 0.0156 | 0.0284 | 0.0418 | 0.0622 | 0.0826 | 33% |
| Cs–Na | 4.342 | 1 | 0.0080 | 0.0155 | 0.0282 | 0.0415 | 0.0617 | 0.0820 | 35% |
| Cs–Na | 4.347 | 1 | 0.0076 | 0.0136 | 0.0245 | 0.0359 | 0.0532 | 0.0707 | 34% |
| Cs–Na | 4.356 | 1 | 0.0076 | 0.0139 | 0.0249 | 0.0366 | 0.0543 | 0.0721 | 34% |
| Cs–Na | 4.356 | 1 | 0.0074 | 0.0133 | 0.0238 | 0.0349 | 0.0518 | 0.0688 | 33% |
| Cs–Na | 4.358 | 1 | 0.0076 | 0.0139 | 0.0249 | 0.0365 | 0.0542 | 0.0720 | 38% |
| Cs–Na | 4.461 | 1 | 0.0083 | 0.0158 | 0.0288 | 0.0423 | 0.0629 | 0.0836 | 29% |
| Cs–Na | 4.471 | 1 | 0.0080 | 0.0143 | 0.0257 | 0.0377 | 0.0560 | 0.0744 | 31% |
| Cs–Na | 4.482 | 1 | 0.0082 | 0.0161 | 0.0293 | 0.0431 | 0.0641 | 0.0852 | 29% |
| Cs–Na | 4.503 | 1 | 0.0079 | 0.0144 | 0.0259 | 0.0380 | 0.0565 | 0.0750 | 30% |
| Cs–Na | 4.537 | 1 | 0.0081 | 0.0145 | 0.0262 | 0.0384 | 0.0570 | 0.0758 | 31% |
| Cs–Na | 4.538 | 1 | 0.0079 | 0.0144 | 0.0259 | 0.0380 | 0.0564 | 0.0750 | 30% |
| Cs–Na | 4.541 | 1 | 0.0080 | 0.0146 | 0.0264 | 0.0388 | 0.0576 | 0.0766 | 32% |
| Cs–Na | 4.545 | 1 | 0.0086 | 0.0158 | 0.0288 | 0.0423 | 0.0629 | 0.0836 | 28% |
| Cs–Na | 4.570 | 1 | 0.0090 | 0.0175 | 0.0320 | 0.0472 | 0.0702 | 0.0933 | 28% |
| Cs–Na | 4.571 | 1 | 0.0088 | 0.0165 | 0.0301 | 0.0444 | 0.0660 | 0.0877 | 27% |
| Cs–Na | 4.576 | 1 | 0.0081 | 0.0152 | 0.0276 | 0.0406 | 0.0603 | 0.0801 | 30% |
| Cs–Na | 4.583 | 1 | 0.0087 | 0.0162 | 0.0294 | 0.0433 | 0.0644 | 0.0856 | 28% |
| Cs–Na | 4.599 | 1 | 0.0077 | 0.0137 | 0.0246 | 0.0360 | 0.0534 | 0.0710 | 32% |
| Cs–Na | 4.615 | 1 | 0.0080 | 0.0143 | 0.0258 | 0.0378 | 0.0562 | 0.0746 | 29% |
| Cs–Na | 4.635 | 1 | 0.0078 | 0.0143 | 0.0257 | 0.0377 | 0.0560 | 0.0744 | 28% |
| Cs–Na | 4.658 | 1 | 0.0081 | 0.0153 | 0.0277 | 0.0407 | 0.0604 | 0.0803 | 25% |
| Cs–Na | 4.666 | 1 | 0.0083 | 0.0153 | 0.0277 | 0.0406 | 0.0604 | 0.0803 | 28% |
| Cs–Na | 4.670 | 1 | 0.0081 | 0.0156 | 0.0283 | 0.0416 | 0.0618 | 0.0822 | 27% |
| Cu–Cl | 2.338 | 1 | 0.0041 | 0.0053 | 0.0083 | 0.0117 | 0.0171 | 0.0226 | 79% |
| Cu–Cl | 2.364 | 1 | 0.0044 | 0.0062 | 0.0100 | 0.0143 | 0.0209 | 0.0277 | 75% |
| Cu–Cl | 2.401 | 1 | 0.0052 | 0.0076 | 0.0129 | 0.0186 | 0.0274 | 0.0364 | 68% |
| Cu–Cl | 2.512 | 1 | 0.0069 | 0.0132 | 0.0239 | 0.0351 | 0.0522 | 0.0693 | 43% |
| Ga–Cl | 2.609 | 1 | 0.0045 | 0.0059 | 0.0095 | 0.0136 | 0.0199 | 0.0263 | 76% |
| Ga–Cl | 3.010 | 1 | 0.0093 | 0.0220 | 0.0416 | 0.0617 | 0.0921 | 0.1225 | 22% |
| Ga–Cl | 3.032 | 1 | 0.0107 | 0.0270 | 0.0514 | 0.0764 | 0.1142 | 0.1520 | 12% |
| Ga–Cl | 3.044 | 1 | 0.0097 | 0.0227 | 0.0429 | 0.0637 | 0.0950 | 0.1265 | 25% |
| Ga–Cl | 3.063 | 1 | 0.0092 | 0.0210 | 0.0395 | 0.0586 | 0.0874 | 0.1163 | 26% |
| Ga–Cl | 3.375 | 1 | 0.0070 | 0.0123 | 0.0222 | 0.0326 | 0.0484 | 0.0644 | 41% |
| Ag–Cl | 2.592 | 1 | 0.0039 | 0.0052 | 0.0084 | 0.0120 | 0.0175 | 0.0232 | 77% |
| Ag–Cl | 2.600 | 1 | 0.0039 | 0.0053 | 0.0086 | 0.0123 | 0.0181 | 0.0239 | 77% |
| Ag–Cl | 2.603 | 1 | 0.0040 | 0.0057 | 0.0093 | 0.0134 | 0.0196 | 0.0260 | 71% |
| Ag–Cl | 2.712 | 1 | 0.0052 | 0.0094 | 0.0167 | 0.0244 | 0.0361 | 0.0480 | 69% |
| Ag–Cl | 3.297 | 1 | 0.0116 | 0.0336 | 0.0649 | 0.0968 | 0.1448 | 0.1928 | −11% |
| Cs–Cl | 3.329 | 1 | 0.0047 | 0.0071 | 0.0123 | 0.0178 | 0.0264 | 0.0350 | 66% |
| Cs–Cl | 3.338 | 1 | 0.0049 | 0.0076 | 0.0132 | 0.0191 | 0.0283 | 0.0376 | 63% |
| Cs–Cl | 3.347 | 1 | 0.0050 | 0.0078 | 0.0136 | 0.0198 | 0.0293 | 0.0388 | 64% |
| Cs–Cl | 3.347 | 1 | 0.0047 | 0.0072 | 0.0124 | 0.0179 | 0.0265 | 0.0352 | 65% |
| Cs–Cl | 3.356 | 1 | 0.0047 | 0.0076 | 0.0132 | 0.0192 | 0.0284 | 0.0377 | 65% |
| Cs–Cl | 3.359 | 1 | 0.0048 | 0.0074 | 0.0127 | 0.0185 | 0.0273 | 0.0363 | 62% |
| Cs–Cl | 3.364 | 1 | 0.0047 | 0.0074 | 0.0128 | 0.0186 | 0.0275 | 0.0365 | 58% |
| Cs–Cl | 3.365 | 1 | 0.0050 | 0.0081 | 0.0142 | 0.0208 | 0.0308 | 0.0409 | 65% |
| Cs–Cl | 3.371 | 1 | 0.0049 | 0.0075 | 0.0131 | 0.0190 | 0.0282 | 0.0374 | 60% |
| Cs–Cl | 3.372 | 1 | 0.0049 | 0.0076 | 0.0133 | 0.0193 | 0.0286 | 0.0380 | 61% |
| Cs–Cl | 3.374 | 1 | 0.0050 | 0.0080 | 0.0140 | 0.0204 | 0.0302 | 0.0401 | 62% |
| Cs–Cl | 3.376 | 1 | 0.0051 | 0.0079 | 0.0138 | 0.0202 | 0.0299 | 0.0397 | 62% |
| Cs–Cl | 3.376 | 1 | 0.0049 | 0.0076 | 0.0132 | 0.0193 | 0.0285 | 0.0378 | 60% |
| Cs–Cl | 3.382 | 1 | 0.0050 | 0.0080 | 0.0140 | 0.0205 | 0.0303 | 0.0402 | 63% |
| Cs–Cl | 3.383 | 1 | 0.0050 | 0.0082 | 0.0144 | 0.0210 | 0.0310 | 0.0412 | 56% |
| Cs–Cl | 3.387 | 1 | 0.0050 | 0.0079 | 0.0138 | 0.0201 | 0.0298 | 0.0395 | 59% |
| Cs–Cl | 3.389 | 1 | 0.0050 | 0.0080 | 0.0139 | 0.0202 | 0.0300 | 0.0398 | 59% |
| Cs–Cl | 3.390 | 1 | 0.0051 | 0.0084 | 0.0148 | 0.0216 | 0.0320 | 0.0425 | 59% |
| Cs–Cl | 3.394 | 1 | 0.0050 | 0.0079 | 0.0139 | 0.0202 | 0.0299 | 0.0397 | 59% |
| Cs–Cl | 3.397 | 1 | 0.0050 | 0.0081 | 0.0142 | 0.0207 | 0.0306 | 0.0407 | 55% |
| Cs–Cl | 3.400 | 1 | 0.0050 | 0.0081 | 0.0143 | 0.0208 | 0.0308 | 0.0409 | 58% |
| Cs–Cl | 3.404 | 1 | 0.0051 | 0.0082 | 0.0145 | 0.0211 | 0.0313 | 0.0415 | 56% |
| Cs–Cl | 3.409 | 1 | 0.0053 | 0.0088 | 0.0155 | 0.0226 | 0.0336 | 0.0446 | 56% |
| Cs–Cl | 3.413 | 1 | 0.0053 | 0.0085 | 0.0150 | 0.0220 | 0.0326 | 0.0432 | 56% |
| Cs–Cl | 3.414 | 1 | 0.0060 | 0.0105 | 0.0190 | 0.0278 | 0.0414 | 0.0550 | 61% |
| Cs–Cl | 3.416 | 1 | 0.0052 | 0.0086 | 0.0152 | 0.0223 | 0.0330 | 0.0438 | 55% |
| Cs–Cl | 3.420 | 1 | 0.0052 | 0.0086 | 0.0152 | 0.0221 | 0.0328 | 0.0436 | 55% |
| Cs–Cl | 3.420 | 1 | 0.0051 | 0.0086 | 0.0151 | 0.0221 | 0.0328 | 0.0435 | 53% |
| Cs–Cl | 3.420 | 1 | 0.0060 | 0.0106 | 0.0192 | 0.0282 | 0.0418 | 0.0556 | 58% |
| Cs–Cl | 3.426 | 1 | 0.0052 | 0.0086 | 0.0153 | 0.0223 | 0.0331 | 0.0440 | 53% |
| Cs–Cl | 3.430 | 1 | 0.0055 | 0.0095 | 0.0169 | 0.0248 | 0.0368 | 0.0488 | 56% |
| Cs–Cl | 3.433 | 1 | 0.0053 | 0.0089 | 0.0157 | 0.0230 | 0.0340 | 0.0452 | 52% |
| Cs–Cl | 3.433 | 1 | 0.0053 | 0.0088 | 0.0157 | 0.0229 | 0.0340 | 0.0451 | 56% |
| Cs–Cl | 3.436 | 1 | 0.0054 | 0.0090 | 0.0160 | 0.0234 | 0.0347 | 0.0460 | 54% |
| Cs–Cl | 3.442 | 1 | 0.0055 | 0.0094 | 0.0167 | 0.0245 | 0.0363 | 0.0482 | 53% |
| Cs–Cl | 3.447 | 1 | 0.0056 | 0.0094 | 0.0168 | 0.0245 | 0.0364 | 0.0484 | 53% |
| Cs–Cl | 3.447 | 1 | 0.0055 | 0.0096 | 0.0172 | 0.0252 | 0.0373 | 0.0496 | 51% |
| Cs–Cl | 3.456 | 1 | 0.0058 | 0.0102 | 0.0184 | 0.0271 | 0.0402 | 0.0534 | 54% |
| Cs–Cl | 3.458 | 1 | 0.0055 | 0.0095 | 0.0169 | 0.0247 | 0.0367 | 0.0487 | 47% |
| Cs–Cl | 3.460 | 1 | 0.0057 | 0.0098 | 0.0176 | 0.0258 | 0.0383 | 0.0509 | 48% |
| Cs–Cl | 3.462 | 1 | 0.0058 | 0.0100 | 0.0179 | 0.0262 | 0.0389 | 0.0517 | 51% |
| Cs–Cl | 3.473 | 1 | 0.0056 | 0.0100 | 0.0181 | 0.0265 | 0.0394 | 0.0524 | 51% |
| Cs–Cl | 3.473 | 1 | 0.0057 | 0.0098 | 0.0176 | 0.0258 | 0.0383 | 0.0509 | 47% |
| Cs–Cl | 3.477 | 1 | 0.0053 | 0.0102 | 0.0185 | 0.0271 | 0.0403 | 0.0535 | 46% |
| Cs–Cl | 3.488 | 1 | 0.0058 | 0.0102 | 0.0184 | 0.0270 | 0.0400 | 0.0532 | 44% |
| Cs–Cl | 3.489 | 1 | 0.0061 | 0.0111 | 0.0201 | 0.0296 | 0.0440 | 0.0584 | 45% |
| Cs–Cl | 3.490 | 1 | 0.0058 | 0.0102 | 0.0183 | 0.0269 | 0.0400 | 0.0531 | 48% |
| Cs–Cl | 3.493 | 1 | 0.0060 | 0.0107 | 0.0194 | 0.0285 | 0.0423 | 0.0562 | 45% |
| Cs–Cl | 3.504 | 1 | 0.0056 | 0.0108 | 0.0196 | 0.0287 | 0.0427 | 0.0568 | 43% |
| Cs–Cl | 3.505 | 1 | 0.0063 | 0.0114 | 0.0208 | 0.0305 | 0.0454 | 0.0604 | 51% |
| Cs–Cl | 3.525 | 1 | 0.0063 | 0.0121 | 0.0221 | 0.0325 | 0.0484 | 0.0644 | 41% |
| Cs–Cl | 3.535 | 1 | 0.0057 | 0.0115 | 0.0210 | 0.0309 | 0.0459 | 0.0610 | 39% |
| Cs–Cl | 3.630 | 1 | 0.0071 | 0.0146 | 0.0272 | 0.0402 | 0.0598 | 0.0796 | 32% |
| Cs–Cl | 3.701 | 1 | 0.0075 | 0.0168 | 0.0316 | 0.0468 | 0.0698 | 0.0929 | 21% |
| Cs–Cl | 3.724 | 1 | 0.0074 | 0.0170 | 0.0320 | 0.0473 | 0.0706 | 0.0940 | 23% |
| Cs–Cl | 3.865 | 1 | 0.0093 | 0.0236 | 0.0452 | 0.0672 | 0.1004 | 0.1337 | 2% |
| Cs–Cl | 3.994 | 1 | 0.0090 | 0.0245 | 0.0469 | 0.0698 | 0.1043 | 0.1388 | 2% |
| Cs–Cl | 4.172 | 1 | 0.0106 | 0.0279 | 0.0537 | 0.0800 | 0.1195 | 0.1592 | −3% |
| Cs–Cu | 3.962 | 1 | 0.0066 | 0.0163 | 0.0311 | 0.0463 | 0.0692 | 0.0922 | 33% |
| Cs–Cu | 4.029 | 1 | 0.0063 | 0.0158 | 0.0303 | 0.0450 | 0.0673 | 0.0896 | 33% |
| Cs–Cu | 4.054 | 1 | 0.0065 | 0.0162 | 0.0309 | 0.0460 | 0.0688 | 0.0916 | 31% |
| Cs–Cu | 4.399 | 1 | 0.0075 | 0.0205 | 0.0396 | 0.0590 | 0.0882 | 0.1175 | 22% |
| Cs–Cu | 4.480 | 1 | 0.0067 | 0.0172 | 0.0331 | 0.0493 | 0.0736 | 0.0981 | 24% |
| Cs–Ag | 4.108 | 1 | 0.0052 | 0.0141 | 0.0272 | 0.0405 | 0.0606 | 0.0807 | 27% |
| Cs–Ag | 4.119 | 1 | 0.0053 | 0.0145 | 0.0281 | 0.0418 | 0.0625 | 0.0833 | 30% |
| Cs–Ag | 4.164 | 1 | 0.0049 | 0.0129 | 0.0249 | 0.0370 | 0.0554 | 0.0738 | 27% |
| Cs–Ag | 4.293 | 1 | 0.0057 | 0.0160 | 0.0310 | 0.0462 | 0.0691 | 0.0920 | 29% |
| Cs–Ag | 4.322 | 1 | 0.0058 | 0.0163 | 0.0316 | 0.0472 | 0.0706 | 0.0940 | 29% |

Where a shell is narrow, a measurement sees its thermal σ² and the static variance of its lengths added together. By kind, and split at any gap of over 0.2 Å, these are:

| Pair | Contacts in the primitive cell | Mean length (Å) | Static variance (Å²) | Thermal σ² at 20 K (Å²) | At 300 K | Range of lengths (Å) | Range of σ² at 300 K |
| --- | --- | --- | --- | --- | --- | --- | --- |
| Li–Cl | 4 | 2.434 | 0.0012 | 0.0106 | 0.0207 | 2.409 to 2.493 | 0.0179 to 0.0251 |
| Cs–Li from 4.02 Å | 3 | 4.123 | 0.0058 | 0.0111 | 0.0348 | 4.016 to 4.185 | 0.0318 to 0.0365 |
| Cs–Li from 4.39 Å | 2 | 4.484 | 0.0079 | 0.0120 | 0.0413 | 4.395 to 4.573 | 0.0409 to 0.0416 |
| Na–Cl | 43 | 2.811 | 0.0190 | 0.0086 | 0.0323 | 2.621 to 3.149 | 0.0117 to 0.0959 |
| Cs–Na | 43 | 4.378 | 0.0371 | 0.0078 | 0.0380 | 3.909 to 4.670 | 0.0310 to 0.0472 |
| Cu–Cl | 4 | 2.404 | 0.0044 | 0.0052 | 0.0199 | 2.338 to 2.512 | 0.0117 to 0.0351 |
| Ga–Cl from 2.61 Å | 1 | 2.609 | 0.0000 | 0.0045 | 0.0136 | 2.609 to 2.609 | 0.0136 to 0.0136 |
| Ga–Cl from 3.01 Å | 4 | 3.037 | 0.0004 | 0.0097 | 0.0651 | 3.010 to 3.063 | 0.0586 to 0.0764 |
| Ga–Cl from 3.38 Å | 1 | 3.375 | 0.0000 | 0.0070 | 0.0326 | 3.375 to 3.375 | 0.0326 to 0.0326 |
| Ag–Cl from 2.59 Å | 4 | 2.627 | 0.0024 | 0.0043 | 0.0155 | 2.592 to 2.712 | 0.0120 to 0.0244 |
| Ag–Cl from 3.30 Å | 1 | 3.297 | 0.0000 | 0.0116 | 0.0968 | 3.297 to 3.297 | 0.0968 to 0.0968 |
| Cs–Cl | 58 | 3.465 | 0.0228 | 0.0057 | 0.0269 | 3.329 to 4.172 | 0.0178 to 0.0800 |
| Cs–Cu from 3.96 Å | 3 | 4.015 | 0.0015 | 0.0064 | 0.0458 | 3.962 to 4.054 | 0.0450 to 0.0463 |
| Cs–Cu from 4.40 Å | 2 | 4.440 | 0.0016 | 0.0071 | 0.0541 | 4.399 to 4.480 | 0.0493 to 0.0590 |
| Cs–Ag | 5 | 4.201 | 0.0080 | 0.0054 | 0.0425 | 4.108 to 4.322 | 0.0370 to 0.0472 |

#### Pair distribution

Every pair within 13.5 Å adds a Gaussian of variance σ² at its distance. With ρᵢⱼ(r) the pairs of two elements per Å and per atom, each counted from both of its atoms, ρ the atoms per Å³ and w an element's weight, G(r) = Σ wᵢ·wⱼ·ρᵢⱼ(r)/(⟨w⟩²·r) − 4πr·ρ. Here ρ = 1/28.779. For X-rays w is taken as the atomic number, and for neutrons it is the natural element's scattering length in pymatgen's table. That length is negative for Li, whose pairs with the other elements give negative peaks. At 300 K, in 1/Å²:

| r (Å) | X-rays | neutrons |
| --- | --- | --- |
| 1.20 | −0.52 | −0.52 |
| 1.30 | −0.57 | −0.57 |
| 1.40 | −0.61 | −0.61 |
| 1.50 | −0.65 | −0.65 |
| 1.60 | −0.70 | −0.70 |
| 1.70 | −0.74 | −0.74 |
| 1.80 | −0.79 | −0.79 |
| 1.90 | −0.83 | −0.83 |
| 2.00 | −0.87 | −0.87 |
| 2.10 | −0.89 | −0.89 |
| 2.20 | −0.87 | −0.83 |
| 2.30 | −0.79 | −0.72 |
| 2.40 | −0.70 | −0.60 |
| 2.50 | −0.50 | −0.28 |
| 2.60 | −0.26 | 0.21 |
| 2.70 | −0.31 | 0.34 |
| 2.80 | −0.56 | 0.03 |
| 2.90 | −0.79 | −0.35 |
| 3.00 | −0.89 | −0.62 |
| 3.10 | −0.69 | −0.64 |
| 3.20 | 0.06 | −0.24 |
| 3.30 | 1.16 | 0.45 |
| 3.40 | 1.75 | 0.87 |
| 3.50 | 1.32 | 0.76 |
| 3.60 | 0.43 | 0.52 |
| 3.70 | −0.15 | 0.57 |
| 3.80 | −0.26 | 0.81 |
| 3.90 | −0.07 | 0.98 |
| 4.00 | 0.26 | 0.98 |
| 4.10 | 0.66 | 0.85 |
| 4.20 | 1.04 | 0.68 |
| 4.30 | 1.26 | 0.53 |
| 4.40 | 1.23 | 0.40 |
| 4.50 | 0.96 | 0.27 |
| 4.60 | 0.61 | 0.11 |
| 4.70 | 0.31 | −0.09 |
| 4.80 | 0.09 | −0.34 |
| 4.90 | −0.08 | −0.55 |
| 5.00 | −0.24 | −0.71 |
| 5.10 | −0.42 | −0.80 |
| 5.20 | −0.63 | −0.84 |
| 5.30 | −0.83 | −0.84 |
| 5.40 | −1.00 | −0.78 |
| 5.50 | −1.09 | −0.63 |
| 5.60 | −1.10 | −0.44 |
| 5.70 | −1.05 | −0.28 |
| 5.80 | −0.97 | −0.22 |
| 5.90 | −0.87 | −0.28 |
| 6.00 | −0.77 | −0.37 |
| 6.10 | −0.63 | −0.39 |
| 6.20 | −0.43 | −0.29 |
| 6.30 | −0.19 | −0.12 |
| 6.40 | 0.08 | 0.04 |
| 6.50 | 0.39 | 0.17 |
| 6.60 | 0.74 | 0.29 |
| 6.70 | 1.06 | 0.43 |
| 6.80 | 1.19 | 0.59 |
| 6.90 | 1.11 | 0.70 |
| 7.00 | 0.90 | 0.76 |
| 7.10 | 0.73 | 0.79 |
| 7.20 | 0.65 | 0.84 |
| 7.30 | 0.68 | 0.91 |
| 7.40 | 0.78 | 0.99 |
| 7.50 | 0.86 | 0.99 |
| 7.60 | 0.83 | 0.87 |
| 7.70 | 0.67 | 0.59 |
| 7.80 | 0.36 | 0.18 |
| 7.90 | −0.05 | −0.28 |
| 8.00 | −0.54 | −0.72 |

#### Kinetic energies and isotopes

An atom's kinetic energy K is half of its share of every mode's energy, and its mean force constant is its mass times its mean square angular frequency. K exceeds the classical 3kT/2 by an amount that, when hot, goes as the force constant over the mass, so among one element's sites the stiffest draws the heavy isotopes most. Modes too soft to count elsewhere are given their classical energy here. For a nominal isotope one unit heavier than the element's mean mass m, whether or not it has one, ln β = (K/kT − 3/2)/(m + 1), to first order in the mass. For the first site below at 300 K that is (44.865/25.852 − 1.5)/(6.94 + 1) = 29.66×10⁻³. Between two phases at equilibrium the difference of their 1000 ln β is the vibrational part of the fractionation, per thousand. In the heaviest elements the nucleus's size matters more.

| Element | Atoms | Nearest neighbour (Å) | K at 20 K (meV) | K at 300 K | K at 600 K | Force constant (N/m) | 1000 ln β at 300 K | At 600 K |
| --- | --- | --- | --- | --- | --- | --- | --- | --- |
| Li | 1 | 2.409 | 26.451 | 44.865 | 80.679 | 35 | 29.66 | 7.61 |
| Na | 1 | 2.753 | 13.114 | 40.361 | 78.354 | 29 | 2.55 | 0.64 |
| Na | 1 | 2.673 | 14.839 | 40.855 | 78.606 | 38 | 3.35 | 0.85 |
| Na | 1 | 2.668 | 15.514 | 41.018 | 78.688 | 41 | 3.61 | 0.91 |
| Na | 1 | 2.801 | 12.286 | 40.205 | 78.275 | 26 | 2.30 | 0.58 |
| Na | 1 | 2.653 | 14.199 | 40.730 | 78.543 | 36 | 3.15 | 0.80 |
| Na | 1 | 2.621 | 15.011 | 41.021 | 78.692 | 42 | 3.62 | 0.92 |
| Na | 1 | 2.827 | 12.508 | 40.195 | 78.269 | 26 | 2.29 | 0.58 |
| Na | 1 | 2.622 | 15.344 | 41.081 | 78.722 | 43 | 3.71 | 0.94 |
| Cl | 1 | 2.409 | 12.552 | 40.266 | 78.306 | 42 | 1.58 | 0.40 |
| Cl | 1 | 2.728 | 11.757 | 40.067 | 78.205 | 37 | 1.37 | 0.34 |
| Cl | 1 | 2.364 | 12.539 | 40.306 | 78.327 | 43 | 1.62 | 0.41 |
| Cl | 1 | 2.419 | 11.212 | 40.021 | 78.183 | 35 | 1.32 | 0.33 |
| Cl | 1 | 2.609 | 12.711 | 40.375 | 78.362 | 45 | 1.69 | 0.43 |
| Cl | 1 | 2.650 | 12.776 | 40.331 | 78.339 | 44 | 1.65 | 0.42 |
| Cl | 1 | 2.798 | 11.810 | 40.075 | 78.209 | 37 | 1.38 | 0.35 |
| Cl | 1 | 2.414 | 12.073 | 40.169 | 78.257 | 40 | 1.48 | 0.37 |
| Cl | 1 | 2.673 | 11.975 | 40.191 | 78.269 | 40 | 1.50 | 0.38 |
| Cl | 1 | 2.621 | 12.919 | 40.462 | 78.407 | 48 | 1.79 | 0.45 |
| Cl | 1 | 2.652 | 12.992 | 40.395 | 78.372 | 46 | 1.72 | 0.43 |
| Cl | 1 | 2.801 | 11.658 | 40.032 | 78.187 | 36 | 1.33 | 0.33 |
| Cl | 1 | 2.788 | 11.618 | 40.023 | 78.182 | 35 | 1.32 | 0.33 |
| Cl | 1 | 2.338 | 12.412 | 40.326 | 78.338 | 44 | 1.64 | 0.41 |
| Cl | 1 | 2.592 | 12.406 | 40.312 | 78.330 | 44 | 1.63 | 0.41 |
| Cl | 1 | 2.512 | 13.496 | 40.466 | 78.407 | 48 | 1.79 | 0.45 |
| Cl | 1 | 2.712 | 12.083 | 40.135 | 78.239 | 38 | 1.44 | 0.36 |
| Cl | 1 | 2.808 | 10.772 | 39.861 | 78.101 | 31 | 1.15 | 0.29 |
| Cl | 1 | 2.401 | 10.864 | 39.972 | 78.158 | 34 | 1.27 | 0.32 |
| Cl | 1 | 2.600 | 12.110 | 40.270 | 78.309 | 42 | 1.58 | 0.40 |
| Cu | 1 | 2.338 | 7.764 | 39.449 | 77.894 | 34 | 0.40 | 0.10 |
| Ga | 1 | 2.609 | 7.400 | 39.372 | 77.855 | 33 | 0.32 | 0.08 |
| Ag | 1 | 2.592 | 6.388 | 39.237 | 77.787 | 40 | 0.16 | 0.04 |
| Cs | 1 | 3.365 | 5.828 | 39.107 | 77.721 | 35 | 0.10 | 0.02 |
| Cs | 1 | 3.383 | 5.958 | 39.114 | 77.725 | 36 | 0.10 | 0.02 |
| Cs | 1 | 3.329 | 5.802 | 39.101 | 77.718 | 34 | 0.09 | 0.02 |
| Cs | 1 | 3.338 | 6.218 | 39.152 | 77.743 | 40 | 0.11 | 0.03 |
| Cs | 1 | 3.359 | 5.940 | 39.116 | 77.726 | 36 | 0.10 | 0.02 |
| Cs | 1 | 3.382 | 5.907 | 39.104 | 77.720 | 34 | 0.09 | 0.02 |
| Cs | 1 | 3.356 | 5.878 | 39.108 | 77.722 | 35 | 0.10 | 0.02 |
| Cs | 1 | 3.347 | 6.176 | 39.147 | 77.741 | 39 | 0.11 | 0.03 |

### Limits

As a test, six supercells were drawn from the harmonic phonons' own distribution of displacements, with zero-point motion. This is the rms force that the harmonic constants miss in them, as a share of the whole, at the first of 100, 300 and 600 K where it passes 40%. The test's supercell is smaller than the phonons', and has harmonic constants of its own. A large share need not shift an element's mean frequency much.

| T (K) | All atoms of ordering F3-21 | Cs | Na | Cu | Cl | Ag | Ga | Li |
| --- | --- | --- | --- | --- | --- | --- | --- | --- |
| 100 | 29% | 23% | 29% | 56% | 28% | 34% | 31% | 24% |
| 300 | 52% | 36% | 49% | 50% | 51% | 48% | 80% | 46% |

| T (K) | All atoms of ordering F3-1 | Li | Na | Cl | Cu | Ga | Ag | Cs |
| --- | --- | --- | --- | --- | --- | --- | --- | --- |
| 300 | 43% | 35% | 49% | 43% | 53% | 47% | 44% | 37% |

| T (K) | All atoms of ordering F3-125 | Cs | Na | Cl | Cu | Ga | Li | Ag |
| --- | --- | --- | --- | --- | --- | --- | --- | --- |
| 100 | 32% | 24% | 31% | 31% | 56% | 33% | 30% | 33% |
| 300 | 62% | 36% | 68% | 60% | 85% | 67% | 46% | 58% |

The motion is harmonic, so the peaks are symmetric. These values have no error bar of their own. In ordering F3-21 52% of the rms force at 300 K isn't harmonic, so its values at that temperature and above are rough. For Cu in ordering F3-21 56% of the rms force isn't harmonic at 100 K, so that element's motion is rough from there. In ordering F3-1 43% of the rms force at 300 K isn't harmonic, so its values at that temperature and above are rough. In ordering F3-125 62% of the rms force at 300 K isn't harmonic, so its values at that temperature and above are rough. For Cu in ordering F3-125 56% of the rms force isn't harmonic at 100 K, so that element's motion is rough from there. No separate long-range electric term is added to the phonons, so the splitting of longitudinal from transverse optical modes is missing at Γ and rough near it. The Cs–Cl shell has no clear end, as the next distance after 4.094 Å is 4.296 Å.

## Optical properties of Cs8Na8LiGaCuAgCl20 in polymorph F3

Values are weighted means over 3 orderings of this polymorph, ordering F3-21 (P1) (39%), ordering F3-1 (P1) (36%) and ordering F3-125 (P1) (25%), which together stand for 99% of its weight at 300 K. Each one's share includes the orderings that it stands for, which have no DFT of their own.

### Ordering F3-21 (P1)

#### Set-up

The cell has 40 atoms, and these vectors in Å, which fix the axes x, y and z and all fractional coordinates: a₁ = (9.3148, -0.0066, 0.0622); a₂ = (0.1513, 9.8886, 0.0941); a₃ = (3.9480, 1.7061, 12.5160). The ground state is that of r²SCAN+rVV10 in VASP, at 600 eV on a 2×2×2 mesh, with 314 valence electrons.

```
       N       E                     dE             d eps       ncg     rms          rms(c)
DAV:   1    -0.473982119872E+03   -0.47398E+03   -0.10346E+01  3880   0.134E+01    0.710E+00
DAV:   2    -0.473772610966E+03    0.20951E+00   -0.31421E+00  4672   0.128E+01    0.460E+00
DAV:   3    -0.473750021578E+03    0.22589E-01   -0.60220E-01  5160   0.321E+00    0.273E+00
DAV:   4    -0.473751557435E+03   -0.15359E-02   -0.76725E-02  4828   0.895E-01    0.183E+00
DAV:   5    -0.473752261806E+03   -0.70437E-03   -0.21729E-02  5032   0.567E-01    0.136E+00
DAV:   6    -0.473753849889E+03   -0.15881E-02   -0.24128E-02  5212   0.525E-01    0.159E+00
DAV:   7    -0.473754515748E+03   -0.66586E-03   -0.45678E-03  4960   0.136E-01    0.144E+00
DAV:   8    -0.473752596753E+03    0.19190E-02   -0.10995E-02  5116   0.422E-01    0.114E+00
DAV:   9    -0.473752399571E+03    0.19718E-03   -0.30768E-03  4144   0.140E-01    0.253E-01
DAV:  10    -0.473752357456E+03    0.42115E-04   -0.72240E-04  4196   0.146E-01    0.454E-01
DAV:  11    -0.473752412489E+03   -0.55033E-04   -0.18742E-04  3480   0.299E-02    0.540E-01
DAV:  12    -0.473752413589E+03   -0.10995E-05   -0.11155E-05  2804   0.175E-02
   1 F= -.47375241E+03 E0= -.47375241E+03  d E =-.115813E-22
```

Its density was then held while many empty bands were found on other meshes. ε₂ is the sum of the squared dipoles of all the vertical transitions at each energy, integrated by tetrahedra, and ε₁ follows from it by the Kramers–Kronig relation. This treats electrons and holes as independent, so it has no excitons, no local fields and no transitions that need a phonon. These are the optical run's main settings.

```
ENCUT = 600
NBANDS = 476
ISMEAR = -5
SIGMA = 0.03
METAGGA = R2SCAN
LUSE_VDW = True
BPARAM = 11.95
CPARAM = 0.0093
ICHARG = 11
LOPTICS = True
OMEGAMAX = 120
NEDOS = 12001
CSHIFT = 1e-06
```

#### Convergence

On the 2×2×2 mesh VASP's real part begins with the static tensor:

```
  frequency dependent      REAL DIELECTRIC FUNCTION (independent particle, no local field effects) density-density
     E(ev)        X           Y           Z          XY          YZ          ZX
    0.000000    2.876078    2.895299    2.886990    0.002103    0.008849    0.000218
```

On the 3×3×2 mesh VASP's real part begins with the static tensor:

```
  frequency dependent      REAL DIELECTRIC FUNCTION (independent particle, no local field effects) density-density
     E(ev)        X           Y           Z          XY          YZ          ZX
    0.000000    2.877980    2.898849    2.890631    0.002359    0.009324    0.000215
```

| Mesh | Distinct points | Bands | Complete to (eV) | Least direct gap (eV) | ε₁(0) along x | Along y | Along z | Mean |
| --- | --- | --- | --- | --- | --- | --- | --- | --- |
| 2×2×2 | 8 | 480 | 20.7 | 2.933 | 2.876 | 2.895 | 2.887 | 2.886 |
| 3×3×2 | 10 | 480 | 20.65 | 2.933 | 2.878 | 2.899 | 2.891 | 2.889 |

A run is complete up to its top band's lowest level, measured from the valence top. VASP rounds the number of bands up to suit its processors, so two meshes can have unlike numbers. The finer mesh is the one used from here on. As a check, the static limit was also summed directly from the dipoles at the mesh's points, as ε = 1 + (8π e²/V) Σ w r²/ΔE, where r² is the squared dipole as a mean over x, y and z, with e² = 14.400 eV Å, V = 1148.95 Å³ and w each point's weight with its spins. That gives 2.884, against 2.889 from VASP. Up to 18 eV, where both runs are complete, this sum is 2.779 on the coarser mesh and 2.778 on the finer. The table shows how this sum and the oscillator strengths build up with the transitions' energy.

| Up to (eV) | ε₁(0) so far | Electrons' worth of strength |
| --- | --- | --- |
| 3 | 1.000 | 0.00 |
| 4 | 1.008 | 0.08 |
| 5 | 1.074 | 1.21 |
| 6 | 1.166 | 3.48 |
| 7 | 1.292 | 8.00 |
| 8 | 1.496 | 17.64 |
| 9 | 1.712 | 30.66 |
| 10 | 1.909 | 45.51 |
| 12 | 2.225 | 77.00 |
| 14 | 2.486 | 113.75 |
| 16 | 2.683 | 150.44 |
| 18 | 2.778 | 172.91 |
| 20 | 2.832 | 189.25 |
| 22 | 2.858 | 198.54 |
| 24 | 2.871 | 204.05 |
| 26 | 2.875 | 206.14 |
| 28 | 2.878 | 207.90 |
| 30 | 2.879 | 208.88 |
| all | 2.884 | 215.14 |

A complete set of bands would give about the cell's 314 electrons, so 99 are missing, all in transitions above 20.65 eV. One electron's strength at the energy ΔE adds (4π e² ħ²/mV)/ΔE² = 1.20 eV²/ΔE² to the static permittivity. So the permittivity here is too low, by at most 99 × 1.20/20.65² = 0.28, and by less as far as those transitions lie higher.

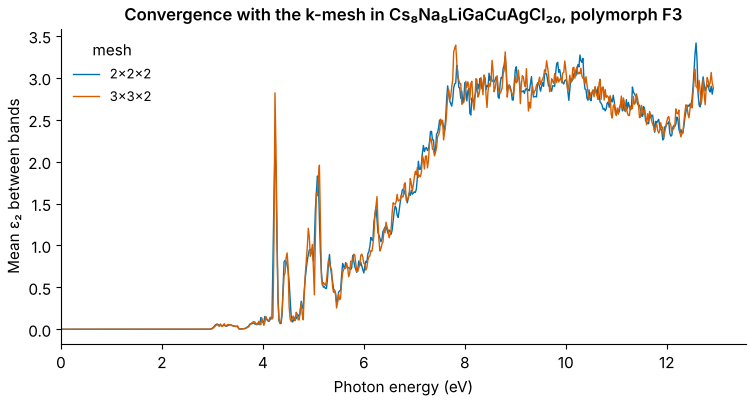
Ordering F3-21 (P1). The mean ε₂ of transitions between bands on each k-mesh, as calculated, with no shift and no further smoothing.

#### The gap

The band edges were sought on the finer mesh and in a further run at the held density, at Γ and at the band edges' own points. These are VASP's levels in eV round the gap, where the edges and the least direct gap lie.

```
 k-point     2 :       0.0000    0.0000    0.5000
  band No.  band energies     occupation
    156       1.9415      2.00000
    157       2.0043      2.00000
    158       5.0764      0.00000
    159       5.1766      0.00000
 k-point     1 :       0.0000    0.0000    0.0000
  band No.  band energies     occupation
    156       1.9417      2.00000
    157       2.0040      2.00000
    158       4.9369      0.00000
    159       5.1458      0.00000
```

So r²SCAN+rVV10 has the valence top at (0, 0, 0.5) and the conduction bottom at Γ, and its gap is 4.9369 − 2.0043 = 2.933 eV. The least direct gap is 2.933 eV, at Γ.

A semilocal functional tends to make gaps too narrow, so the levels were calculated again in the hybrid HSE06. A gap needs fewer k-points than a spectrum does. It was run at 500 eV on a 2×2×2 mesh, with the band edges' own points added at no weight where the mesh lacks them. r²SCAN was run first with the same settings and no rVV10, to give the starting orbitals and a gap to compare with.

```
 k-point     5 :       0.0000    0.0000    0.5000
  band No.  band energies     occupation
    156       1.9698      2.00000
    157       2.0321      2.00000
    158       5.1542      0.00000
    159       5.2494      0.00000
 k-point     1 :       0.0000    0.0000    0.0000
  band No.  band energies     occupation
    156       1.9700      2.00000
    157       2.0319      2.00000
    158       5.0293      0.00000
    159       5.2157      0.00000
```

Its gap is 5.0293 − 2.0321 = 2.997 eV, and its least direct gap among these few points 2.997 eV. The hybrid then took these settings and cycles.

```
ENCUT = 500
NBANDS = 184
GGA = PE
LHFCALC = True
HFSCREEN = 0.20787
PRECFOCK = Fast
```

```
       N       E                     dE             d eps       ncg     rms          rms(c)
DAV:   1    -0.165667590388E+03   -0.16567E+03   -0.44044E+00  3832   0.104E+01    0.335E+01
DAV:   2    -0.165711405763E+03   -0.43815E-01   -0.44955E-01  3984   0.313E+00    0.284E+01
DAV:   3    -0.165706335628E+03    0.50701E-02   -0.38435E-02  4656   0.990E-01    0.229E+01
DAV:   4    -0.165704100072E+03    0.22356E-02   -0.91674E-03  3872   0.457E-01    0.175E+01
DAV:   5    -0.165703526032E+03    0.57404E-03   -0.23677E-03  2760   0.248E-01    0.134E+01
DAV:   6    -0.165703488658E+03    0.37373E-04   -0.14265E-03  2288   0.150E-01    0.102E+01
DAV:   7    -0.165703583560E+03   -0.94901E-04   -0.63293E-04  1928   0.108E-01
   1 F= -.16570358E+03 E0= -.16570358E+03  d E =-.149433E-59
```

These are its levels at every point that was run.

```
 k-point     1 :       0.0000    0.0000    0.0000
  band No.  band energies     occupation
    156       0.7547      2.00000
    157       0.8138      2.00000
    158       5.2161      0.00000
    159       5.4812      0.00000
 k-point     2 :       0.5000    0.0000    0.0000
  band No.  band energies     occupation
    156       0.7572      2.00000
    157       0.7968      2.00000
    158       5.4676      0.00000
    159       5.5600      0.00000
 k-point     3 :       0.0000    0.5000    0.0000
  band No.  band energies     occupation
    156       0.7523      2.00000
    157       0.8126      2.00000
    158       5.3626      0.00000
    159       5.7275      0.00000
 k-point     4 :       0.5000    0.5000    0.0000
  band No.  band energies     occupation
    156       0.7566      2.00000
    157       0.7955      2.00000
    158       5.4343      0.00000
    159       5.7315      0.00000
 k-point     5 :       0.0000    0.0000    0.5000
  band No.  band energies     occupation
    156       0.7539      2.00000
    157       0.8153      2.00000
    158       5.3829      0.00000
    159       5.5260      0.00000
 k-point     6 :       0.5000    0.0000    0.5000
  band No.  band energies     occupation
    156       0.7554      2.00000
    157       0.7972      2.00000
    158       5.4762      0.00000
    159       5.6200      0.00000
 k-point     7 :       0.0000    0.5000    0.5000
  band No.  band energies     occupation
    156       0.7524      2.00000
    157       0.8133      2.00000
    158       5.4074      0.00000
    159       5.7143      0.00000
 k-point     8 :       0.5000    0.5000    0.5000
  band No.  band energies     occupation
    156       0.7558      2.00000
    157       0.7968      2.00000
    158       5.4231      0.00000
    159       5.7964      0.00000
```

The valence top lies at (0, 0, 0.5) and the conduction bottom at Γ, so the gap is 5.2161 − 0.8153 = 4.401 eV. Among these points the least direct gap is 4.402 eV, at Γ. At the same settings the hybrid thus changes the gap by +1.404 eV. Those settings, with no rVV10, a lower cutoff and fewer points, take the gap from r²SCAN+rVV10's 2.933 to 2.997 eV, which no error bar here covers. Against the gap of the spectrum's own bands, HSE06's lies 4.4008 − 2.9326 = 1.4682 eV higher. Moving all their empty levels up by that puts their least direct gap at 2.933 + 1.468 = 4.40 eV.

For an error bar both were run again on a 2×2×1 mesh. First r²SCAN, then HSE06:

```
 k-point     5 :       0.0000    0.0000    0.5000
  band No.  band energies     occupation
    156       1.9699      2.00000
    157       2.0323      2.00000
    158       5.1538      0.00000
    159       5.2494      0.00000
 k-point     1 :       0.0000    0.0000    0.0000
  band No.  band energies     occupation
    156       1.9701      2.00000
    157       2.0321      2.00000
    158       5.0294      0.00000
    159       5.2150      0.00000
```

```
 k-point     5 :       0.0000    0.0000    0.5000
  band No.  band energies     occupation
    156       0.7537      2.00000
    157       0.8150      2.00000
    158       5.3821      0.00000
    159       5.5258      0.00000
 k-point     1 :       0.0000    0.0000    0.0000
  band No.  band energies     occupation
    156       0.7542      2.00000
    157       0.8133      2.00000
    158       5.2166      0.00000
    159       5.4809      0.00000
```

Here the gaps are 5.0294 − 2.0323 = 2.997 eV and 5.2166 − 0.8150 = 4.402 eV, so the hybrid's change is +1.405 eV. HSE06's gaps on the two meshes differ by |4.4008 − 4.4016| = 0.0008 eV.

Spin–orbit coupling was left out, since no p, d or f shell of arsenic or a heavier element makes up 5% of either band edge.

#### Which transitions are allowed

A transition's oscillator strength along an axis is f = ΔE |r|² / (ħ²/2m), with r the dipole between its two states, read from VASP's file WAVEDER. It is added up over degenerate levels, for one spin. ħ²/2m is 3.810 eV Å². Here and below, physical constants are CODATA's. V1 is the highest filled band and C1 the lowest empty one. Here a transition counts as allowed if f reaches 0.05 along some axis, as forbidden if it stays under 0.001, and as weak in between. These are the lowest at the points of the further run, among those from at most the 11 highest filled bands to at most the 7 lowest empty ones, with r²SCAN+rVV10's own energies.

At Γ:

| ΔE (eV) | From | To | r² along x, y, z (Å²) | f along x | f along y | f along z | Kind |
| --- | --- | --- | --- | --- | --- | --- | --- |
| 2.933 | V1 (Cu d 92%) | C1 (Cl s 24%, Cs s 22%, Ag s 16%, Cl p 11% and Na s 10%) | 0.0472, 0.0058, 0.0075 | 0.0364 | 0.0044 | 0.0058 | weak |
| 2.995 | V2 (Cu d 92%) | C1 (Cl s 24%, Cs s 22%, Ag s 16%, Cl p 11% and Na s 10%) | 0.0045, 0.0293, 0.0113 | 0.0036 | 0.0230 | 0.0089 | weak |
| 3.074 | V3 (Cu d 93%) | C1 (Cl s 24%, Cs s 22%, Ag s 16%, Cl p 11% and Na s 10%) | 0.0036, 0.0065, 0.0291 | 0.0029 | 0.0052 | 0.0234 | weak |
| 3.142 | V1 (Cu d 92%) | C2 (Ga p 38%, Cl p 19% and Cs d 14%) | 0.0000, 0.0002, 0.0000 | 0.0000 | 0.0002 | 0.0000 | forbidden |
| 3.204 | V2 (Cu d 92%) | C2 (Ga p 38%, Cl p 19% and Cs d 14%) | 0.0011, 0.0026, 0.0000 | 0.0010 | 0.0022 | 0.0000 | weak |
| 3.283 | V3 (Cu d 93%) | C2 (Ga p 38%, Cl p 19% and Cs d 14%) | 0.0020, 0.0010, 0.0010 | 0.0017 | 0.0008 | 0.0009 | weak |
| 3.288 | V4 (Cu d 96%) | C1 (Cl s 24%, Cs s 22%, Ag s 16%, Cl p 11% and Na s 10%) | 0.0017, 0.0000, 0.0001 | 0.0014 | 0.0000 | 0.0001 | weak |
| 3.330 | V5 (Cu d 96%) | C1 (Cl s 24%, Cs s 22%, Ag s 16%, Cl p 11% and Na s 10%) | 0.0000, 0.0004, 0.0000 | 0.0000 | 0.0003 | 0.0000 | forbidden |
| 3.497 | V4 (Cu d 96%) | C2 (Ga p 38%, Cl p 19% and Cs d 14%) | 0.0003, 0.0006, 0.0002 | 0.0003 | 0.0006 | 0.0002 | forbidden |
| 3.539 | V5 (Cu d 96%) | C2 (Ga p 38%, Cl p 19% and Cs d 14%) | 0.0010, 0.0021, 0.0000 | 0.0010 | 0.0020 | 0.0000 | weak |
| 3.747 | V1 (Cu d 92%) | C3 (Cl p 21%, Ga p 16%, Cl s 13% and Cs d 12%) | 0.0062, 0.0002, 0.0000 | 0.0061 | 0.0002 | 0.0000 | weak |
| 3.809 | V2 (Cu d 92%) | C3 (Cl p 21%, Ga p 16%, Cl s 13% and Cs d 12%) | 0.0067, 0.0143, 0.0007 | 0.0067 | 0.0143 | 0.0007 | weak |

At (0, 0, 0.5):

| ΔE (eV) | From | To | r² along x, y, z (Å²) | f along x | f along y | f along z | Kind |
| --- | --- | --- | --- | --- | --- | --- | --- |
| 3.072 | V1 (Cu d 92%) | C1 (Ga p 25%, Cl p 19%, Cs s 14% and Cl s 13%) | 0.0002, 0.0007, 0.0058 | 0.0002 | 0.0006 | 0.0046 | weak |
| 3.135 | V2 (Cu d 92%) | C1 (Ga p 25%, Cl p 19%, Cs s 14% and Cl s 13%) | 0.0029, 0.0056, 0.0008 | 0.0024 | 0.0046 | 0.0006 | weak |
| 3.172 | V1 (Cu d 92%) | C2 (Ag s 21%, Cl p 20%, Cl s 16% and Ga p 13%) | 0.0316, 0.0025, 0.0026 | 0.0263 | 0.0021 | 0.0022 | weak |
| 3.214 | V3 (Cu d 93%) | C1 (Ga p 25%, Cl p 19%, Cs s 14% and Cl s 13%) | 0.0000, 0.0004, 0.0010 | 0.0000 | 0.0003 | 0.0008 | forbidden |
| 3.235 | V2 (Cu d 92%) | C2 (Ag s 21%, Cl p 20%, Cl s 16% and Ga p 13%) | 0.0027, 0.0146, 0.0010 | 0.0022 | 0.0124 | 0.0009 | weak |
| 3.315 | V3 (Cu d 93%) | C2 (Ag s 21%, Cl p 20%, Cl s 16% and Ga p 13%) | 0.0002, 0.0056, 0.0017 | 0.0001 | 0.0049 | 0.0015 | weak |
| 3.427 | V4 (Cu d 96%) | C1 (Ga p 25%, Cl p 19%, Cs s 14% and Cl s 13%) | 0.0004, 0.0000, 0.0001 | 0.0003 | 0.0000 | 0.0001 | forbidden |
| 3.470 | V5 (Cu d 96%) | C1 (Ga p 25%, Cl p 19%, Cs s 14% and Cl s 13%) | 0.0003, 0.0023, 0.0005 | 0.0003 | 0.0021 | 0.0004 | weak |
| 3.527 | V4 (Cu d 96%) | C2 (Ag s 21%, Cl p 20%, Cl s 16% and Ga p 13%) | 0.0051, 0.0006, 0.0000 | 0.0047 | 0.0006 | 0.0000 | weak |
| 3.570 | V5 (Cu d 96%) | C2 (Ag s 21%, Cl p 20%, Cl s 16% and Ga p 13%) | 0.0004, 0.0005, 0.0000 | 0.0003 | 0.0004 | 0.0000 | forbidden |
| 3.663 | V1 (Cu d 92%) | C3 (Cs s 22%, Cl s 17%, Cl p 13% and Na s 12%) | 0.0288, 0.0045, 0.0001 | 0.0277 | 0.0044 | 0.0001 | weak |
| 3.726 | V2 (Cu d 92%) | C3 (Cs s 22%, Cl s 17%, Cl p 13% and Na s 12%) | 0.0025, 0.0303, 0.0039 | 0.0025 | 0.0296 | 0.0038 | weak |

The lowest transition, at Γ, goes from Cu d 92% to Cl s 24%, Cs s 22%, Ag s 16%, Cl p 11% and Na s 10%. It is weak, with f = 0.036 along x. None of the transitions listed is allowed.

#### The spectrum

These are rows of VASP's imaginary part, every 0.1 eV and then every 0.5, on the 3×3×2 mesh, from just under the gap, before any shift.

```
  frequency dependent IMAGINARY DIELECTRIC FUNCTION (independent particle, no local field effects) density-density
     E(ev)      X         Y         Z        XY        YZ        ZX
    2.700000    0.000000    0.000000    0.000000    0.000000    0.000000    0.000000
    2.800000    0.000000    0.000000    0.000000    0.000000    0.000000    0.000000
    2.900000    0.000000    0.000000    0.000000    0.000000    0.000000    0.000000
    3.000000    0.016669    0.002090    0.003836    0.004746    0.001837    0.006365
    3.100000    0.088005    0.048220    0.055943    0.013073   -0.002748    0.034090
    3.200000    0.025590    0.022453    0.054658    0.002641    0.021886    0.002511
    3.300000    0.088959    0.022755    0.059501    0.000131   -0.001645    0.061856
    3.400000    0.046730    0.034128    0.045357   -0.019192   -0.009643    0.022971
    3.500000    0.015785    0.122079    0.018383    0.029804   -0.023613   -0.006758
    3.600000    0.008064    0.003984    0.006201   -0.001278    0.001038   -0.000600
    3.700000    0.038026    0.013954    0.012490    0.001018   -0.001328    0.001252
    3.800000    0.090888    0.123689    0.034494   -0.065646    0.028914   -0.019137
    3.900000    0.045572    0.082447    0.040327   -0.044337    0.036893   -0.031791
    4.000000    0.112652    0.046290    0.068625   -0.004381   -0.000474   -0.071813
    4.100000    0.110635    0.139877    0.067772    0.031700   -0.004226    0.009552
    4.200000    0.047251    0.099895    0.214068    0.027714   -0.112721   -0.041536
    4.300000    0.113581    0.319083    0.478261   -0.039747   -0.253779    0.052830
    4.400000    0.462100    0.285548    0.493341   -0.045240   -0.122436   -0.069242
    4.500000    0.830510    0.313013    1.169441    0.088046   -0.107059   -0.471869
    4.600000    0.093155    0.159659    0.230197    0.000945   -0.046588    0.024989
    4.700000    0.075652    0.085864    0.119915   -0.014226    0.004305    0.012809
    4.800000    0.076726    0.077822    0.085567    0.005946    0.010482   -0.001365
    4.900000    2.153384    0.485519    0.951745   -0.190253    0.352233   -0.793758
    5.000000    0.892061    0.499068    0.859631    0.023231    0.313161   -0.234893
    5.100000    1.001914    2.178746    2.149283    0.985530    1.716276    0.604902
    5.200000    0.312676    0.556552    0.838820    0.121667   -0.021674   -0.005200
    5.300000    0.422640    1.402473    0.768973    0.395343    0.281757   -0.185132
    5.400000    0.406321    0.397880    0.487318    0.057448    0.196314   -0.000865
    5.500000    0.499728    0.440306    0.322275   -0.047380   -0.032571   -0.018002
    5.600000    1.039902    0.514829    0.502808    0.151129    0.162850    0.149614
    5.700000    0.495142    0.571586    0.656579   -0.009386    0.150401    0.018138
    5.800000    0.937871    0.911919    0.928699   -0.140293    0.329471   -0.083040
    5.900000    0.800844    0.556943    0.838454   -0.018830    0.169759    0.097045
    6.000000    0.798431    0.598685    0.900589   -0.065709    0.148786   -0.029567
    6.100000    0.998249    0.850159    0.897937    0.029382    0.126513   -0.167187
    6.200000    1.372793    1.028159    0.784814   -0.153408    0.153860   -0.040797
    6.300000    1.197292    1.193462    0.792982   -0.071547    0.097026    0.064869
    6.400000    1.144207    1.380531    1.274118    0.073927    0.045702    0.311316
    6.500000    1.187514    1.029649    1.065610    0.002779    0.188012   -0.006454
    6.600000    1.581984    1.338731    1.484156    0.107894   -0.146633   -0.047248
    6.700000    1.584795    1.301845    1.845739   -0.111843   -0.069583    0.073963
    6.800000    1.835876    1.504336    1.858284   -0.174741    0.097614    0.428858
    6.900000    1.678681    1.456228    1.638016   -0.065780   -0.044428    0.129901
    7.000000    1.729364    1.965007    1.701850   -0.055985    0.012656    0.012776
    7.100000    2.007437    1.821667    1.821798   -0.005054    0.021369    0.171633
    7.200000    1.935177    1.924633    1.718542    0.088107   -0.081083    0.077057
    7.300000    2.258759    2.414452    2.094649    0.129610   -0.431163    0.011771
    7.400000    2.217347    2.143010    1.877970   -0.089411   -0.379194   -0.158970
    7.500000    2.245065    2.594973    2.073486   -0.048563   -0.083517   -0.013441
    7.600000    2.492616    2.214015    2.198494   -0.211796   -0.164782   -0.276816
    7.700000    2.662749    2.984167    2.484037    0.068945   -0.187570   -0.036801
    7.800000    2.836679    4.567151    2.969554    0.421876   -0.108058   -0.155218
    7.900000    2.681671    2.894745    3.070225   -0.137307   -0.030056   -0.066108
    8.000000    2.681329    2.680657    2.751812   -0.063617    0.082879   -0.059535
    8.100000    2.640412    2.501736    2.763578    0.008340    0.059474    0.108680
    8.200000    2.554398    2.898475    2.961361    0.110223    0.018330   -0.182876
    8.300000    2.536154    2.949244    3.069443    0.161952    0.027583   -0.051925
    8.400000    2.676208    3.261246    3.067136    0.431517   -0.186130   -0.055877
    8.500000    2.656577    2.850673    2.965221   -0.040628    0.116392   -0.214109
    8.600000    2.556559    2.928745    3.194549   -0.034003    0.016943    0.012775
    8.700000    2.543787    2.832184    2.922583   -0.135830    0.104035   -0.023240
    8.800000    2.860708    3.402459    3.868473   -0.069931   -0.575696    0.170739
    8.900000    2.585229    2.942223    2.939264    0.009996    0.120913   -0.086590
    9.000000    2.967453    3.079021    2.902705    0.077907    0.098253    0.074252
    9.100000    2.632763    2.502548    2.765073   -0.059980    0.066936    0.141834
    9.200000    2.951663    2.862378    2.967290    0.114223   -0.068641    0.061415
    9.300000    2.404004    2.754443    2.617690   -0.060942   -0.075856   -0.006815
    9.400000    2.806433    2.923876    2.773452    0.041012    0.170251   -0.016066
    9.500000    3.077791    2.784494    2.915219   -0.078015   -0.042111    0.070224
    9.600000    3.014235    3.105227    2.999856   -0.042739    0.073929   -0.078282
    9.700000    3.078242    2.901477    2.651778   -0.135389    0.067839   -0.081310
    9.800000    2.982191    2.980200    2.912974    0.003238    0.037644    0.193597
    9.900000    3.252575    2.972224    2.742514    0.066834    0.007916    0.053784
   10.000000    3.158707    3.282309    3.005306   -0.015295   -0.082536   -0.007220
   10.100000    2.970843    3.051667    2.787325   -0.146820    0.079275    0.012506
   10.200000    3.407307    3.209195    2.792010   -0.178523    0.106664    0.025006
   10.300000    3.075965    3.185913    3.073573   -0.217654    0.248686    0.120779
   10.400000    3.183494    3.009780    3.076125   -0.369754    0.074700    0.264906
   10.500000    3.129313    2.789455    2.602074   -0.217391    0.071400    0.053572
   10.600000    2.952011    2.868422    2.672361   -0.223688    0.250254    0.019967
   10.700000    2.841433    2.671229    2.570162   -0.043559    0.187791    0.003821
   10.800000    2.791631    2.807354    2.857008   -0.082226    0.017010   -0.028886
   10.900000    2.603598    2.433585    2.546670   -0.182000    0.052719    0.018878
   11.000000    2.591209    2.471351    2.402983    0.081148   -0.027513    0.111434
   11.100000    3.114606    2.726224    2.729181   -0.149071    0.024380   -0.058149
   11.200000    2.739949    2.606496    2.627073   -0.125839    0.025706    0.019206
   11.300000    2.679854    2.563298    2.547702   -0.199149   -0.013944   -0.006457
   11.400000    2.992013    2.707123    2.772241   -0.094282   -0.029229   -0.139325
   11.500000    2.833434    2.761181    2.606837   -0.129969   -0.115616    0.194476
   11.600000    2.446215    2.428832    2.305812   -0.090898   -0.136993    0.001328
   11.700000    2.611483    2.533371    2.284227   -0.232309   -0.102524    0.018131
   11.800000    2.575321    2.389715    2.467047   -0.164946   -0.098555    0.080554
   11.900000    2.469765    2.332616    2.282916   -0.220104   -0.108558    0.092983
   12.000000    2.424617    2.545969    2.495411   -0.134221   -0.087737    0.105298
   12.100000    2.263968    2.322886    2.445118   -0.086696   -0.083773    0.087506
   12.200000    2.308534    2.602321    2.777534    0.102107    0.176328    0.157676
   12.300000    2.255277    2.366781    2.458193   -0.039952   -0.151732    0.067729
   12.400000    2.542952    2.902366    2.546747   -0.155279    0.097600    0.210146
   12.500000    2.466537    2.633752    2.672397    0.275742    0.294016    0.013966
   12.600000    2.689393    2.989980    3.065182    0.169096    0.341435    0.149005
   12.700000    2.818251    2.701996    2.765065    0.264469    0.022090   -0.070178
   12.800000    2.892310    2.970881    3.068757    0.213076    0.179639   -0.155497
   12.900000    3.030345    2.914607    2.796066    0.212232   -0.123891   -0.214752
   13.000000    2.972954    2.544573    2.912413    0.095829   -0.088545   -0.084361
   13.500000    2.620656    2.431839    2.812899   -0.005681   -0.022829   -0.055061
   14.000000    2.484726    2.304914    2.308237    0.120765   -0.087803   -0.163479
   14.500000    2.231724    2.294006    2.325315    0.090886   -0.109684   -0.050349
   15.000000    2.324340    2.405549    2.541635    0.270842   -0.025934   -0.075044
   15.500000    2.068980    2.302461    2.327445    0.167834   -0.079691    0.089280
   16.000000    1.983578    1.772351    1.708604    0.008538    0.046857    0.107305
   16.500000    1.391576    1.406058    1.431859   -0.057247    0.070004    0.040872
   17.000000    1.127035    1.032567    1.126669   -0.006898   -0.020577    0.023630
   17.500000    1.103772    1.060569    1.062753    0.015119   -0.032094   -0.008332
   18.000000    0.960879    0.937765    0.905761   -0.056161   -0.050255    0.002171
   18.500000    0.967611    0.946535    0.968611    0.016799   -0.002101    0.011409
   19.000000    0.887524    0.836500    0.837826   -0.027134   -0.009276   -0.007212
   19.500000    0.707338    0.655409    0.643108   -0.008324   -0.002145   -0.011839
   20.000000    0.576227    0.543151    0.603677    0.000629    0.024781   -0.008233
   20.500000    0.445639    0.471366    0.434814   -0.017849   -0.010938    0.001830
```

Every transition under 30 eV was moved up by the 1.468 eV that brings the gap to HSE06's, with its dipole kept, and ε₁ was found again. That takes the mean static permittivity from 2.89 to 2.64, with principal values from 2.63 to 2.65.

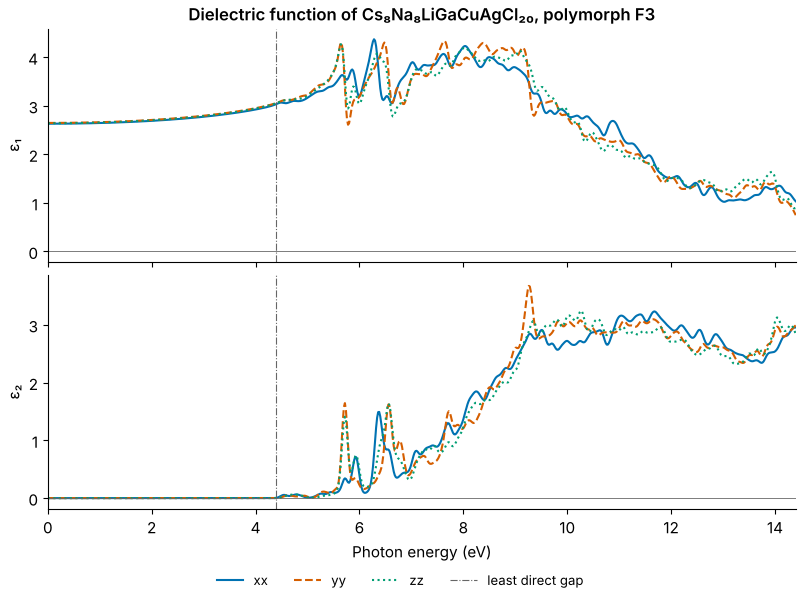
Ordering F3-21 (P1). The real (top) and imaginary (bottom) diagonal parts of the dielectric tensor from independent transitions in r²SCAN+rVV10, moved up by 1.47 eV to HSE06's gap, smoothed by 0.05 eV.

The table gives the tensor that results, in the axes above, each value as a mean over 0.02 eV. The complex index is n + ik = √ε, the absorption coefficient is α = 4πk/λ, and the reflectance face on is |(√ε − 1)/(√ε + 1)|². In the table n, k and α are those of the mean of the tensor's diagonal, and R is the mean over its three principal polarisations.

| Energy (eV) | ε₁ xx | ε₁ yy | ε₁ zz | ε₁ xy | ε₁ xz | ε₁ yz | ε₂ xx | ε₂ yy | ε₂ zz | ε₂ xy | ε₂ xz | ε₂ yz | n | k | α (1/µm) | R (%) |
| --- | --- | --- | --- | --- | --- | --- | --- | --- | --- | --- | --- | --- | --- | --- | --- | --- |
| 0.0 | 2.63 | 2.65 | 2.64 | 0.00 | 0.00 | 0.01 | 0.00 | 0.00 | 0.00 | 0.00 | 0.00 | 0.00 | 1.625 | 0.000 | 0.00 | 5.7 |
| 0.5 | 2.63 | 2.65 | 2.64 | 0.00 | 0.00 | 0.01 | 0.00 | 0.00 | 0.00 | 0.00 | 0.00 | 0.00 | 1.626 | 0.000 | 0.00 | 5.7 |
| 1.0 | 2.65 | 2.66 | 2.65 | 0.00 | 0.00 | 0.01 | 0.00 | 0.00 | 0.00 | 0.00 | 0.00 | 0.00 | 1.629 | 0.000 | 0.00 | 5.7 |
| 1.5 | 2.66 | 2.68 | 2.67 | 0.00 | 0.00 | 0.01 | 0.00 | 0.00 | 0.00 | 0.00 | 0.00 | 0.00 | 1.635 | 0.000 | 0.00 | 5.8 |
| 2.0 | 2.69 | 2.71 | 2.70 | 0.00 | 0.00 | 0.01 | 0.00 | 0.00 | 0.00 | 0.00 | 0.00 | 0.00 | 1.643 | 0.000 | 0.00 | 5.9 |
| 2.5 | 2.73 | 2.75 | 2.74 | 0.00 | 0.00 | 0.01 | 0.00 | 0.00 | 0.00 | 0.00 | 0.00 | 0.00 | 1.654 | 0.000 | 0.00 | 6.1 |
| 3.0 | 2.77 | 2.80 | 2.79 | 0.00 | 0.00 | 0.01 | 0.00 | 0.00 | 0.00 | 0.00 | 0.00 | 0.00 | 1.669 | 0.000 | 0.00 | 6.3 |
| 3.5 | 2.84 | 2.86 | 2.85 | 0.00 | 0.00 | 0.01 | 0.00 | 0.00 | 0.00 | 0.00 | 0.00 | 0.00 | 1.688 | 0.000 | 0.00 | 6.6 |
| 3.6 | 2.85 | 2.88 | 2.87 | 0.00 | 0.00 | 0.01 | 0.00 | 0.00 | 0.00 | 0.00 | 0.00 | 0.00 | 1.693 | 0.000 | 0.00 | 6.6 |
| 3.7 | 2.87 | 2.89 | 2.89 | 0.00 | 0.00 | 0.01 | 0.00 | 0.00 | 0.00 | 0.00 | 0.00 | 0.00 | 1.698 | 0.000 | 0.00 | 6.7 |
| 3.8 | 2.89 | 2.91 | 2.90 | 0.00 | 0.00 | 0.01 | 0.00 | 0.00 | 0.00 | 0.00 | 0.00 | 0.00 | 1.703 | 0.000 | 0.00 | 6.8 |
| 3.9 | 2.90 | 2.93 | 2.92 | 0.00 | 0.00 | 0.01 | 0.00 | 0.00 | 0.00 | 0.00 | 0.00 | 0.00 | 1.708 | 0.000 | 0.00 | 6.8 |
| 4.0 | 2.92 | 2.95 | 2.94 | 0.00 | 0.00 | 0.00 | 0.00 | 0.00 | 0.00 | 0.00 | 0.00 | 0.00 | 1.714 | 0.000 | 0.00 | 6.9 |
| 4.1 | 2.94 | 2.97 | 2.97 | 0.00 | 0.00 | 0.00 | 0.00 | 0.00 | 0.00 | 0.00 | 0.00 | 0.00 | 1.721 | 0.000 | 0.00 | 7.0 |
| 4.2 | 2.97 | 3.00 | 2.99 | 0.00 | 0.00 | 0.00 | 0.00 | 0.00 | 0.00 | 0.00 | 0.00 | 0.00 | 1.728 | 0.000 | 0.00 | 7.1 |
| 4.3 | 3.00 | 3.02 | 3.02 | 0.00 | 0.01 | 0.00 | 0.00 | 0.00 | 0.00 | 0.00 | 0.00 | 0.00 | 1.736 | 0.000 | 0.00 | 7.2 |
| 4.4 | 3.03 | 3.06 | 3.05 | 0.00 | 0.01 | 0.00 | 0.00 | 0.00 | 0.00 | 0.00 | 0.00 | 0.00 | 1.746 | 0.000 | 0.00 | 7.4 |
| 4.5 | 3.09 | 3.10 | 3.10 | 0.01 | 0.02 | 0.00 | 0.05 | 0.01 | 0.01 | 0.01 | 0.02 | 0.00 | 1.760 | 0.006 | 0.29 | 7.6 |
| 4.6 | 3.04 | 3.13 | 3.12 | -0.01 | -0.01 | 0.00 | 0.02 | 0.05 | 0.04 | 0.00 | 0.01 | -0.02 | 1.759 | 0.011 | 0.51 | 7.6 |
| 4.7 | 3.10 | 3.12 | 3.12 | -0.01 | 0.02 | -0.01 | 0.04 | 0.06 | 0.09 | 0.01 | 0.02 | 0.02 | 1.765 | 0.017 | 0.83 | 7.7 |
| 4.8 | 3.09 | 3.17 | 3.15 | -0.02 | -0.02 | -0.02 | 0.07 | 0.03 | 0.07 | -0.01 | 0.06 | 0.00 | 1.770 | 0.016 | 0.78 | 7.7 |
| 4.9 | 3.10 | 3.21 | 3.16 | 0.01 | -0.04 | -0.01 | 0.03 | 0.03 | 0.04 | 0.00 | 0.00 | 0.00 | 1.777 | 0.010 | 0.49 | 7.8 |
| 5.0 | 3.16 | 3.20 | 3.20 | -0.02 | -0.02 | -0.01 | 0.00 | 0.00 | 0.00 | 0.00 | 0.00 | 0.00 | 1.786 | 0.001 | 0.04 | 8.0 |
| 5.1 | 3.24 | 3.31 | 3.28 | -0.02 | -0.02 | -0.03 | 0.01 | 0.01 | 0.01 | 0.00 | 0.00 | 0.00 | 1.810 | 0.002 | 0.11 | 8.3 |
| 5.2 | 3.31 | 3.43 | 3.35 | -0.06 | -0.03 | -0.03 | 0.06 | 0.05 | 0.01 | -0.02 | 0.00 | 0.00 | 1.834 | 0.011 | 0.59 | 8.7 |
| 5.3 | 3.30 | 3.42 | 3.43 | -0.01 | -0.02 | -0.07 | 0.08 | 0.14 | 0.05 | -0.08 | -0.03 | 0.05 | 1.840 | 0.024 | 1.30 | 8.8 |
| 5.4 | 3.39 | 3.47 | 3.52 | 0.02 | -0.01 | -0.14 | 0.07 | 0.11 | 0.04 | -0.02 | -0.01 | 0.00 | 1.861 | 0.019 | 1.06 | 9.1 |
| 5.5 | 3.39 | 3.77 | 3.69 | -0.03 | 0.08 | -0.19 | 0.05 | 0.10 | 0.06 | -0.01 | -0.02 | 0.02 | 1.901 | 0.018 | 1.01 | 9.6 |
| 5.6 | 3.52 | 3.94 | 4.03 | -0.11 | 0.06 | -0.50 | 0.12 | 0.12 | 0.14 | 0.05 | -0.02 | -0.07 | 1.958 | 0.032 | 1.82 | 10.4 |
| 5.7 | 3.83 | 4.99 | 4.88 | -0.43 | 0.31 | -1.19 | 0.57 | 3.33 | 2.40 | -1.01 | 0.70 | -2.57 | 2.190 | 0.480 | 27.71 | 15.9 |
| 5.8 | 3.56 | 2.60 | 2.85 | 0.32 | -0.31 | 0.87 | 0.11 | 0.10 | 0.06 | 0.02 | 0.01 | -0.01 | 1.733 | 0.027 | 1.59 | 7.1 |
| 5.9 | 3.87 | 3.20 | 3.58 | 0.21 | -0.34 | 0.43 | 0.77 | 0.45 | 0.76 | -0.04 | -0.18 | -0.25 | 1.893 | 0.174 | 10.40 | 9.9 |
| 6.0 | 2.97 | 3.13 | 2.76 | 0.10 | 0.21 | 0.50 | 0.14 | 0.16 | 0.25 | 0.05 | 0.00 | 0.02 | 1.720 | 0.054 | 3.27 | 7.0 |
| 6.1 | 3.58 | 3.46 | 3.38 | 0.11 | -0.03 | 0.43 | 0.07 | 0.12 | 0.14 | 0.00 | 0.02 | 0.00 | 1.863 | 0.029 | 1.78 | 9.1 |
| 6.2 | 3.99 | 3.71 | 3.66 | 0.09 | -0.09 | 0.41 | 0.13 | 0.20 | 0.22 | -0.02 | 0.01 | -0.04 | 1.947 | 0.047 | 2.97 | 10.3 |
| 6.3 | 4.81 | 3.80 | 4.13 | 0.11 | -0.43 | 0.66 | 1.02 | 0.26 | 0.41 | -0.03 | -0.33 | 0.13 | 2.065 | 0.137 | 8.74 | 12.2 |
| 6.4 | 2.97 | 3.94 | 3.99 | 0.39 | 0.36 | 0.53 | 1.47 | 0.45 | 0.97 | -0.08 | -0.52 | 0.30 | 1.922 | 0.251 | 16.28 | 11.1 |
| 6.5 | 3.28 | 4.88 | 4.33 | 0.86 | 0.87 | 1.19 | 0.52 | 0.98 | 0.94 | 0.36 | 0.25 | 0.72 | 2.050 | 0.198 | 13.05 | 11.7 |
| 6.6 | 2.82 | 2.49 | 2.46 | -0.43 | -0.22 | -0.92 | 1.02 | 1.84 | 1.84 | 0.82 | 0.47 | 1.30 | 1.676 | 0.466 | 31.20 | 12.1 |
| 6.7 | 3.31 | 3.50 | 2.88 | -0.10 | -0.20 | -0.18 | 0.30 | 0.64 | 0.65 | 0.17 | -0.08 | 0.03 | 1.803 | 0.147 | 9.98 | 8.5 |
| 6.8 | 3.57 | 3.07 | 3.00 | -0.24 | 0.05 | -0.23 | 0.38 | 1.17 | 0.72 | 0.30 | -0.17 | 0.29 | 1.805 | 0.210 | 14.45 | 9.1 |
| 6.9 | 3.62 | 3.12 | 3.09 | -0.22 | 0.08 | -0.23 | 0.49 | 0.37 | 0.43 | -0.03 | -0.05 | 0.14 | 1.814 | 0.119 | 8.31 | 8.5 |
| 7.0 | 3.93 | 3.62 | 3.60 | 0.00 | 0.14 | -0.06 | 0.49 | 0.36 | 0.24 | 0.00 | 0.03 | -0.03 | 1.930 | 0.094 | 6.70 | 10.2 |
| 7.1 | 3.67 | 3.70 | 3.79 | -0.16 | -0.05 | 0.00 | 0.85 | 0.69 | 0.64 | 0.21 | 0.17 | 0.23 | 1.938 | 0.188 | 13.50 | 10.6 |
| 7.2 | 3.93 | 3.69 | 3.76 | -0.13 | -0.01 | -0.07 | 0.76 | 0.70 | 0.80 | 0.00 | -0.04 | 0.09 | 1.958 | 0.192 | 14.02 | 10.9 |
| 7.3 | 3.77 | 3.48 | 3.57 | -0.08 | 0.06 | -0.15 | 0.93 | 0.65 | 0.88 | -0.06 | 0.05 | 0.32 | 1.912 | 0.216 | 15.95 | 10.4 |
| 7.4 | 3.89 | 3.84 | 3.81 | -0.09 | -0.07 | -0.17 | 1.02 | 0.63 | 0.85 | 0.02 | -0.04 | 0.08 | 1.973 | 0.211 | 15.84 | 11.2 |
| 7.5 | 3.90 | 4.01 | 3.53 | 0.01 | -0.01 | -0.18 | 0.83 | 0.64 | 0.73 | 0.00 | 0.02 | 0.07 | 1.962 | 0.187 | 14.23 | 10.9 |
| 7.6 | 4.06 | 4.30 | 3.78 | -0.06 | 0.11 | -0.14 | 1.05 | 0.90 | 0.79 | -0.02 | -0.01 | 0.16 | 2.024 | 0.225 | 17.37 | 12.0 |
| 7.7 | 3.95 | 4.39 | 3.92 | 0.11 | 0.07 | -0.30 | 1.40 | 1.78 | 1.10 | 0.30 | -0.15 | -0.31 | 2.052 | 0.348 | 27.16 | 13.0 |
| 7.8 | 3.81 | 3.79 | 3.91 | -0.09 | 0.12 | -0.05 | 1.04 | 1.03 | 0.78 | -0.03 | 0.04 | 0.18 | 1.973 | 0.241 | 19.08 | 11.3 |
| 7.9 | 4.13 | 3.85 | 4.05 | -0.04 | -0.03 | -0.02 | 1.23 | 1.41 | 1.04 | 0.00 | 0.21 | 0.08 | 2.025 | 0.302 | 24.22 | 12.4 |
| 8.0 | 4.27 | 4.03 | 4.27 | -0.03 | -0.02 | -0.32 | 1.32 | 1.05 | 1.13 | -0.03 | -0.14 | -0.04 | 2.066 | 0.282 | 22.86 | 12.8 |
| 8.1 | 4.21 | 3.98 | 4.09 | -0.19 | 0.10 | -0.10 | 1.73 | 1.33 | 1.46 | 0.09 | 0.04 | -0.15 | 2.056 | 0.367 | 30.10 | 13.2 |
| 8.2 | 4.08 | 3.97 | 4.02 | -0.11 | 0.17 | -0.09 | 1.89 | 1.25 | 1.59 | -0.14 | -0.07 | 0.03 | 2.043 | 0.386 | 32.06 | 13.2 |
| 8.3 | 3.74 | 4.13 | 3.77 | 0.03 | -0.02 | -0.16 | 1.88 | 1.43 | 1.55 | -0.19 | 0.34 | 0.10 | 2.010 | 0.403 | 33.93 | 12.9 |
| 8.4 | 3.77 | 4.35 | 3.90 | 0.03 | -0.07 | -0.13 | 1.67 | 1.80 | 1.82 | 0.05 | 0.04 | -0.09 | 2.047 | 0.431 | 36.66 | 13.5 |
| 8.5 | 3.99 | 4.23 | 3.85 | 0.06 | -0.06 | -0.11 | 2.00 | 1.88 | 1.70 | -0.02 | 0.10 | 0.05 | 2.056 | 0.452 | 38.96 | 13.8 |
| 8.6 | 4.03 | 4.14 | 4.07 | -0.07 | -0.11 | -0.34 | 2.04 | 1.73 | 1.77 | -0.09 | 0.06 | -0.03 | 2.069 | 0.447 | 38.96 | 14.0 |
| 8.7 | 3.84 | 4.07 | 4.00 | 0.02 | -0.12 | -0.28 | 2.13 | 2.05 | 2.02 | 0.05 | -0.02 | -0.25 | 2.055 | 0.503 | 44.32 | 14.2 |
| 8.8 | 3.81 | 4.08 | 3.85 | -0.21 | -0.16 | -0.04 | 2.33 | 2.33 | 2.13 | -0.03 | 0.12 | -0.40 | 2.054 | 0.551 | 49.14 | 14.7 |
| 8.9 | 3.71 | 4.24 | 4.15 | -0.02 | -0.07 | 0.13 | 2.12 | 2.33 | 1.98 | -0.19 | -0.06 | -0.17 | 2.074 | 0.516 | 46.59 | 14.6 |
| 9.0 | 3.78 | 4.09 | 3.94 | 0.11 | -0.14 | -0.04 | 2.41 | 2.71 | 2.34 | 0.04 | 0.01 | -0.27 | 2.073 | 0.600 | 54.69 | 15.4 |
| 9.1 | 3.75 | 4.31 | 4.31 | 0.10 | -0.11 | 0.16 | 2.46 | 2.54 | 2.57 | -0.25 | -0.29 | -0.20 | 2.116 | 0.596 | 55.01 | 15.9 |
| 9.2 | 3.68 | 4.18 | 3.96 | 0.12 | 0.04 | 0.25 | 2.59 | 3.17 | 2.77 | 0.13 | -0.08 | -0.14 | 2.097 | 0.678 | 63.18 | 16.5 |
| 9.3 | 3.30 | 2.60 | 3.82 | -0.26 | 0.07 | 0.19 | 3.06 | 3.80 | 2.97 | 0.10 | -0.13 | -0.18 | 1.980 | 0.827 | 77.94 | 17.5 |
| 9.4 | 3.28 | 2.83 | 3.04 | -0.03 | 0.04 | 0.16 | 2.69 | 2.60 | 3.06 | -0.06 | -0.05 | -0.09 | 1.895 | 0.735 | 69.99 | 15.1 |
| 9.5 | 3.17 | 3.16 | 3.34 | 0.14 | 0.09 | 0.10 | 3.10 | 2.79 | 2.84 | -0.07 | -0.10 | 0.13 | 1.944 | 0.749 | 72.10 | 15.8 |
| 9.6 | 2.72 | 3.09 | 3.29 | 0.09 | -0.04 | 0.09 | 2.78 | 2.87 | 3.19 | 0.10 | -0.08 | 0.03 | 1.906 | 0.773 | 75.25 | 15.7 |
| 9.7 | 2.88 | 3.06 | 3.20 | -0.02 | 0.15 | 0.05 | 2.93 | 2.97 | 3.04 | 0.12 | -0.08 | 0.00 | 1.912 | 0.780 | 76.69 | 15.9 |
| 9.8 | 2.78 | 3.03 | 3.01 | 0.07 | 0.01 | 0.07 | 2.52 | 3.21 | 3.18 | 0.08 | 0.03 | 0.08 | 1.887 | 0.787 | 78.20 | 15.7 |
| 9.9 | 2.85 | 2.72 | 2.89 | -0.32 | -0.01 | 0.12 | 2.70 | 2.76 | 2.66 | 0.24 | -0.17 | -0.08 | 1.835 | 0.738 | 74.05 | 14.6 |
| 10.0 | 2.89 | 2.88 | 2.92 | -0.14 | 0.27 | 0.06 | 2.90 | 3.13 | 3.31 | -0.05 | -0.03 | 0.22 | 1.891 | 0.823 | 83.45 | 16.3 |
| 10.1 | 2.81 | 2.61 | 2.67 | -0.11 | 0.09 | 0.15 | 2.77 | 3.07 | 3.15 | -0.13 | -0.04 | 0.19 | 1.834 | 0.817 | 83.61 | 15.7 |
| 10.2 | 2.87 | 2.74 | 2.73 | 0.00 | 0.14 | -0.10 | 2.67 | 2.95 | 2.98 | -0.02 | 0.05 | 0.12 | 1.841 | 0.778 | 80.45 | 15.2 |
| 10.3 | 2.65 | 2.30 | 2.03 | 0.06 | -0.04 | 0.34 | 2.59 | 2.87 | 3.26 | 0.05 | 0.20 | 0.05 | 1.739 | 0.836 | 87.23 | 15.3 |
| 10.4 | 2.82 | 2.35 | 2.26 | -0.05 | 0.15 | -0.02 | 2.82 | 2.80 | 2.84 | -0.06 | -0.09 | 0.03 | 1.765 | 0.799 | 84.21 | 14.8 |
| 10.5 | 2.68 | 2.24 | 2.55 | -0.13 | 0.14 | 0.00 | 2.78 | 3.00 | 3.07 | 0.03 | 0.14 | 0.09 | 1.782 | 0.827 | 88.05 | 15.4 |
| 10.6 | 2.62 | 2.40 | 2.36 | 0.06 | -0.01 | -0.05 | 2.96 | 2.82 | 3.17 | 0.00 | 0.08 | -0.03 | 1.779 | 0.839 | 90.09 | 15.6 |
| 10.7 | 2.17 | 2.25 | 1.93 | -0.17 | -0.01 | 0.10 | 2.98 | 2.97 | 2.96 | 0.19 | 0.11 | 0.00 | 1.698 | 0.875 | 94.90 | 15.6 |
| 10.8 | 2.71 | 2.26 | 2.25 | -0.08 | -0.04 | 0.16 | 2.65 | 3.00 | 2.96 | -0.11 | 0.03 | -0.02 | 1.754 | 0.818 | 89.58 | 15.1 |
| 10.9 | 2.72 | 2.23 | 2.18 | -0.16 | -0.05 | -0.06 | 2.87 | 2.89 | 3.00 | -0.06 | -0.14 | 0.14 | 1.752 | 0.833 | 92.06 | 15.3 |
| 11.0 | 2.52 | 2.34 | 2.09 | -0.09 | 0.07 | 0.11 | 3.16 | 2.96 | 2.80 | -0.02 | 0.11 | 0.05 | 1.744 | 0.852 | 94.97 | 15.5 |
| 11.1 | 2.25 | 2.09 | 1.88 | -0.12 | 0.11 | 0.04 | 3.21 | 3.17 | 3.09 | -0.11 | 0.00 | 0.20 | 1.710 | 0.923 | 103.82 | 16.6 |
| 11.2 | 2.15 | 2.10 | 2.02 | -0.04 | 0.13 | 0.02 | 3.04 | 2.94 | 2.92 | -0.09 | -0.16 | 0.10 | 1.692 | 0.877 | 99.60 | 15.6 |
| 11.3 | 2.22 | 1.96 | 1.87 | -0.10 | 0.00 | -0.07 | 3.19 | 2.94 | 2.81 | -0.08 | 0.17 | 0.04 | 1.677 | 0.889 | 101.85 | 15.7 |
| 11.4 | 2.08 | 2.03 | 1.99 | -0.18 | 0.07 | 0.02 | 3.06 | 3.15 | 2.81 | 0.14 | 0.12 | 0.01 | 1.683 | 0.894 | 103.27 | 15.8 |
| 11.5 | 1.83 | 1.78 | 1.76 | -0.19 | 0.06 | 0.13 | 2.94 | 2.91 | 2.83 | -0.07 | 0.03 | 0.10 | 1.611 | 0.898 | 104.73 | 15.5 |
| 11.6 | 2.02 | 1.87 | 1.87 | -0.11 | 0.04 | 0.04 | 3.22 | 3.04 | 2.91 | -0.18 | -0.02 | 0.17 | 1.663 | 0.919 | 108.06 | 16.2 |
| 11.7 | 1.69 | 1.58 | 1.81 | -0.14 | 0.08 | 0.00 | 3.28 | 3.06 | 2.90 | -0.27 | 0.02 | 0.07 | 1.613 | 0.954 | 113.13 | 16.6 |
| 11.8 | 1.60 | 1.40 | 1.62 | -0.05 | 0.14 | -0.13 | 3.13 | 3.00 | 2.88 | -0.31 | 0.19 | 0.02 | 1.568 | 0.958 | 114.54 | 16.5 |
| 11.9 | 1.47 | 1.41 | 1.34 | 0.15 | -0.15 | 0.02 | 3.02 | 2.73 | 2.83 | -0.12 | 0.23 | 0.06 | 1.515 | 0.944 | 113.83 | 16.0 |
| 12.0 | 1.46 | 1.56 | 1.57 | -0.02 | -0.16 | 0.08 | 2.90 | 2.83 | 2.77 | -0.23 | -0.05 | 0.15 | 1.541 | 0.919 | 111.80 | 15.6 |
| 12.1 | 1.55 | 1.49 | 1.57 | 0.24 | 0.00 | -0.02 | 2.81 | 2.82 | 2.64 | -0.05 | -0.04 | 0.18 | 1.532 | 0.900 | 110.35 | 15.2 |
| 12.2 | 1.46 | 1.25 | 1.48 | 0.01 | -0.05 | -0.15 | 3.11 | 2.77 | 2.78 | -0.07 | 0.03 | 0.26 | 1.517 | 0.952 | 117.68 | 16.2 |
| 12.3 | 1.39 | 1.26 | 1.28 | 0.06 | 0.04 | -0.07 | 2.93 | 2.67 | 2.74 | 0.02 | 0.08 | 0.02 | 1.480 | 0.938 | 116.97 | 15.8 |
| 12.4 | 1.42 | 1.41 | 1.36 | 0.05 | 0.00 | -0.15 | 2.74 | 2.57 | 2.50 | -0.19 | 0.03 | 0.17 | 1.474 | 0.883 | 110.98 | 14.6 |
| 12.5 | 1.50 | 1.36 | 1.38 | -0.05 | -0.10 | -0.11 | 2.87 | 2.48 | 2.43 | -0.02 | 0.10 | -0.02 | 1.478 | 0.878 | 111.23 | 14.5 |
| 12.6 | 1.10 | 1.49 | 1.51 | 0.07 | -0.03 | -0.13 | 2.88 | 2.80 | 2.45 | -0.14 | -0.07 | 0.08 | 1.483 | 0.913 | 116.58 | 15.3 |
| 12.7 | 1.22 | 1.32 | 1.40 | -0.05 | -0.06 | -0.15 | 2.57 | 2.50 | 2.61 | -0.18 | -0.09 | 0.10 | 1.448 | 0.885 | 113.93 | 14.5 |
| 12.8 | 1.40 | 1.34 | 1.41 | 0.08 | 0.00 | -0.23 | 2.76 | 2.71 | 2.68 | -0.20 | 0.02 | -0.10 | 1.489 | 0.912 | 118.38 | 15.3 |
| 12.9 | 1.07 | 1.22 | 1.08 | 0.02 | 0.15 | -0.15 | 2.82 | 2.67 | 2.64 | 0.00 | 0.06 | 0.03 | 1.424 | 0.952 | 124.50 | 16.1 |
| 13.0 | 0.98 | 1.24 | 1.27 | 0.02 | -0.05 | -0.12 | 2.71 | 2.61 | 2.44 | -0.18 | 0.02 | -0.06 | 1.414 | 0.914 | 120.44 | 15.1 |
| 13.1 | 1.08 | 1.21 | 1.31 | 0.03 | 0.05 | -0.16 | 2.56 | 2.48 | 2.54 | -0.18 | 0.07 | -0.20 | 1.413 | 0.893 | 118.58 | 14.6 |
| 13.2 | 1.03 | 1.04 | 1.27 | 0.10 | 0.03 | -0.02 | 2.47 | 2.55 | 2.26 | -0.29 | -0.04 | -0.08 | 1.376 | 0.883 | 118.09 | 14.3 |
| 13.3 | 1.04 | 1.22 | 1.35 | 0.27 | 0.03 | -0.02 | 2.43 | 2.34 | 2.29 | -0.08 | 0.11 | -0.06 | 1.386 | 0.849 | 114.47 | 13.7 |
| 13.4 | 0.99 | 1.24 | 1.49 | 0.26 | 0.00 | 0.00 | 2.49 | 2.22 | 2.31 | -0.19 | 0.10 | -0.15 | 1.394 | 0.839 | 113.92 | 13.5 |
| 13.5 | 1.06 | 1.33 | 1.47 | 0.32 | -0.01 | 0.09 | 2.40 | 2.60 | 2.60 | 0.05 | 0.10 | -0.10 | 1.436 | 0.882 | 120.65 | 14.6 |
| 13.6 | 1.21 | 1.44 | 1.41 | 0.28 | -0.04 | 0.14 | 2.38 | 2.46 | 2.33 | -0.01 | 0.09 | -0.15 | 1.432 | 0.835 | 115.06 | 13.5 |
| 13.7 | 1.17 | 1.14 | 1.29 | 0.10 | -0.08 | 0.00 | 2.41 | 2.59 | 2.78 | 0.03 | 0.06 | 0.12 | 1.425 | 0.911 | 126.50 | 15.1 |
| 13.8 | 1.42 | 1.57 | 1.54 | 0.20 | -0.04 | 0.22 | 2.35 | 2.48 | 2.45 | -0.07 | 0.22 | -0.09 | 1.477 | 0.821 | 114.78 | 13.3 |
| 13.9 | 1.28 | 1.26 | 1.62 | 0.45 | -0.22 | 0.26 | 2.49 | 2.53 | 2.60 | 0.09 | 0.00 | 0.04 | 1.463 | 0.868 | 122.32 | 14.7 |
| 14.0 | 1.29 | 1.48 | 1.77 | 0.17 | -0.01 | 0.20 | 2.53 | 3.00 | 3.17 | 0.17 | 0.15 | 0.47 | 1.547 | 0.937 | 132.96 | 15.9 |
| 14.1 | 1.38 | 0.96 | 1.12 | 0.17 | -0.29 | -0.26 | 2.61 | 3.00 | 3.13 | 0.33 | 0.09 | 0.31 | 1.464 | 0.996 | 142.31 | 17.2 |
| 14.2 | 1.10 | 1.05 | 1.02 | -0.04 | -0.18 | -0.20 | 2.90 | 2.79 | 2.95 | 0.27 | -0.18 | 0.09 | 1.436 | 1.003 | 144.42 | 17.3 |
| 14.3 | 1.16 | 0.90 | 1.00 | 0.05 | -0.10 | -0.21 | 2.97 | 2.82 | 2.98 | 0.03 | -0.04 | 0.07 | 1.435 | 1.019 | 147.70 | 17.7 |
| 14.4 | 1.00 | 0.66 | 0.95 | -0.04 | -0.16 | -0.03 | 2.94 | 3.02 | 2.77 | 0.06 | -0.09 | -0.10 | 1.398 | 1.041 | 151.94 | 18.2 |
| 14.5 | 0.91 | 0.74 | 0.72 | -0.16 | -0.01 | -0.04 | 2.97 | 2.75 | 3.02 | 0.17 | -0.03 | 0.17 | 1.380 | 1.055 | 155.07 | 18.5 |
| 15.0 | 0.41 | 0.66 | 0.37 | 0.16 | 0.01 | 0.01 | 2.69 | 2.37 | 2.72 | -0.03 | -0.02 | 0.10 | 1.249 | 1.040 | 158.04 | 18.6 |
| 15.5 | 0.17 | 0.61 | 0.53 | 0.08 | 0.08 | -0.16 | 2.35 | 2.51 | 2.40 | 0.10 | -0.08 | -0.08 | 1.204 | 1.007 | 158.15 | 18.2 |
| 16.0 | 0.14 | 0.28 | 0.35 | 0.06 | -0.03 | 0.05 | 2.31 | 2.46 | 2.42 | 0.09 | -0.09 | -0.12 | 1.154 | 1.038 | 168.35 | 19.3 |
| 16.5 | 0.02 | 0.10 | -0.02 | -0.12 | 0.04 | 0.05 | 2.24 | 2.43 | 2.56 | 0.06 | -0.05 | -0.07 | 1.105 | 1.090 | 182.28 | 21.3 |
| 17.0 | -0.18 | -0.26 | -0.33 | -0.13 | 0.00 | 0.05 | 2.10 | 2.45 | 2.46 | 0.14 | 0.02 | -0.22 | 1.023 | 1.141 | 196.67 | 24.1 |
| 17.5 | -0.44 | -0.74 | -0.74 | -0.06 | 0.01 | 0.10 | 1.86 | 1.91 | 1.74 | -0.02 | 0.01 | 0.12 | 0.808 | 1.137 | 201.64 | 29.3 |
| 18.0 | -0.41 | -0.56 | -0.59 | -0.01 | 0.01 | -0.05 | 1.50 | 1.39 | 1.40 | -0.08 | 0.04 | 0.05 | 0.707 | 1.011 | 184.51 | 28.3 |
| 18.5 | -0.38 | -0.33 | -0.43 | 0.02 | -0.04 | -0.02 | 1.17 | 1.05 | 1.17 | -0.02 | 0.00 | -0.02 | 0.637 | 0.887 | 166.29 | 26.5 |
| 19.0 | -0.17 | -0.22 | -0.23 | -0.03 | 0.01 | -0.03 | 1.06 | 1.07 | 0.98 | 0.01 | 0.02 | -0.05 | 0.651 | 0.794 | 152.83 | 22.5 |
| 19.5 | -0.26 | -0.25 | -0.18 | 0.01 | 0.00 | 0.01 | 1.00 | 0.95 | 0.95 | -0.05 | 0.03 | -0.06 | 0.619 | 0.781 | 154.31 | 23.4 |
| 20.0 | -0.23 | -0.25 | -0.25 | 0.01 | -0.02 | -0.01 | 0.96 | 0.90 | 0.93 | 0.00 | 0.00 | -0.01 | 0.600 | 0.775 | 157.15 | 24.1 |
| 20.5 | -0.24 | -0.26 | -0.25 | 0.03 | -0.02 | 0.02 | 0.84 | 0.79 | 0.81 | 0.00 | -0.04 | 0.01 | 0.548 | 0.743 | 154.31 | 25.7 |
| 21.0 | -0.22 | -0.20 | -0.20 | -0.02 | -0.01 | 0.00 | 0.74 | 0.69 | 0.67 | 0.01 | -0.01 | 0.04 | 0.511 | 0.683 | 145.29 | 25.7 |
| 21.5 | -0.20 | -0.17 | -0.19 | 0.00 | 0.01 | -0.02 | 0.55 | 0.56 | 0.59 | 0.00 | 0.00 | 0.02 | 0.453 | 0.626 | 136.48 | 27.6 |
| 22.0 | -0.11 | -0.12 | -0.10 | -0.01 | 0.00 | -0.01 | 0.45 | 0.47 | 0.44 | 0.00 | -0.01 | -0.02 | 0.421 | 0.536 | 119.50 | 27.0 |

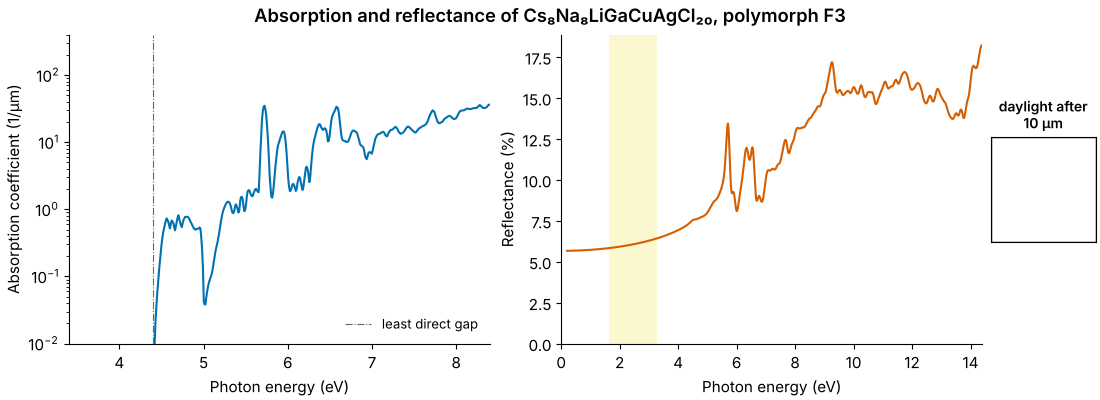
Ordering F3-21 (P1). The absorption coefficient of the mean permittivity (left), and the reflectance face on as a mean over polarisations, smoothed by 0.05 eV (middle), moved up by 1.47 eV to HSE06's gap. Yellow marks the visible range. The square is the colour of daylight after 10 µm of the crystal, with no loss to reflection.

Daylight that has passed 10 µm of the crystal has the CIELAB coordinates L* 100, a* 0, b* 0, which is colourless. With no shift it has L* 100, a* -1, b* 1, which is colourless. Daylight and the eye are the CIE's standards, D65 and the observer of 1931. Excitons, which are left out, absorb below the gap, and so could colour it.

These are the most prominent peaks of the mean ε₂ between bands below 14 eV, after smoothing by 0.1 eV. The shares are those of the transitions within 0.25 eV of each, by the shells on which they start and end.

| Energy (eV) | ε₂ | Largest shares |
| --- | --- | --- |
| 5.74 | 0.71 | Ga s → Ga p 12% and Cl p → Ga p 9% |
| 6.54 | 1.09 | Ga s → Ga p 9% and Cl p → Ga p 8% |
| 11.68 | 3.04 | Cl p → Cs d 46% and Cl p → Cl p 10% |


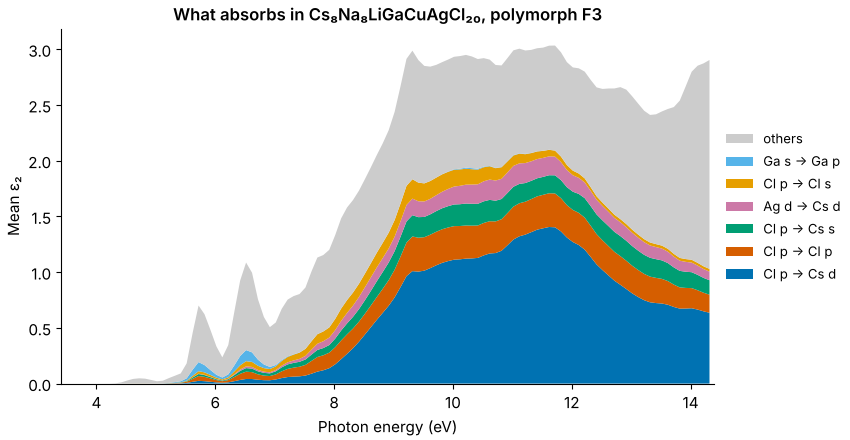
Ordering F3-21 (P1). The mean ε₂, moved up by 1.47 eV to HSE06's gap, smoothed by 0.1 eV and split by the shells on which its transitions start and end. The shares are those at the coarser mesh's points, by the states' weights in the atoms' spheres.

#### Energy loss and films

A fast electron loses energy in proportion to −Im(1/ε), which peaks at a plasmon, where ε₁ passes through zero. A peak at which ε₁ stays far from zero comes from transitions between bands, and the main plasmon can lie above the range shown. Local fields, which are left out, move such peaks, and transitions above 30 eV count here only by their static part. The curve is highest near the end of its range, and isn't reliable there, since local fields can damp such a rise strongly and the calculated bands are running out.

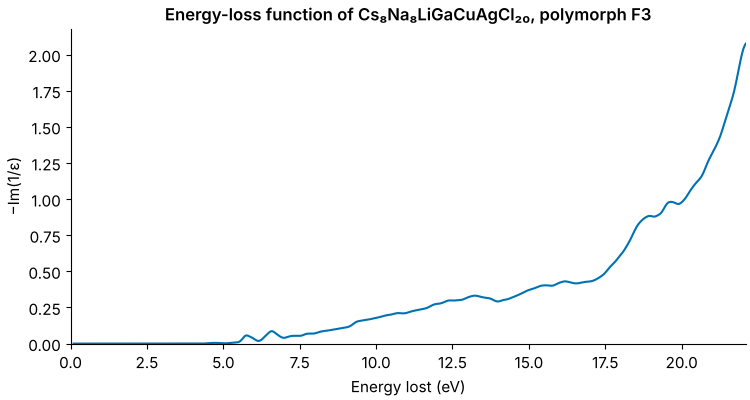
Ordering F3-21 (P1). The loss function of the mean permittivity, as fast electrons would see it at small angles, moved up by 1.47 eV to HSE06's gap, smoothed by 0.1 eV.

A free-standing film of thickness d passes the share |(1 − r²) e^(iδ) / (1 − r² e^(2iδ))|² of the light, with r = (√ε − 1)/(√ε + 1) and δ = 2π √ε d/λ. The table gives it in %, for the mean permittivity.

| Wavelength (nm) | 50 nm | 200 nm | 1000 nm |
| --- | --- | --- | --- |
| 193 | 41.5 | 3.8 | 0.0 |
| 248 | 81.6 | 94.2 | 71.3 |
| 355 | 77.0 | 97.3 | 76.9 |
| 405 | 78.9 | 81.4 | 87.2 |
| 486 | 82.5 | 81.4 | 92.2 |
| 589 | 86.3 | 96.6 | 80.0 |
| 656 | 88.2 | 100.0 | 100.0 |
| 1064 | 94.7 | 81.5 | 98.9 |
| 1550 | 97.4 | 80.6 | 97.6 |
| 2500 | 99.0 | 88.0 | 85.6 |

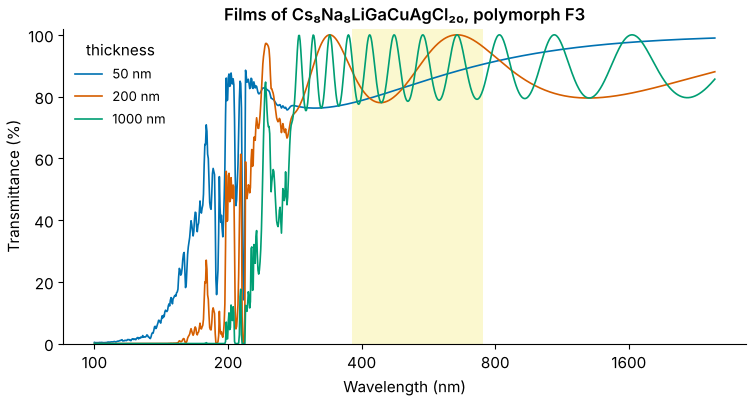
Ordering F3-21 (P1). The transmittance of free-standing films of fine grains, with their interference fringes, moved up by 1.47 eV to HSE06's gap. Yellow marks the visible range.

#### Refractive index

Under the gap the principal indices are the roots of the tensor's eigenvalues, and the birefringence is the greatest less the least. The lattice's part, which lowers the index in the infrared, is left out.

| Wavelength (nm) | Least | Middle | Greatest | Mean | Birefringence |
| --- | --- | --- | --- | --- | --- |
| 355 | 1.684 | 1.688 | 1.692 | 1.688 | 0.008 |
| 405 | 1.668 | 1.670 | 1.676 | 1.671 | 0.008 |
| 486 | 1.652 | 1.655 | 1.660 | 1.656 | 0.007 |
| 589 | 1.642 | 1.644 | 1.649 | 1.645 | 0.007 |
| 656 | 1.638 | 1.640 | 1.645 | 1.641 | 0.007 |
| 1064 | 1.628 | 1.629 | 1.635 | 1.631 | 0.007 |
| 1550 | 1.625 | 1.626 | 1.632 | 1.627 | 0.007 |
| 2500 | 1.623 | 1.624 | 1.630 | 1.626 | 0.007 |
| 5000 | 1.622 | 1.624 | 1.629 | 1.625 | 0.007 |

The Abbe number is (n₅₈₉ − 1)/(n₄₈₆ − n₆₅₆) = 0.6452/0.01464 = 44. Infrared phonons and excitons, which are missing, would both lower it.

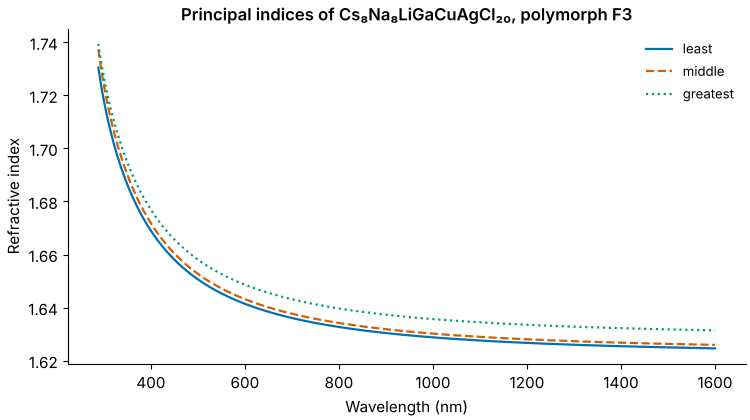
Ordering F3-21 (P1). The three principal refractive indices where the crystal doesn't absorb by direct transitions, moved up by 1.47 eV to HSE06's gap. The lattice's part is left out.

Up to 3.30 eV the mean permittivity fits Sellmeier's form n² = 1.6543 + 0.9853 λ²/(λ² − 0.02210), with λ in µm, and misses by 5.5e-05 as a root mean square. From it come the group index, n − λ dn/dλ, and the dispersion of the group velocity, λ³/(2πc²) d²n/dλ². The lattice's part, which turns the dispersion negative in the infrared, is left out.

| Wavelength (nm) | Index | Group index | Dispersion (fs²/mm) |
| --- | --- | --- | --- |
| 405 | 1.671 | 1.777 | 271 |
| 486 | 1.656 | 1.723 | 197 |
| 589 | 1.645 | 1.689 | 147 |
| 656 | 1.641 | 1.675 | 127 |
| 1064 | 1.631 | 1.643 | 71 |
| 1550 | 1.628 | 1.633 | 47 |
| 2500 | 1.626 | 1.628 | 29 |

#### Excitons

The gap is indirect, so this is the exciton between the two band edges, and not the one that light makes directly. The band structure's run gave the edges' curvatures along x, y and z, as inverse masses in units of the free electron's: 0.063, 0.000, 0.000 for holes and 1.386, 1.018, 1.060 for electrons. Their means are 0.021 and 1.155, so the reduced mass is μ = 1/(0.021 + 1.155) = 0.851. With the electronic permittivity ε = 2.64, the hydrogen model binds an exciton by 13.606 eV × μ/ε² = 1661 meV, at a radius of 0.529 Å × ε/μ = 1.6 Å. That radius is under 8 Å, the least at which the model is trusted here, so the number only says that the exciton is tightly bound.

#### Error bars

Each value was found again from the coarser mesh's spectrum, and with the gap raised by its own error bar. Its error bar is the root of the sum of the two changes' squares. That covers the sampling of the Brillouin zone alone, and not along a₃, where both meshes have the same count. The last column has each value with r²SCAN+rVV10's own gap, and so shows how much it hangs on the functional. Neither covers excitons, local fields or the lattice's motion.

|  | Finer mesh | Coarser mesh | Gap raised by its error bar | ± | With no shift |
| --- | --- | --- | --- | --- | --- |
| Mean electronic permittivity after the shift | 2.640 | 2.637 | 2.639 | 0.003 | 2.889 |
| Least principal permittivity | 2.631 | 2.629 | 2.631 | 0.002 | 2.878 |
| Greatest principal permittivity | 2.653 | 2.649 | 2.653 | 0.004 | 2.905 |
| Mean index at 589 nm | 1.6452 | 1.6444 | 1.6452 | 0.0008 | 1.7354 |
| Birefringence at 589 nm without local fields | 0.0072 | 0.0064 | 0.0072 | 0.0008 | 0.0089 |
| Abbe number | 44.1 | 43.9 | 44.1 | 0.2 | 26.3 |
| Energy at which absorption first reaches 1 per µm (eV) | 5.238 | 5.256 | 5.239 | 0.018 | 3.920 |
| Absorption 0.5 eV above the least direct gap (1/µm) | 0.50 | 0.54 | 0.50 | 0.05 | 0.34 |
| Absorption 1 eV above the least direct gap (1/µm) | 1.05 | 0.88 | 1.06 | 0.17 | 0.74 |
| Reflectance at 589 nm (%) | 5.95 | 5.94 | 5.95 | 0.01 | 7.23 |

The error bar of HSE06's gaps is the 0.0008 eV between its two meshes, and covers the mesh alone.

### Ordering F3-1 (P1)

#### Set-up

The cell has 40 atoms, and these vectors in Å, which fix the axes x, y and z and all fractional coordinates: a₁ = (9.3235, -0.0373, 0.0512); a₂ = (-0.0148, 9.9049, 0.0356); a₃ = (4.1078, 1.8450, 12.5281). The ground state is that of r²SCAN+rVV10 in VASP, at 600 eV on a 2×2×2 mesh, with 314 valence electrons.

```
       N       E                     dE             d eps       ncg     rms          rms(c)
DAV:   1    -0.474025915831E+03   -0.47403E+03   -0.10063E+01  3920   0.132E+01    0.685E+00
DAV:   2    -0.473831362937E+03    0.19455E+00   -0.28337E+00  4568   0.122E+01    0.445E+00
DAV:   3    -0.473821774895E+03    0.95880E-02   -0.54286E-01  5120   0.306E+00    0.273E+00
DAV:   4    -0.473821166817E+03    0.60808E-03   -0.76511E-02  5044   0.101E+00    0.183E+00
DAV:   5    -0.473821644208E+03   -0.47739E-03   -0.26475E-02  4880   0.631E-01    0.133E+00
DAV:   6    -0.473822834544E+03   -0.11903E-02   -0.21190E-02  5172   0.520E-01    0.147E+00
DAV:   7    -0.473823748082E+03   -0.91354E-03   -0.97483E-03  5112   0.208E-01    0.135E+00
DAV:   8    -0.473821670292E+03    0.20778E-02   -0.53846E-03  4868   0.305E-01    0.341E-01
DAV:   9    -0.473821622999E+03    0.47294E-04   -0.29478E-03  4584   0.166E-01    0.278E-01
DAV:  10    -0.473821461307E+03    0.16169E-03   -0.16802E-04  4452   0.448E-02    0.206E-01
DAV:  11    -0.473821679906E+03   -0.21860E-03   -0.14676E-04  3456   0.570E-02    0.542E-01
DAV:  12    -0.473821709611E+03   -0.29706E-04   -0.67857E-05  3608   0.167E-02    0.615E-01
DAV:  13    -0.473821729597E+03   -0.19985E-04   -0.14688E-05  2584   0.170E-02    0.676E-01
DAV:  14    -0.473821720081E+03    0.95156E-05   -0.18451E-04  4120   0.367E-02    0.527E-01
DAV:  15    -0.473821615016E+03    0.10507E-03   -0.40663E-05  3296   0.230E-02    0.327E-01
DAV:  16    -0.473821572314E+03    0.42701E-04   -0.42592E-05  3392   0.142E-02    0.220E-01
DAV:  17    -0.473821548732E+03    0.23583E-04   -0.50057E-06  1960   0.936E-03    0.158E-01
DAV:  18    -0.473821520427E+03    0.28305E-04   -0.23344E-05  2688   0.157E-02    0.982E-02
DAV:  19    -0.473821506094E+03    0.14333E-04   -0.23352E-05  2288   0.139E-02    0.191E-02
DAV:  20    -0.473821504101E+03    0.19930E-05   -0.43176E-06  1872   0.104E-02
   1 F= -.47382150E+03 E0= -.47382150E+03  d E =-.106855E-22
```

Its density was then held while many empty bands were found on other meshes. ε₂ is the sum of the squared dipoles of all the vertical transitions at each energy, integrated by tetrahedra, and ε₁ follows from it by the Kramers–Kronig relation. This treats electrons and holes as independent, so it has no excitons, no local fields and no transitions that need a phonon. These are the optical run's main settings.

```
ENCUT = 600
NBANDS = 477
ISMEAR = -5
SIGMA = 0.03
METAGGA = R2SCAN
LUSE_VDW = True
BPARAM = 11.95
CPARAM = 0.0093
ICHARG = 11
LOPTICS = True
OMEGAMAX = 120
NEDOS = 12001
CSHIFT = 1e-06
```

#### Convergence

On the 2×2×2 mesh VASP's real part begins with the static tensor:

```
  frequency dependent      REAL DIELECTRIC FUNCTION (independent particle, no local field effects) density-density
     E(ev)        X           Y           Z          XY          YZ          ZX
    0.000000    2.860101    2.883911    2.876868    0.001470    0.015259    0.002461
```

On the 3×3×2 mesh VASP's real part begins with the static tensor:

```
  frequency dependent      REAL DIELECTRIC FUNCTION (independent particle, no local field effects) density-density
     E(ev)        X           Y           Z          XY          YZ          ZX
    0.000000    2.862962    2.887500    2.880482    0.001828    0.015915    0.002425
```

| Mesh | Distinct points | Bands | Complete to (eV) | Least direct gap (eV) | ε₁(0) along x | Along y | Along z | Mean |
| --- | --- | --- | --- | --- | --- | --- | --- | --- |
| 2×2×2 | 8 | 480 | 20.59 | 2.924 | 2.860 | 2.884 | 2.877 | 2.874 |
| 3×3×2 | 10 | 480 | 20.62 | 2.928 | 2.863 | 2.888 | 2.881 | 2.877 |

A run is complete up to its top band's lowest level, measured from the valence top. VASP rounds the number of bands up to suit its processors, so two meshes can have unlike numbers. The finer mesh is the one used from here on. As a check, the static limit was also summed directly from the dipoles at the mesh's points, as ε = 1 + (8π e²/V) Σ w r²/ΔE, where r² is the squared dipole as a mean over x, y and z, with e² = 14.400 eV Å, V = 1154.24 Å³ and w each point's weight with its spins. That gives 2.873, against 2.877 from VASP. Up to 18 eV, where both runs are complete, this sum is 2.767 on the coarser mesh and 2.767 on the finer. The table shows how this sum and the oscillator strengths build up with the transitions' energy.

| Up to (eV) | ε₁(0) so far | Electrons' worth of strength |
| --- | --- | --- |
| 3 | 1.000 | 0.00 |
| 4 | 1.009 | 0.09 |
| 5 | 1.072 | 1.17 |
| 6 | 1.168 | 3.60 |
| 7 | 1.286 | 7.82 |
| 8 | 1.489 | 17.46 |
| 9 | 1.711 | 30.93 |
| 10 | 1.905 | 45.59 |
| 12 | 2.217 | 76.85 |
| 14 | 2.475 | 113.28 |
| 16 | 2.673 | 150.52 |
| 18 | 2.767 | 172.88 |
| 20 | 2.822 | 189.27 |
| 22 | 2.847 | 198.50 |
| 24 | 2.860 | 204.01 |
| 26 | 2.864 | 206.07 |
| 28 | 2.866 | 207.81 |
| 30 | 2.868 | 208.75 |
| all | 2.873 | 214.99 |

A complete set of bands would give about the cell's 314 electrons, so 99 are missing, all in transitions above 20.62 eV. One electron's strength at the energy ΔE adds (4π e² ħ²/mV)/ΔE² = 1.19 eV²/ΔE² to the static permittivity. So the permittivity here is too low, by at most 99 × 1.19/20.62² = 0.28, and by less as far as those transitions lie higher.

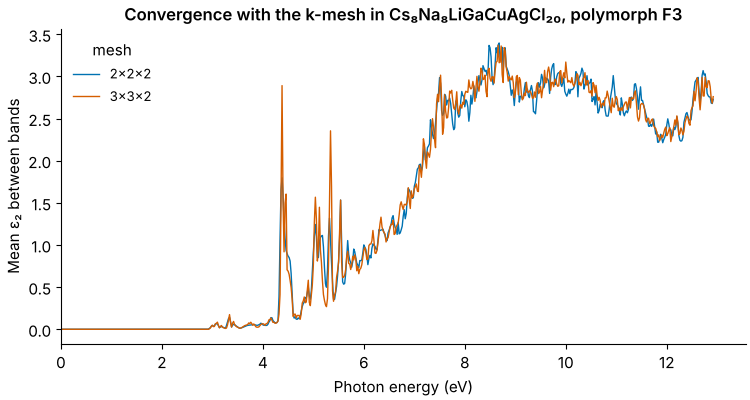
Ordering F3-1 (P1). The mean ε₂ of transitions between bands on each k-mesh, as calculated, with no shift and no further smoothing.

#### The gap

The band edges were sought on the finer mesh and in a further run at the held density, at Γ and at the band edges' own points. These are VASP's levels in eV round the gap, where the edges and the least direct gap lie.

```
 k-point     2 :       0.3333    0.3333    0.0000
  band No.  band energies     occupation
    156       1.9572      2.00000
    157       2.0026      2.00000
    158       4.9941      0.00000
    159       5.0633      0.00000
 k-point     1 :       0.0000    0.0000    0.0000
  band No.  band energies     occupation
    156       1.9562      2.00000
    157       1.9970      2.00000
    158       4.9247      0.00000
    159       5.0716      0.00000
```

So r²SCAN+rVV10 has the valence top at (0.333, 0.333, 0) and the conduction bottom at Γ, and its gap is 4.9247 − 2.0026 = 2.922 eV. The least direct gap is 2.928 eV, at Γ.

A semilocal functional tends to make gaps too narrow, so the levels were calculated again in the hybrid HSE06. A gap needs fewer k-points than a spectrum does. It was run at 500 eV on a 2×2×2 mesh, with the band edges' own points added at no weight where the mesh lacks them. r²SCAN was run first with the same settings and no rVV10, to give the starting orbitals and a gap to compare with.

```
 k-point     8 :       0.5000    0.5000    0.5000
  band No.  band energies     occupation
    156       1.9945      2.00000
    157       2.0409      2.00000
    158       5.0555      0.00000
    159       5.1279      0.00000
 k-point     2 :       0.5000    0.0000    0.0000
  band No.  band energies     occupation
    156       1.9908      2.00000
    157       2.0349      2.00000
    158       4.9841      0.00000
    159       5.1393      0.00000
```

Its gap is 4.9841 − 2.0409 = 2.943 eV, and its least direct gap among these few points 2.949 eV. The hybrid then took these settings and cycles.

```
ENCUT = 500
NBANDS = 184
GGA = PE
LHFCALC = True
HFSCREEN = 0.20787
PRECFOCK = Fast
```

```
       N       E                     dE             d eps       ncg     rms          rms(c)
DAV:   1    -0.165792742614E+03   -0.16579E+03   -0.43924E+00  4312   0.105E+01    0.335E+01
DAV:   2    -0.165838361971E+03   -0.45619E-01   -0.45676E-01  4432   0.307E+00    0.284E+01
DAV:   3    -0.165833206304E+03    0.51557E-02   -0.38033E-02  5304   0.100E+00    0.229E+01
DAV:   4    -0.165831051419E+03    0.21549E-02   -0.96312E-03  4336   0.445E-01    0.175E+01
DAV:   5    -0.165830516654E+03    0.53477E-03   -0.23766E-03  3080   0.232E-01    0.134E+01
DAV:   6    -0.165830479126E+03    0.37528E-04   -0.13519E-03  2592   0.146E-01    0.102E+01
DAV:   7    -0.165830574928E+03   -0.95802E-04   -0.62156E-04  2128   0.111E-01
   1 F= -.16583057E+03 E0= -.16583057E+03  d E =-.326290E-37
```

These are its levels at every point that was run.

```
 k-point     1 :       0.0000    0.0000    0.0000
  band No.  band energies     occupation
    156       0.7774      2.00000
    157       0.8142      2.00000
    158       5.2056      0.00000
    159       5.4327      0.00000
 k-point     2 :       0.5000    0.0000    0.0000
  band No.  band energies     occupation
    156       0.7730      2.00000
    157       0.8214      2.00000
    158       5.2479      0.00000
    159       5.4362      0.00000
 k-point     3 :       0.0000    0.5000    0.0000
  band No.  band energies     occupation
    156       0.7809      2.00000
    157       0.8204      2.00000
    158       5.3438      0.00000
    159       5.5391      0.00000
 k-point     4 :       0.5000    0.5000    0.0000
  band No.  band energies     occupation
    156       0.7770      2.00000
    157       0.8278      2.00000
    158       5.3565      0.00000
    159       5.4043      0.00000
 k-point     5 :       0.0000    0.0000    0.5000
  band No.  band energies     occupation
    156       0.7771      2.00000
    157       0.8147      2.00000
    158       5.3661      0.00000
    159       5.4571      0.00000
 k-point     6 :       0.5000    0.0000    0.5000
  band No.  band energies     occupation
    156       0.7727      2.00000
    157       0.8207      2.00000
    158       5.2658      0.00000
    159       5.4214      0.00000
 k-point     7 :       0.0000    0.5000    0.5000
  band No.  band energies     occupation
    156       0.7808      2.00000
    157       0.8203      2.00000
    158       5.3931      0.00000
    159       5.5417      0.00000
 k-point     8 :       0.5000    0.5000    0.5000
  band No.  band energies     occupation
    156       0.7772      2.00000
    157       0.8276      2.00000
    158       5.3283      0.00000
    159       5.4234      0.00000
 k-point     9 :       0.3333    0.3333    0.0000
  band No.  band energies     occupation
    156       0.7773      2.00000
    157       0.8248      2.00000
    158       5.3311      0.00000
    159       5.4202      0.00000
```

The valence top lies at (0.5, 0.5, 0) and the conduction bottom at Γ, so the gap is 5.2056 − 0.8278 = 4.378 eV. Among these points the least direct gap is 4.391 eV, at Γ. At the same settings the hybrid thus changes the gap by +1.435 eV. Those settings, with no rVV10, a lower cutoff and fewer points, take the gap from r²SCAN+rVV10's 2.922 to 2.943 eV, which no error bar here covers. Against the gap of the spectrum's own bands, HSE06's lies 4.3778 − 2.9221 = 1.4557 eV higher. Moving all their empty levels up by that puts their least direct gap at 2.928 + 1.456 = 4.38 eV.

For an error bar both were run again on a 2×2×1 mesh. First r²SCAN, then HSE06:

```
 k-point     4 :       0.5000    0.5000    0.0000
  band No.  band energies     occupation
    156       1.9956      2.00000
    157       2.0421      2.00000
    158       5.0808      0.00000
    159       5.1083      0.00000
 k-point     2 :       0.5000    0.0000    0.0000
  band No.  band energies     occupation
    156       1.9921      2.00000
    157       2.0362      2.00000
    158       4.9839      0.00000
    159       5.1386      0.00000
```

```
 k-point     4 :       0.5000    0.5000    0.0000
  band No.  band energies     occupation
    156       0.7761      2.00000
    157       0.8270      2.00000
    158       5.3561      0.00000
    159       5.4038      0.00000
 k-point     1 :       0.0000    0.0000    0.0000
  band No.  band energies     occupation
    156       0.7765      2.00000
    157       0.8134      2.00000
    158       5.2060      0.00000
    159       5.4322      0.00000
```

Here the gaps are 4.9839 − 2.0421 = 2.942 eV and 5.2060 − 0.8270 = 4.379 eV, so the hybrid's change is +1.437 eV. HSE06's gaps on the two meshes differ by |4.3778 − 4.3790| = 0.0012 eV.

Spin–orbit coupling was left out, since no p, d or f shell of arsenic or a heavier element makes up 5% of either band edge.

#### Which transitions are allowed

A transition's oscillator strength along an axis is f = ΔE |r|² / (ħ²/2m), with r the dipole between its two states, read from VASP's file WAVEDER. It is added up over degenerate levels, for one spin. ħ²/2m is 3.810 eV Å². Here and below, physical constants are CODATA's. V1 is the highest filled band and C1 the lowest empty one. Here a transition counts as allowed if f reaches 0.05 along some axis, as forbidden if it stays under 0.001, and as weak in between. These are the lowest at the points of the further run, among those from at most the 11 highest filled bands to at most the 7 lowest empty ones, with r²SCAN+rVV10's own energies.

At Γ:

| ΔE (eV) | From | To | r² along x, y, z (Å²) | f along x | f along y | f along z | Kind |
| --- | --- | --- | --- | --- | --- | --- | --- |
| 2.928 | V1 (Cu d 92%) | C1 (Cl s 20%, Cs s 19%, Ag s 18% and Cl p 14%) | 0.0113, 0.0047, 0.0006 | 0.0087 | 0.0036 | 0.0005 | weak |
| 2.968 | V2 (Cu d 92%) | C1 (Cl s 20%, Cs s 19%, Ag s 18% and Cl p 14%) | 0.0029, 0.0024, 0.0227 | 0.0022 | 0.0019 | 0.0177 | weak |
| 3.030 | V3 (Cu d 93%) | C1 (Cl s 20%, Cs s 19%, Ag s 18% and Cl p 14%) | 0.0081, 0.0125, 0.0018 | 0.0065 | 0.0099 | 0.0014 | weak |
| 3.075 | V1 (Cu d 92%) | C2 (Ga p 40%, Cl p 20% and Cs d 10%) | 0.0085, 0.0039, 0.0009 | 0.0069 | 0.0032 | 0.0007 | weak |
| 3.115 | V2 (Cu d 92%) | C2 (Ga p 40%, Cl p 20% and Cs d 10%) | 0.0002, 0.0023, 0.0014 | 0.0002 | 0.0018 | 0.0011 | weak |
| 3.177 | V3 (Cu d 93%) | C2 (Ga p 40%, Cl p 20% and Cs d 10%) | 0.0025, 0.0092, 0.0039 | 0.0021 | 0.0077 | 0.0033 | weak |
| 3.274 | V4 (Cu d 95%) | C1 (Cl s 20%, Cs s 19%, Ag s 18% and Cl p 14%) | 0.0030, 0.0005, 0.0066 | 0.0026 | 0.0004 | 0.0057 | weak |
| 3.304 | V5 (Cu d 96%) | C1 (Cl s 20%, Cs s 19%, Ag s 18% and Cl p 14%) | 0.0000, 0.0001, 0.0020 | 0.0000 | 0.0001 | 0.0017 | weak |
| 3.419 | V1 (Cu d 92%) | C3 (Ga p 28%, Cl p 20%, Cl s 14% and Cs s 11%) | 0.0046, 0.0047, 0.0004 | 0.0041 | 0.0042 | 0.0004 | weak |
| 3.421 | V4 (Cu d 95%) | C2 (Ga p 40%, Cl p 20% and Cs d 10%) | 0.0013, 0.0027, 0.0014 | 0.0012 | 0.0024 | 0.0013 | weak |
| 3.450 | V5 (Cu d 96%) | C2 (Ga p 40%, Cl p 20% and Cs d 10%) | 0.0000, 0.0001, 0.0053 | 0.0000 | 0.0001 | 0.0048 | weak |
| 3.460 | V2 (Cu d 92%) | C3 (Ga p 28%, Cl p 20%, Cl s 14% and Cs s 11%) | 0.0007, 0.0049, 0.0230 | 0.0007 | 0.0045 | 0.0209 | weak |

At (0.333, 0.333, 0):

| ΔE (eV) | From | To | r² along x, y, z (Å²) | f along x | f along y | f along z | Kind |
| --- | --- | --- | --- | --- | --- | --- | --- |
| 2.992 | V1 (Cu d 91%) | C1 (Cl p 25%, Ga p 25%, Ag s 16% and Cl s 12%) | 0.0018, 0.0019, 0.0003 | 0.0014 | 0.0015 | 0.0002 | weak |
| 3.037 | V2 (Cu d 92%) | C1 (Cl p 25%, Ga p 25%, Ag s 16% and Cl s 12%) | 0.0004, 0.0009, 0.0007 | 0.0003 | 0.0008 | 0.0006 | forbidden |
| 3.061 | V1 (Cu d 91%) | C2 (Ga p 37% and Cl p 23%) | 0.0038, 0.0001, 0.0035 | 0.0031 | 0.0001 | 0.0029 | weak |
| 3.098 | V3 (Cu d 93%) | C1 (Cl p 25%, Ga p 25%, Ag s 16% and Cl s 12%) | 0.0007, 0.0021, 0.0034 | 0.0006 | 0.0017 | 0.0028 | weak |
| 3.106 | V2 (Cu d 92%) | C2 (Ga p 37% and Cl p 23%) | 0.0003, 0.0007, 0.0026 | 0.0002 | 0.0005 | 0.0021 | weak |
| 3.167 | V3 (Cu d 93%) | C2 (Ga p 37% and Cl p 23%) | 0.0061, 0.0003, 0.0017 | 0.0050 | 0.0002 | 0.0014 | weak |
| 3.338 | V4 (Cu d 94%) | C1 (Cl p 25%, Ga p 25%, Ag s 16% and Cl s 12%) | 0.0133, 0.0040, 0.0084 | 0.0116 | 0.0035 | 0.0074 | weak |
| 3.371 | V5 (Cu d 96%) | C1 (Cl p 25%, Ga p 25%, Ag s 16% and Cl s 12%) | 0.0012, 0.0006, 0.0017 | 0.0010 | 0.0005 | 0.0015 | weak |
| 3.407 | V4 (Cu d 94%) | C2 (Ga p 37% and Cl p 23%) | 0.0216, 0.0033, 0.0018 | 0.0193 | 0.0030 | 0.0016 | weak |
| 3.440 | V5 (Cu d 96%) | C2 (Ga p 37% and Cl p 23%) | 0.0002, 0.0000, 0.0030 | 0.0002 | 0.0000 | 0.0027 | weak |
| 3.853 | V1 (Cu d 91%) | C3 (Ga p 31%, Cl p 20%, Cl s 13% and Cs d 11%) | 0.0126, 0.0004, 0.0000 | 0.0127 | 0.0004 | 0.0000 | weak |
| 3.899 | V2 (Cu d 92%) | C3 (Ga p 31%, Cl p 20%, Cl s 13% and Cs d 11%) | 0.0001, 0.0000, 0.0047 | 0.0001 | 0.0000 | 0.0048 | weak |

The lowest transition, at Γ, goes from Cu d 92% to Cl s 20%, Cs s 19%, Ag s 18% and Cl p 14%. It is weak, with f = 0.009 along x. None of the transitions listed is allowed.

#### The spectrum

These are rows of VASP's imaginary part, every 0.1 eV and then every 0.5, on the 3×3×2 mesh, from just under the gap, before any shift.

```
  frequency dependent IMAGINARY DIELECTRIC FUNCTION (independent particle, no local field effects) density-density
     E(ev)      X         Y         Z        XY        YZ        ZX
    2.700000    0.000000    0.000000    0.000000    0.000000    0.000000    0.000000
    2.800000    0.000000    0.000000    0.000000    0.000000    0.000000    0.000000
    2.900000    0.000000    0.000000    0.000000    0.000000    0.000000    0.000000
    3.000000    0.057607    0.031305    0.075636   -0.013553   -0.007834   -0.009958
    3.100000    0.117391    0.065977    0.091333    0.033219    0.038185    0.028613
    3.200000    0.032353    0.019168    0.018238    0.013643    0.008758    0.012358
    3.300000    0.103883    0.016660    0.036658    0.013780   -0.020959   -0.034169
    3.400000    0.105284    0.039809    0.054605   -0.026561   -0.043339    0.009049
    3.500000    0.037651    0.009546    0.027476   -0.003916   -0.005756   -0.011523
    3.600000    0.033690    0.021672    0.026444   -0.006941   -0.007314   -0.003352
    3.700000    0.047107    0.046385    0.069324    0.001320   -0.008188   -0.003353
    3.800000    0.039207    0.037908    0.060940    0.008152   -0.004142    0.002946
    3.900000    0.031203    0.016759    0.025508    0.006174    0.005935    0.003051
    4.000000    0.041635    0.052690    0.101997    0.021749   -0.024731   -0.048256
    4.100000    0.047130    0.091804    0.083362   -0.030822   -0.001576   -0.023571
    4.200000    0.032356    0.116400    0.099936    0.040012   -0.020102   -0.014102
    4.300000    0.052721    0.083620    0.102768   -0.011055    0.018340   -0.013836
    4.400000    1.009288    2.409007    1.085799    0.067411   -1.436334    0.073066
    4.500000    0.721060    0.745132    0.619970   -0.123232   -0.445118    0.315482
    4.600000    0.068369    0.167417    0.090029    0.013838   -0.024675    0.007462
    4.700000    0.090216    0.130984    0.227216    0.009518    0.007605    0.044169
    4.800000    0.704410    0.143965    0.151108    0.053452    0.010714    0.133412
    4.900000    0.613310    0.888682    0.396517   -0.325375   -0.409232    0.166933
    5.000000    0.548277    0.847578    0.798845   -0.217110    0.442156   -0.307059
    5.100000    0.693887    0.665843    1.338036   -0.072342    0.629855   -0.473988
    5.200000    0.268783    0.459215    0.494813   -0.165877    0.342900   -0.173881
    5.300000    0.442961    0.971755    0.892027    0.273233    0.731076    0.108684
    5.400000    0.248470    0.271935    0.390228    0.050651    0.005637   -0.004519
    5.500000    0.519618    0.893933    0.968791    0.249833    0.484259    0.140139
    5.600000    0.541636    0.511679    0.725456    0.077758    0.241302    0.146226
    5.700000    0.803604    0.705435    0.741562    0.106028    0.321291    0.123348
    5.800000    0.707701    0.743855    0.936070    0.042688    0.244262   -0.020563
    5.900000    0.657685    0.547428    0.743354    0.211663    0.154836   -0.065183
    6.000000    1.006748    0.640747    1.182357    0.049306    0.042000   -0.343481
    6.100000    1.216468    0.787838    0.857745   -0.062880    0.011863   -0.283170
    6.200000    1.173763    0.896833    1.055541   -0.006775    0.025616   -0.006034
    6.300000    1.134445    1.227109    1.049815    0.341690   -0.050217   -0.114273
    6.400000    1.006985    1.224579    1.059001    0.055342   -0.039755   -0.008108
    6.500000    1.136967    1.164737    1.165123    0.026795   -0.073539    0.101405
    6.600000    1.009592    1.163600    1.099799    0.029809   -0.150969   -0.023475
    6.700000    1.528480    1.242589    1.336050   -0.001173   -0.092982    0.078587
    6.800000    1.534065    1.410006    1.490049    0.013869    0.011397    0.038140
    6.900000    1.739631    1.564478    1.387010   -0.004909    0.049811   -0.013659
    7.000000    1.738218    1.576437    1.776566   -0.110180    0.030297    0.218372
    7.100000    2.131734    1.735514    2.061239    0.031582   -0.044820   -0.137082
    7.200000    2.347364    2.045084    2.162885    0.024851   -0.401958    0.072966
    7.300000    2.150054    1.991864    1.911260   -0.154680   -0.402046    0.133693
    7.400000    2.556875    2.046859    2.228598   -0.190986   -0.335954    0.077337
    7.500000    2.667713    2.907631    2.917691   -0.079209   -0.177981   -0.023516
    7.600000    2.881984    3.031696    2.818772    0.141128   -0.142216    0.119345
    7.700000    2.637259    3.201107    2.810792   -0.262237    0.007841    0.015035
    7.800000    2.935981    2.751514    2.461458   -0.087300   -0.088026   -0.116637
    7.900000    2.480074    2.594768    2.722678    0.032893   -0.206901   -0.180082
    8.000000    2.697948    2.951977    2.849404    0.216497    0.016735   -0.086160
    8.100000    2.809289    2.872926    2.850396    0.137300   -0.089225    0.002152
    8.200000    2.840225    2.542057    2.802781   -0.106840   -0.044286   -0.252854
    8.300000    2.866881    3.161232    2.880335    0.065307    0.038027   -0.011341
    8.400000    2.939513    2.936398    3.279253    0.017386    0.010468   -0.039122
    8.500000    2.734898    3.143956    2.987968    0.250464    0.119747    0.015766
    8.600000    2.808592    3.134137    3.393540    0.134266    0.181932    0.148116
    8.700000    2.938300    3.238898    3.137747   -0.093608   -0.037849    0.116640
    8.800000    3.171691    3.163201    3.408477   -0.059257   -0.212681    0.128941
    8.900000    2.845589    2.958502    3.061310    0.079866    0.006138    0.154157
    9.000000    2.658047    2.839564    2.841092   -0.113264    0.028691    0.043977
    9.100000    2.953885    2.884591    3.051600    0.159965   -0.028902    0.039254
    9.200000    2.635609    2.762981    2.999493    0.121835    0.011110    0.167434
    9.300000    2.854297    2.833113    2.692307   -0.070354    0.100912   -0.078403
    9.400000    2.551543    2.919179    2.854570    0.070246    0.038704    0.016679
    9.500000    2.895666    2.883673    2.854244   -0.012132    0.099758    0.070619
    9.600000    3.023873    3.005634    2.812852   -0.000119    0.225707    0.082988
    9.700000    2.847479    2.858984    2.670078   -0.044254    0.104813    0.012911
    9.800000    3.199504    3.087522    2.873724    0.144190   -0.052393    0.054771
    9.900000    3.183584    3.239605    2.895145   -0.109951   -0.133632    0.265815
   10.000000    3.300455    3.243186    2.877869   -0.133280    0.057871    0.030847
   10.100000    2.940785    2.988638    2.732466   -0.240616    0.027035    0.144003
   10.200000    3.185086    2.913780    2.972336   -0.068105    0.083370    0.167620
   10.300000    3.089128    2.869564    2.687524   -0.096211    0.087006    0.111788
   10.400000    2.998544    2.709254    2.714812   -0.200895    0.153465    0.087379
   10.500000    3.106882    2.796321    2.641309   -0.208790    0.248802    0.023839
   10.600000    2.938186    3.000452    2.855340   -0.136405    0.217107    0.252649
   10.700000    2.787624    2.619050    2.399047   -0.135887    0.102921    0.156175
   10.800000    2.986168    2.654603    2.495871   -0.188459    0.190351   -0.062168
   10.900000    2.814670    2.398844    2.344091   -0.213467    0.171716    0.165623
   11.000000    3.164302    2.492415    2.641209   -0.133535   -0.031401    0.189607
   11.100000    2.697611    2.534211    2.570205   -0.102927   -0.025712   -0.009056
   11.200000    2.860196    2.699454    2.417812   -0.162162    0.030369   -0.059420
   11.300000    2.757920    2.759358    2.803362   -0.078004   -0.233311   -0.289355
   11.400000    2.702929    2.688399    2.591240    0.003478   -0.069598    0.055352
   11.500000    2.755702    2.545090    2.552666   -0.153461   -0.112555    0.106232
   11.600000    2.490680    2.636140    2.292263   -0.283751   -0.003613    0.043848
   11.700000    2.510899    2.379886    2.391309   -0.187613   -0.041473   -0.078125
   11.800000    2.380400    2.225409    2.401668   -0.006029   -0.098790    0.109824
   11.900000    2.453570    2.267250    2.304317   -0.127765   -0.135537   -0.036325
   12.000000    2.185411    2.276506    2.384512    0.054029   -0.139327    0.095263
   12.100000    2.389495    2.244724    2.214822    0.016157   -0.188272    0.052770
   12.200000    2.405100    2.622067    2.567970   -0.008230    0.036004   -0.013018
   12.300000    2.303450    2.351961    2.493388   -0.075616   -0.043402   -0.096928
   12.400000    2.488893    2.507734    2.574484    0.038684    0.041340    0.029400
   12.500000    2.333107    2.635566    2.789607    0.127128    0.464885    0.167358
   12.600000    2.551775    3.144001    3.210506    0.180997    0.394815    0.187760
   12.700000    2.890669    3.163058    3.317087    0.269294    0.246515   -0.087344
   12.800000    2.878407    2.869598    2.818183    0.229400   -0.052394   -0.194467
   12.900000    2.719481    2.468269    2.813030    0.023225    0.001820   -0.110145
   13.000000    2.790939    2.959974    2.762357    0.022043    0.117144   -0.088693
   13.500000    2.483512    2.467383    2.547084   -0.036440    0.127423   -0.179246
   14.000000    2.471843    2.679064    2.533160   -0.048574   -0.044494   -0.050784
   14.500000    2.137597    2.338433    2.348694    0.155058   -0.092197   -0.099742
   15.000000    2.216012    2.437835    2.419401    0.196488    0.048566   -0.138807
   15.500000    2.220642    2.431801    2.270036    0.060936   -0.057792    0.014958
   16.000000    1.814406    1.846804    1.686526   -0.103411    0.143008    0.058479
   16.500000    1.459417    1.409538    1.370155   -0.096872    0.068505    0.109416
   17.000000    1.158933    1.125751    1.133603   -0.038874   -0.094369    0.081611
   17.500000    1.039092    1.035580    1.051042   -0.000446   -0.027711   -0.029021
   18.000000    0.987011    0.999453    0.883000   -0.030281   -0.025549   -0.013608
   18.500000    0.913671    0.968828    0.906725   -0.013612   -0.059768   -0.009546
   19.000000    0.860805    0.846964    0.872333   -0.008935    0.055633   -0.023234
   19.500000    0.701924    0.677845    0.710133   -0.002506    0.020243    0.020142
   20.000000    0.571025    0.552057    0.580434    0.005630    0.006078   -0.008820
   20.500000    0.466569    0.470637    0.484488   -0.000306   -0.001247   -0.027501
```

Every transition under 30 eV was moved up by the 1.456 eV that brings the gap to HSE06's, with its dipole kept, and ε₁ was found again. That takes the mean static permittivity from 2.88 to 2.63, with principal values from 2.62 to 2.65.

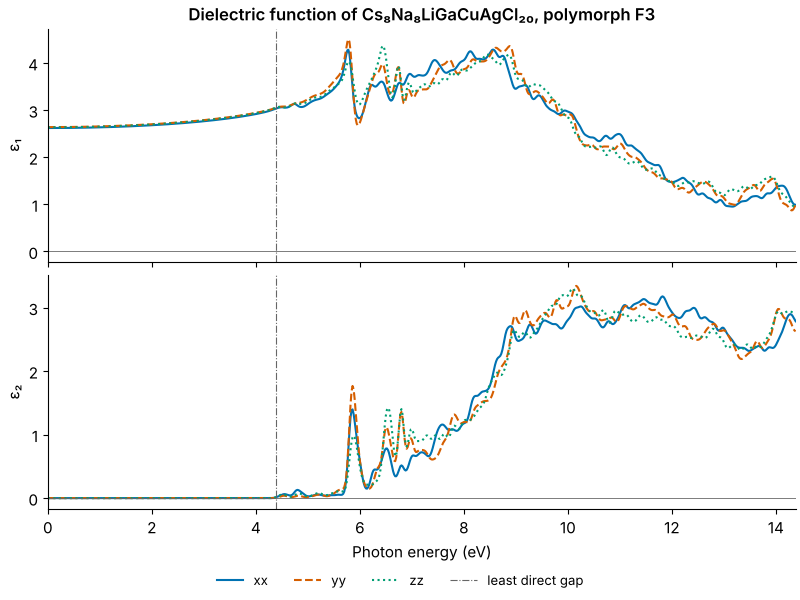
Ordering F3-1 (P1). The real (top) and imaginary (bottom) diagonal parts of the dielectric tensor from independent transitions in r²SCAN+rVV10, moved up by 1.46 eV to HSE06's gap, smoothed by 0.05 eV.

The table gives the tensor that results, in the axes above, each value as a mean over 0.02 eV. The complex index is n + ik = √ε, the absorption coefficient is α = 4πk/λ, and the reflectance face on is |(√ε − 1)/(√ε + 1)|². In the table n, k and α are those of the mean of the tensor's diagonal, and R is the mean over its three principal polarisations.

| Energy (eV) | ε₁ xx | ε₁ yy | ε₁ zz | ε₁ xy | ε₁ xz | ε₁ yz | ε₂ xx | ε₂ yy | ε₂ zz | ε₂ xy | ε₂ xz | ε₂ yz | n | k | α (1/µm) | R (%) |
| --- | --- | --- | --- | --- | --- | --- | --- | --- | --- | --- | --- | --- | --- | --- | --- | --- |
| 0.0 | 2.62 | 2.64 | 2.63 | 0.00 | 0.00 | 0.01 | 0.00 | 0.00 | 0.00 | 0.00 | 0.00 | 0.00 | 1.622 | 0.000 | 0.00 | 5.6 |
| 0.5 | 2.62 | 2.64 | 2.64 | 0.00 | 0.00 | 0.01 | 0.00 | 0.00 | 0.00 | 0.00 | 0.00 | 0.00 | 1.623 | 0.000 | 0.00 | 5.6 |
| 1.0 | 2.63 | 2.65 | 2.65 | 0.00 | 0.00 | 0.01 | 0.00 | 0.00 | 0.00 | 0.00 | 0.00 | 0.00 | 1.626 | 0.000 | 0.00 | 5.7 |
| 1.5 | 2.65 | 2.67 | 2.67 | 0.00 | 0.00 | 0.01 | 0.00 | 0.00 | 0.00 | 0.00 | 0.00 | 0.00 | 1.632 | 0.000 | 0.00 | 5.8 |
| 2.0 | 2.68 | 2.70 | 2.69 | 0.00 | 0.00 | 0.01 | 0.00 | 0.00 | 0.00 | 0.00 | 0.00 | 0.00 | 1.640 | 0.000 | 0.00 | 5.9 |
| 2.5 | 2.72 | 2.74 | 2.73 | 0.00 | 0.00 | 0.01 | 0.00 | 0.00 | 0.00 | 0.00 | 0.00 | 0.00 | 1.652 | 0.000 | 0.00 | 6.0 |
| 3.0 | 2.76 | 2.79 | 2.78 | 0.00 | 0.00 | 0.01 | 0.00 | 0.00 | 0.00 | 0.00 | 0.00 | 0.00 | 1.666 | 0.000 | 0.00 | 6.2 |
| 3.4 | 2.81 | 2.84 | 2.83 | 0.00 | 0.00 | 0.01 | 0.00 | 0.00 | 0.00 | 0.00 | 0.00 | 0.00 | 1.681 | 0.000 | 0.00 | 6.5 |
| 3.5 | 2.83 | 2.85 | 2.85 | 0.00 | 0.00 | 0.01 | 0.00 | 0.00 | 0.00 | 0.00 | 0.00 | 0.00 | 1.686 | 0.000 | 0.00 | 6.5 |
| 3.6 | 2.84 | 2.87 | 2.86 | 0.00 | 0.00 | 0.01 | 0.00 | 0.00 | 0.00 | 0.00 | 0.00 | 0.00 | 1.690 | 0.000 | 0.00 | 6.6 |
| 3.7 | 2.86 | 2.88 | 2.88 | 0.00 | 0.00 | 0.01 | 0.00 | 0.00 | 0.00 | 0.00 | 0.00 | 0.00 | 1.695 | 0.000 | 0.00 | 6.7 |
| 3.8 | 2.88 | 2.90 | 2.89 | 0.00 | 0.00 | 0.01 | 0.00 | 0.00 | 0.00 | 0.00 | 0.00 | 0.00 | 1.700 | 0.000 | 0.00 | 6.7 |
| 3.9 | 2.90 | 2.92 | 2.91 | 0.00 | 0.00 | 0.01 | 0.00 | 0.00 | 0.00 | 0.00 | 0.00 | 0.00 | 1.706 | 0.000 | 0.00 | 6.8 |
| 4.0 | 2.92 | 2.94 | 2.93 | 0.00 | 0.00 | 0.01 | 0.00 | 0.00 | 0.00 | 0.00 | 0.00 | 0.00 | 1.712 | 0.000 | 0.00 | 6.9 |
| 4.1 | 2.94 | 2.96 | 2.96 | 0.00 | 0.00 | 0.01 | 0.00 | 0.00 | 0.00 | 0.00 | 0.00 | 0.00 | 1.718 | 0.000 | 0.00 | 7.0 |
| 4.2 | 2.96 | 2.99 | 2.98 | 0.00 | 0.00 | 0.01 | 0.00 | 0.00 | 0.00 | 0.00 | 0.00 | 0.00 | 1.726 | 0.000 | 0.00 | 7.1 |
| 4.3 | 3.00 | 3.02 | 3.01 | 0.00 | 0.00 | 0.01 | 0.00 | 0.00 | 0.00 | 0.00 | 0.00 | 0.00 | 1.734 | 0.000 | 0.00 | 7.2 |
| 4.4 | 3.05 | 3.06 | 3.07 | 0.00 | 0.00 | 0.01 | 0.01 | 0.00 | 0.00 | -0.01 | 0.00 | 0.00 | 1.749 | 0.002 | 0.09 | 7.4 |
| 4.5 | 3.09 | 3.09 | 3.06 | 0.03 | 0.01 | 0.03 | 0.03 | 0.03 | 0.06 | 0.00 | 0.00 | 0.00 | 1.755 | 0.011 | 0.52 | 7.5 |
| 4.6 | 3.05 | 3.08 | 3.05 | 0.01 | 0.00 | 0.00 | 0.03 | 0.01 | 0.02 | 0.00 | 0.00 | 0.00 | 1.749 | 0.006 | 0.28 | 7.4 |
| 4.7 | 3.11 | 3.11 | 3.11 | 0.00 | -0.02 | -0.02 | 0.02 | 0.01 | 0.01 | 0.01 | 0.01 | 0.01 | 1.763 | 0.004 | 0.17 | 7.6 |
| 4.8 | 3.04 | 3.14 | 3.14 | -0.01 | 0.02 | 0.00 | 0.26 | 0.08 | 0.12 | 0.01 | -0.06 | -0.08 | 1.763 | 0.044 | 2.13 | 7.7 |
| 4.9 | 3.04 | 3.16 | 3.12 | 0.01 | 0.00 | 0.03 | 0.06 | 0.02 | 0.07 | -0.01 | -0.01 | -0.02 | 1.763 | 0.015 | 0.73 | 7.6 |
| 5.0 | 3.13 | 3.23 | 3.19 | 0.01 | 0.01 | 0.01 | 0.01 | 0.01 | 0.01 | 0.00 | 0.00 | 0.00 | 1.784 | 0.003 | 0.17 | 7.9 |
| 5.1 | 3.20 | 3.29 | 3.26 | 0.01 | 0.01 | 0.00 | 0.04 | 0.03 | 0.06 | 0.00 | -0.01 | -0.01 | 1.803 | 0.012 | 0.63 | 8.2 |
| 5.2 | 3.22 | 3.32 | 3.30 | 0.02 | 0.01 | -0.01 | 0.07 | 0.06 | 0.08 | 0.00 | 0.00 | -0.01 | 1.811 | 0.019 | 1.02 | 8.3 |
| 5.3 | 3.27 | 3.36 | 3.29 | 0.00 | 0.00 | -0.02 | 0.04 | 0.05 | 0.05 | 0.02 | 0.02 | 0.02 | 1.818 | 0.013 | 0.68 | 8.4 |
| 5.4 | 3.37 | 3.49 | 3.42 | 0.01 | -0.03 | -0.05 | 0.05 | 0.03 | 0.05 | 0.01 | -0.02 | 0.00 | 1.851 | 0.012 | 0.68 | 8.9 |
| 5.5 | 3.45 | 3.61 | 3.46 | -0.02 | 0.03 | -0.05 | 0.03 | 0.06 | 0.06 | -0.01 | -0.01 | 0.02 | 1.872 | 0.013 | 0.75 | 9.2 |
| 5.6 | 3.57 | 3.71 | 3.59 | 0.08 | 0.02 | -0.15 | 0.06 | 0.15 | 0.15 | -0.01 | -0.04 | -0.06 | 1.904 | 0.031 | 1.77 | 9.7 |
| 5.7 | 3.85 | 3.94 | 3.72 | -0.01 | 0.05 | -0.25 | 0.04 | 0.13 | 0.05 | 0.04 | 0.01 | 0.04 | 1.959 | 0.018 | 1.06 | 10.5 |
| 5.8 | 5.28 | 5.40 | 4.35 | 0.23 | 0.07 | -1.09 | 0.91 | 0.64 | 0.41 | 0.23 | -0.13 | -0.37 | 2.243 | 0.146 | 8.56 | 14.7 |
| 5.9 | 3.26 | 2.90 | 3.54 | -0.33 | 0.32 | 0.39 | 1.46 | 1.83 | 1.27 | -0.43 | 0.47 | -1.34 | 1.845 | 0.412 | 24.65 | 11.7 |
| 6.0 | 2.82 | 2.70 | 3.09 | 0.11 | -0.20 | 0.78 | 0.63 | 0.55 | 0.50 | -0.04 | 0.28 | -0.32 | 1.703 | 0.165 | 10.01 | 7.4 |
| 6.1 | 3.14 | 3.09 | 3.40 | -0.03 | -0.12 | 0.58 | 0.11 | 0.19 | 0.22 | 0.02 | 0.01 | -0.04 | 1.792 | 0.048 | 2.95 | 8.0 |
| 6.2 | 3.60 | 3.47 | 3.59 | -0.02 | -0.10 | 0.49 | 0.15 | 0.10 | 0.15 | 0.00 | 0.03 | 0.01 | 1.886 | 0.035 | 2.22 | 9.4 |
| 6.3 | 3.24 | 3.93 | 3.87 | -0.20 | -0.24 | 0.36 | 0.32 | 0.37 | 0.26 | -0.06 | 0.09 | -0.13 | 1.921 | 0.082 | 5.26 | 10.0 |
| 6.4 | 3.60 | 3.90 | 4.23 | -0.06 | -0.39 | 0.90 | 0.48 | 0.23 | 0.22 | -0.07 | 0.00 | -0.01 | 1.979 | 0.078 | 5.06 | 10.7 |
| 6.5 | 3.42 | 3.60 | 4.04 | 0.06 | -0.23 | 0.73 | 0.98 | 1.75 | 1.80 | -0.53 | -0.77 | 1.22 | 1.958 | 0.386 | 25.45 | 12.1 |
| 6.6 | 3.01 | 3.15 | 2.95 | 0.29 | 0.41 | -0.04 | 0.53 | 0.86 | 1.34 | -0.30 | -0.51 | 0.85 | 1.762 | 0.258 | 17.29 | 9.4 |
| 6.7 | 3.45 | 3.72 | 3.70 | 0.50 | 0.36 | 0.32 | 0.26 | 0.32 | 0.29 | 0.02 | 0.00 | 0.17 | 1.905 | 0.075 | 5.10 | 9.7 |
| 6.8 | 3.52 | 3.23 | 3.31 | 0.11 | 0.11 | -0.31 | 0.82 | 2.84 | 2.98 | 0.56 | -0.01 | 2.42 | 1.919 | 0.577 | 39.74 | 15.0 |
| 6.9 | 3.72 | 3.56 | 3.59 | 0.20 | 0.26 | -0.04 | 0.36 | 0.57 | 0.51 | 0.13 | 0.07 | 0.14 | 1.907 | 0.126 | 8.81 | 9.9 |
| 7.0 | 3.75 | 2.95 | 3.11 | -0.11 | 0.02 | -0.53 | 0.90 | 1.46 | 1.77 | 0.47 | 0.34 | 1.13 | 1.847 | 0.372 | 26.40 | 11.8 |
| 7.1 | 3.79 | 3.56 | 3.59 | 0.05 | 0.02 | -0.13 | 0.61 | 0.74 | 0.87 | 0.22 | 0.17 | 0.36 | 1.919 | 0.193 | 13.91 | 10.4 |
| 7.2 | 3.71 | 3.47 | 3.55 | -0.08 | -0.16 | -0.33 | 0.65 | 0.67 | 0.84 | 0.16 | 0.12 | 0.36 | 1.901 | 0.190 | 13.84 | 10.2 |
| 7.3 | 3.70 | 3.37 | 3.45 | 0.01 | -0.18 | -0.48 | 0.65 | 0.72 | 1.04 | 0.15 | -0.11 | 0.11 | 1.884 | 0.214 | 15.81 | 10.0 |
| 7.4 | 4.09 | 3.64 | 3.62 | -0.15 | -0.17 | -0.36 | 0.74 | 0.59 | 0.87 | 0.16 | -0.13 | 0.15 | 1.953 | 0.188 | 14.08 | 10.8 |
| 7.5 | 3.98 | 3.84 | 3.34 | -0.13 | 0.07 | -0.30 | 1.12 | 0.63 | 0.93 | -0.07 | -0.28 | 0.02 | 1.943 | 0.230 | 17.49 | 10.8 |
| 7.6 | 3.81 | 3.95 | 3.80 | 0.02 | 0.22 | -0.27 | 1.14 | 0.91 | 1.01 | 0.07 | -0.09 | 0.08 | 1.979 | 0.258 | 19.84 | 11.5 |
| 7.7 | 3.80 | 4.11 | 3.66 | 0.11 | 0.09 | -0.28 | 0.98 | 0.96 | 0.78 | 0.06 | -0.11 | 0.00 | 1.977 | 0.230 | 17.92 | 11.3 |
| 7.8 | 3.80 | 3.88 | 3.76 | -0.21 | 0.18 | -0.22 | 1.13 | 1.48 | 1.30 | 0.22 | -0.20 | -0.14 | 1.980 | 0.330 | 26.06 | 12.0 |
| 7.9 | 4.02 | 3.67 | 3.76 | -0.13 | 0.20 | -0.13 | 1.02 | 1.13 | 0.98 | 0.10 | 0.09 | 0.02 | 1.972 | 0.265 | 21.20 | 11.4 |
| 8.0 | 4.01 | 3.88 | 3.91 | -0.13 | 0.05 | -0.22 | 1.26 | 1.19 | 1.28 | 0.15 | 0.04 | 0.00 | 2.008 | 0.310 | 25.15 | 12.2 |
| 8.1 | 4.35 | 3.91 | 3.89 | -0.17 | 0.13 | -0.11 | 1.30 | 1.12 | 1.23 | -0.01 | 0.03 | 0.00 | 2.034 | 0.299 | 24.55 | 12.5 |
| 8.2 | 4.08 | 4.06 | 3.95 | -0.12 | 0.02 | -0.07 | 1.77 | 1.51 | 1.22 | -0.06 | 0.14 | -0.04 | 2.041 | 0.368 | 30.57 | 13.0 |
| 8.3 | 4.17 | 4.03 | 4.03 | -0.11 | 0.06 | -0.13 | 1.62 | 1.44 | 1.38 | 0.03 | 0.06 | 0.07 | 2.051 | 0.361 | 30.39 | 13.1 |
| 8.4 | 4.06 | 4.03 | 4.22 | -0.18 | 0.17 | -0.23 | 1.70 | 1.64 | 1.53 | 0.02 | 0.14 | -0.07 | 2.064 | 0.393 | 33.50 | 13.5 |
| 8.5 | 4.15 | 4.11 | 4.09 | -0.07 | -0.14 | -0.25 | 1.72 | 1.56 | 1.83 | -0.09 | 0.16 | -0.11 | 2.071 | 0.412 | 35.50 | 13.7 |
| 8.6 | 4.29 | 4.39 | 4.11 | -0.16 | 0.11 | -0.27 | 1.97 | 1.70 | 1.84 | -0.03 | 0.04 | -0.23 | 2.110 | 0.435 | 37.95 | 14.4 |
| 8.7 | 4.08 | 4.31 | 3.94 | -0.24 | 0.01 | -0.11 | 2.12 | 1.98 | 1.76 | -0.16 | 0.12 | -0.27 | 2.080 | 0.469 | 41.37 | 14.3 |
| 8.8 | 4.25 | 4.33 | 4.17 | -0.28 | -0.18 | 0.08 | 2.79 | 2.23 | 2.11 | -0.50 | -0.05 | -0.02 | 2.135 | 0.557 | 49.64 | 15.7 |
| 8.9 | 3.90 | 4.50 | 4.41 | 0.10 | -0.07 | -0.03 | 3.03 | 2.63 | 2.43 | -0.43 | -0.15 | -0.12 | 2.159 | 0.625 | 56.35 | 16.8 |
| 9.0 | 3.30 | 3.42 | 3.44 | 0.11 | 0.04 | -0.08 | 2.37 | 3.06 | 2.50 | 0.04 | 0.08 | 0.19 | 1.960 | 0.674 | 61.44 | 14.9 |
| 9.1 | 3.46 | 3.78 | 3.63 | -0.05 | -0.02 | 0.11 | 2.50 | 2.62 | 2.40 | -0.12 | 0.08 | -0.08 | 2.003 | 0.626 | 57.73 | 14.9 |
| 9.2 | 3.61 | 3.29 | 3.38 | 0.32 | -0.03 | -0.05 | 2.59 | 3.16 | 2.68 | -0.19 | 0.04 | -0.07 | 1.982 | 0.709 | 66.13 | 15.7 |
| 9.3 | 3.12 | 3.32 | 3.58 | 0.17 | -0.08 | 0.06 | 2.93 | 2.82 | 2.57 | -0.04 | 0.05 | -0.13 | 1.959 | 0.707 | 66.68 | 15.4 |
| 9.4 | 3.32 | 3.45 | 3.47 | 0.19 | 0.05 | 0.11 | 2.47 | 2.82 | 2.63 | 0.13 | -0.13 | -0.18 | 1.966 | 0.671 | 63.95 | 15.0 |
| 9.5 | 3.22 | 3.33 | 3.51 | 0.08 | 0.17 | 0.19 | 2.76 | 2.83 | 2.85 | 0.08 | -0.05 | 0.11 | 1.966 | 0.716 | 68.90 | 15.5 |
| 9.6 | 3.06 | 3.14 | 3.44 | 0.05 | -0.10 | 0.03 | 2.69 | 3.03 | 2.92 | 0.05 | -0.11 | 0.07 | 1.940 | 0.742 | 72.18 | 15.6 |
| 9.7 | 2.90 | 3.33 | 3.18 | 0.15 | 0.18 | 0.16 | 2.69 | 2.90 | 3.33 | 0.13 | -0.07 | -0.01 | 1.931 | 0.770 | 75.68 | 15.9 |
| 9.8 | 2.80 | 2.84 | 3.27 | 0.02 | 0.09 | 0.03 | 2.70 | 3.30 | 3.14 | -0.01 | 0.01 | 0.17 | 1.901 | 0.801 | 79.53 | 16.0 |
| 9.9 | 3.08 | 3.07 | 3.01 | 0.03 | 0.14 | 0.10 | 2.51 | 2.83 | 3.14 | 0.19 | 0.01 | 0.05 | 1.900 | 0.744 | 74.65 | 15.2 |
| 10.0 | 2.97 | 2.82 | 2.87 | -0.03 | 0.23 | -0.01 | 2.86 | 2.91 | 3.21 | 0.10 | -0.12 | -0.10 | 1.877 | 0.798 | 80.89 | 15.8 |
| 10.1 | 3.04 | 2.96 | 2.54 | -0.19 | 0.17 | 0.06 | 2.96 | 3.25 | 3.45 | 0.24 | 0.16 | 0.03 | 1.891 | 0.852 | 87.20 | 16.8 |
| 10.2 | 2.66 | 2.32 | 2.38 | -0.11 | 0.10 | 0.06 | 2.92 | 3.13 | 2.96 | -0.09 | 0.13 | -0.11 | 1.779 | 0.844 | 87.22 | 15.6 |
| 10.3 | 2.40 | 2.27 | 2.18 | 0.04 | 0.01 | 0.19 | 2.98 | 3.02 | 3.07 | 0.06 | 0.15 | 0.16 | 1.742 | 0.867 | 90.55 | 15.8 |
| 10.4 | 2.42 | 2.21 | 2.16 | -0.08 | -0.08 | 0.11 | 2.98 | 2.98 | 3.00 | 0.10 | 0.14 | 0.10 | 1.733 | 0.861 | 90.80 | 15.6 |
| 10.5 | 2.40 | 2.18 | 2.17 | -0.02 | -0.06 | -0.01 | 2.85 | 3.06 | 2.98 | 0.02 | 0.08 | 0.03 | 1.727 | 0.858 | 91.26 | 15.5 |
| 10.6 | 2.29 | 2.19 | 2.21 | -0.10 | 0.04 | 0.12 | 2.68 | 2.80 | 2.70 | 0.13 | -0.02 | -0.01 | 1.696 | 0.804 | 86.35 | 14.3 |
| 10.7 | 2.44 | 2.22 | 2.01 | -0.15 | -0.09 | 0.04 | 2.55 | 2.86 | 3.06 | 0.00 | 0.16 | 0.08 | 1.705 | 0.828 | 89.79 | 14.9 |
| 10.8 | 2.31 | 2.25 | 2.15 | -0.05 | 0.04 | 0.04 | 2.85 | 2.75 | 2.63 | 0.06 | -0.02 | 0.02 | 1.700 | 0.807 | 88.29 | 14.4 |
| 10.9 | 2.50 | 2.03 | 2.13 | -0.02 | -0.04 | 0.03 | 2.79 | 2.74 | 3.16 | -0.07 | 0.08 | 0.03 | 1.712 | 0.846 | 93.41 | 15.2 |
| 11.0 | 2.60 | 2.40 | 2.00 | -0.11 | 0.04 | 0.05 | 2.86 | 2.76 | 2.94 | 0.05 | 0.02 | 0.11 | 1.735 | 0.822 | 91.70 | 15.0 |
| 11.1 | 2.37 | 2.14 | 2.06 | -0.11 | 0.05 | -0.02 | 3.16 | 3.05 | 3.00 | -0.07 | 0.05 | 0.08 | 1.727 | 0.889 | 99.97 | 16.0 |
| 11.2 | 2.37 | 1.96 | 1.81 | -0.10 | 0.07 | -0.08 | 2.88 | 3.02 | 2.85 | 0.05 | 0.00 | -0.02 | 1.674 | 0.872 | 98.94 | 15.4 |
| 11.3 | 2.18 | 2.05 | 1.89 | -0.32 | 0.06 | -0.01 | 3.02 | 2.89 | 2.74 | -0.08 | 0.13 | 0.00 | 1.670 | 0.864 | 98.92 | 15.2 |
| 11.4 | 2.15 | 1.98 | 1.82 | -0.14 | -0.13 | 0.08 | 3.06 | 2.98 | 2.96 | -0.19 | 0.05 | 0.04 | 1.670 | 0.898 | 103.78 | 15.8 |
| 11.5 | 1.94 | 1.72 | 1.64 | -0.10 | 0.12 | 0.01 | 3.06 | 2.98 | 2.77 | -0.23 | 0.02 | -0.04 | 1.612 | 0.911 | 106.18 | 15.7 |
| 11.6 | 1.90 | 1.66 | 1.67 | 0.13 | 0.02 | 0.06 | 3.02 | 2.94 | 2.76 | -0.04 | 0.00 | 0.11 | 1.602 | 0.907 | 106.58 | 15.6 |
| 11.7 | 1.77 | 1.58 | 1.61 | -0.07 | 0.00 | 0.06 | 3.00 | 3.02 | 2.95 | -0.08 | 0.06 | 0.09 | 1.592 | 0.939 | 111.33 | 16.2 |
| 11.8 | 1.78 | 1.59 | 1.66 | -0.13 | 0.02 | 0.12 | 3.29 | 2.80 | 2.82 | -0.29 | 0.08 | 0.04 | 1.595 | 0.932 | 111.48 | 16.0 |
| 11.9 | 1.41 | 1.50 | 1.46 | 0.05 | -0.03 | 0.09 | 3.05 | 2.92 | 2.79 | -0.20 | 0.13 | 0.17 | 1.537 | 0.950 | 114.62 | 16.2 |
| 12.0 | 1.46 | 1.57 | 1.54 | -0.09 | 0.13 | -0.03 | 2.96 | 2.97 | 2.83 | -0.11 | 0.19 | 0.29 | 1.552 | 0.941 | 114.39 | 16.0 |
| 12.1 | 1.51 | 1.33 | 1.35 | 0.05 | -0.03 | 0.00 | 2.83 | 2.73 | 2.61 | -0.07 | 0.20 | 0.14 | 1.492 | 0.912 | 111.90 | 15.2 |
| 12.2 | 1.59 | 1.38 | 1.42 | -0.05 | -0.21 | -0.08 | 2.75 | 2.71 | 2.57 | -0.12 | 0.12 | 0.26 | 1.503 | 0.891 | 110.13 | 14.9 |
| 12.3 | 1.41 | 1.17 | 1.45 | -0.04 | 0.01 | -0.15 | 2.92 | 2.73 | 2.62 | -0.12 | 0.01 | 0.21 | 1.485 | 0.928 | 115.71 | 15.6 |
| 12.4 | 1.34 | 1.34 | 1.49 | -0.02 | -0.05 | -0.26 | 2.99 | 2.44 | 2.50 | -0.29 | 0.08 | 0.19 | 1.480 | 0.893 | 112.28 | 14.8 |
| 12.5 | 1.09 | 1.38 | 1.47 | 0.08 | -0.20 | -0.21 | 2.86 | 2.42 | 2.52 | -0.15 | 0.10 | 0.07 | 1.454 | 0.894 | 113.29 | 14.9 |
| 12.6 | 1.32 | 1.48 | 1.44 | 0.00 | -0.14 | -0.20 | 2.86 | 2.55 | 2.53 | -0.09 | -0.11 | -0.01 | 1.486 | 0.890 | 113.68 | 14.8 |
| 12.7 | 1.14 | 1.46 | 1.55 | 0.06 | -0.13 | -0.27 | 2.79 | 2.73 | 2.58 | -0.29 | -0.04 | -0.04 | 1.486 | 0.908 | 116.87 | 15.3 |
| 12.8 | 1.09 | 1.38 | 1.37 | 0.09 | 0.10 | -0.03 | 2.80 | 2.76 | 2.68 | -0.02 | -0.07 | -0.14 | 1.469 | 0.936 | 121.38 | 15.8 |
| 12.9 | 1.11 | 1.16 | 1.31 | -0.05 | 0.02 | -0.06 | 2.46 | 2.59 | 2.39 | -0.15 | 0.11 | -0.02 | 1.405 | 0.882 | 115.36 | 14.4 |
| 13.0 | 0.95 | 1.18 | 1.08 | 0.06 | -0.07 | 0.00 | 2.77 | 2.70 | 2.48 | -0.24 | 0.09 | 0.01 | 1.401 | 0.945 | 124.52 | 15.8 |
| 13.1 | 0.97 | 0.96 | 1.34 | 0.23 | -0.14 | -0.08 | 2.59 | 2.52 | 2.36 | -0.29 | 0.02 | 0.02 | 1.380 | 0.902 | 119.78 | 14.9 |
| 13.2 | 0.92 | 0.94 | 1.31 | 0.30 | 0.08 | -0.11 | 2.39 | 2.45 | 2.40 | -0.06 | -0.03 | -0.19 | 1.358 | 0.888 | 118.79 | 14.7 |
| 13.3 | 1.03 | 1.09 | 1.29 | 0.14 | -0.09 | -0.08 | 2.37 | 2.19 | 2.32 | -0.05 | 0.11 | -0.04 | 1.358 | 0.844 | 113.73 | 13.5 |
| 13.4 | 1.10 | 1.31 | 1.45 | 0.27 | 0.04 | -0.01 | 2.37 | 2.21 | 2.44 | -0.09 | 0.06 | -0.21 | 1.406 | 0.831 | 112.89 | 13.3 |
| 13.5 | 1.19 | 1.35 | 1.27 | 0.18 | -0.07 | 0.04 | 2.30 | 2.33 | 2.47 | 0.03 | 0.07 | -0.11 | 1.406 | 0.842 | 115.20 | 13.5 |
| 13.6 | 1.14 | 1.52 | 1.49 | 0.12 | -0.08 | 0.22 | 2.38 | 2.49 | 2.41 | -0.02 | 0.14 | 0.01 | 1.445 | 0.839 | 115.58 | 13.6 |
| 13.7 | 1.12 | 1.17 | 1.43 | 0.19 | -0.14 | 0.01 | 2.46 | 2.31 | 2.17 | -0.17 | 0.10 | -0.20 | 1.389 | 0.832 | 115.55 | 13.3 |
| 13.8 | 1.31 | 1.46 | 1.59 | 0.26 | -0.03 | 0.31 | 2.17 | 2.45 | 2.49 | 0.02 | -0.06 | 0.11 | 1.455 | 0.814 | 113.92 | 13.2 |
| 13.9 | 1.18 | 1.49 | 1.56 | 0.27 | 0.02 | 0.25 | 2.35 | 2.47 | 2.50 | 0.12 | 0.03 | 0.06 | 1.453 | 0.838 | 118.11 | 13.7 |
| 14.0 | 1.37 | 1.50 | 1.47 | 0.17 | -0.18 | -0.21 | 2.36 | 3.09 | 2.94 | 0.23 | 0.22 | 0.55 | 1.516 | 0.923 | 131.00 | 15.5 |
| 14.1 | 1.33 | 0.91 | 1.08 | 0.08 | -0.35 | -0.33 | 2.54 | 2.86 | 2.74 | 0.22 | 0.04 | -0.03 | 1.421 | 0.955 | 136.45 | 16.4 |
| 14.2 | 1.42 | 1.05 | 1.19 | 0.07 | -0.21 | -0.08 | 2.81 | 2.74 | 2.90 | 0.12 | -0.20 | 0.12 | 1.465 | 0.961 | 138.30 | 16.4 |
| 14.3 | 1.08 | 0.73 | 0.97 | -0.03 | -0.11 | -0.15 | 2.96 | 2.85 | 2.98 | 0.18 | -0.16 | 0.08 | 1.414 | 1.036 | 150.20 | 18.1 |
| 14.5 | 0.93 | 0.67 | 0.91 | 0.10 | -0.09 | -0.24 | 2.84 | 2.80 | 2.72 | 0.07 | -0.09 | -0.09 | 1.368 | 1.018 | 149.56 | 17.8 |
| 15.0 | 0.62 | 0.58 | 0.55 | 0.09 | 0.06 | -0.20 | 2.72 | 2.55 | 2.62 | 0.05 | -0.13 | 0.00 | 1.280 | 1.027 | 156.10 | 18.2 |
| 15.5 | 0.39 | 0.40 | 0.60 | 0.07 | 0.01 | -0.27 | 2.39 | 2.29 | 2.39 | 0.01 | -0.10 | -0.13 | 1.198 | 0.984 | 154.61 | 17.6 |
| 16.0 | 0.10 | 0.23 | 0.34 | 0.07 | 0.00 | -0.10 | 2.09 | 2.44 | 2.42 | 0.17 | -0.18 | -0.28 | 1.130 | 1.026 | 166.43 | 19.3 |
| 16.5 | 0.01 | 0.14 | 0.17 | -0.10 | 0.13 | 0.06 | 2.44 | 2.51 | 2.77 | 0.09 | -0.21 | -0.15 | 1.158 | 1.110 | 185.67 | 21.3 |
| 17.0 | -0.41 | -0.41 | -0.40 | -0.09 | 0.09 | 0.10 | 2.31 | 2.42 | 2.41 | 0.10 | 0.05 | 0.04 | 1.003 | 1.187 | 204.52 | 26.0 |
| 17.5 | -0.56 | -0.82 | -0.76 | 0.00 | 0.09 | 0.11 | 1.88 | 1.80 | 1.67 | -0.07 | 0.10 | 0.11 | 0.776 | 1.147 | 203.53 | 30.9 |
| 18.0 | -0.54 | -0.64 | -0.57 | 0.06 | -0.02 | -0.07 | 1.41 | 1.26 | 1.36 | -0.09 | 0.08 | 0.09 | 0.663 | 1.012 | 184.64 | 30.1 |
| 18.5 | -0.37 | -0.39 | -0.40 | 0.00 | -0.04 | -0.01 | 1.06 | 1.05 | 1.12 | 0.02 | 0.04 | -0.02 | 0.616 | 0.875 | 164.00 | 27.0 |
| 19.0 | -0.19 | -0.23 | -0.22 | -0.01 | 0.00 | -0.03 | 1.11 | 1.02 | 1.00 | 0.00 | -0.01 | -0.04 | 0.653 | 0.800 | 154.04 | 22.6 |
| 19.5 | -0.24 | -0.27 | -0.21 | -0.04 | -0.02 | 0.00 | 1.08 | 0.93 | 0.97 | -0.07 | -0.01 | -0.03 | 0.625 | 0.794 | 156.89 | 23.7 |
| 20.0 | -0.16 | -0.22 | -0.13 | 0.05 | -0.01 | 0.02 | 0.99 | 0.94 | 0.98 | -0.01 | 0.01 | -0.03 | 0.638 | 0.760 | 154.12 | 21.7 |
| 20.5 | -0.26 | -0.27 | -0.26 | 0.01 | 0.00 | -0.03 | 0.88 | 0.82 | 0.79 | 0.00 | -0.01 | 0.01 | 0.551 | 0.754 | 156.58 | 25.9 |
| 21.0 | -0.25 | -0.22 | -0.25 | -0.02 | -0.03 | -0.02 | 0.69 | 0.69 | 0.67 | 0.00 | 0.01 | 0.00 | 0.493 | 0.694 | 147.64 | 27.3 |
| 21.5 | -0.18 | -0.17 | -0.18 | -0.01 | -0.01 | -0.03 | 0.54 | 0.58 | 0.58 | 0.01 | -0.01 | 0.01 | 0.456 | 0.620 | 135.03 | 27.2 |
| 22.0 | -0.12 | -0.10 | -0.13 | 0.00 | 0.02 | -0.01 | 0.46 | 0.46 | 0.48 | 0.00 | -0.01 | -0.02 | 0.427 | 0.547 | 122.04 | 26.9 |

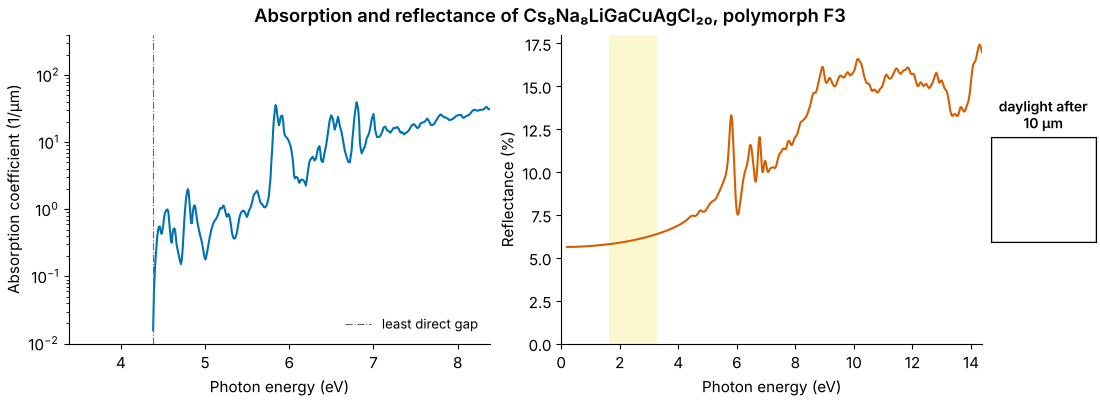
Ordering F3-1 (P1). The absorption coefficient of the mean permittivity (left), and the reflectance face on as a mean over polarisations, smoothed by 0.05 eV (middle), moved up by 1.46 eV to HSE06's gap. Yellow marks the visible range. The square is the colour of daylight after 10 µm of the crystal, with no loss to reflection.

Daylight that has passed 10 µm of the crystal has the CIELAB coordinates L* 100, a* 0, b* 0, which is colourless. With no shift it has L* 100, a* -2, b* 3, which is colourless. Daylight and the eye are the CIE's standards, D65 and the observer of 1931. Excitons, which are left out, absorb below the gap, and so could colour it.

These are the most prominent peaks of the mean ε₂ between bands below 14 eV, after smoothing by 0.1 eV. The shares are those of the transitions within 0.25 eV of each, by the shells on which they start and end.

| Energy (eV) | ε₂ | Largest shares |
| --- | --- | --- |
| 5.88 | 0.96 | Ga s → Ga p 13%, Cl p → Ga p 10% and Ga s → Cl p 9% |
| 10.16 | 3.14 | Cl p → Cs d 38% and Cl p → Cl p 10% |


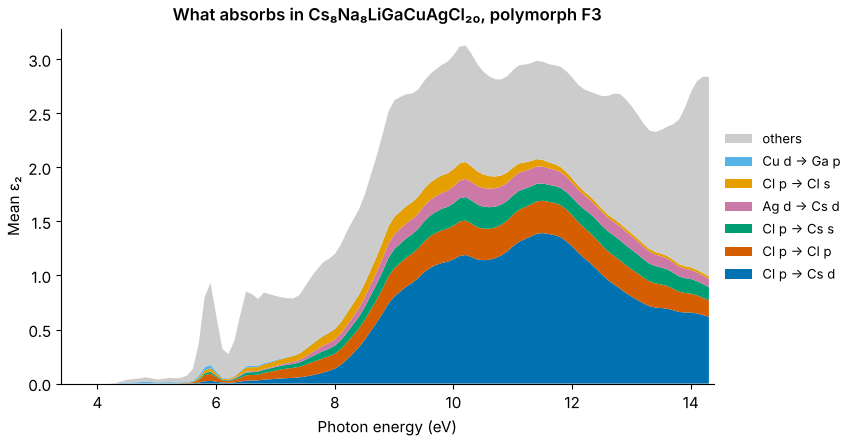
Ordering F3-1 (P1). The mean ε₂, moved up by 1.46 eV to HSE06's gap, smoothed by 0.1 eV and split by the shells on which its transitions start and end. The shares are those at the coarser mesh's points, by the states' weights in the atoms' spheres.

#### Energy loss and films

A fast electron loses energy in proportion to −Im(1/ε), which peaks at a plasmon, where ε₁ passes through zero. A peak at which ε₁ stays far from zero comes from transitions between bands, and the main plasmon can lie above the range shown. Local fields, which are left out, move such peaks, and transitions above 30 eV count here only by their static part. The curve is highest near the end of its range, and isn't reliable there, since local fields can damp such a rise strongly and the calculated bands are running out.

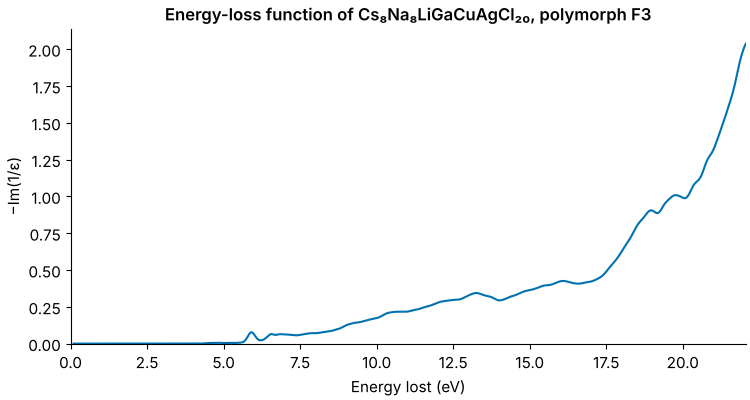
Ordering F3-1 (P1). The loss function of the mean permittivity, as fast electrons would see it at small angles, moved up by 1.46 eV to HSE06's gap, smoothed by 0.1 eV.

A free-standing film of thickness d passes the share |(1 − r²) e^(iδ) / (1 − r² e^(2iδ))|² of the light, with r = (√ε − 1)/(√ε + 1) and δ = 2π √ε d/λ. The table gives it in %, for the mean permittivity.

| Wavelength (nm) | 50 nm | 200 nm | 1000 nm |
| --- | --- | --- | --- |
| 193 | 62.4 | 17.7 | 0.0 |
| 248 | 81.2 | 91.5 | 64.6 |
| 355 | 77.1 | 97.2 | 77.0 |
| 405 | 79.1 | 81.4 | 88.2 |
| 486 | 82.6 | 81.6 | 91.5 |
| 589 | 86.4 | 96.7 | 79.9 |
| 656 | 88.3 | 100.0 | 100.0 |
| 1064 | 94.8 | 81.5 | 99.1 |
| 1550 | 97.4 | 80.7 | 97.8 |
| 2500 | 99.0 | 88.1 | 85.9 |

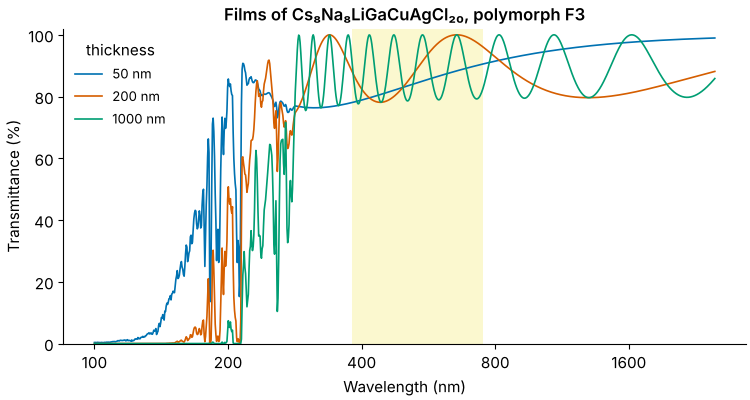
Ordering F3-1 (P1). The transmittance of free-standing films of fine grains, with their interference fringes, moved up by 1.46 eV to HSE06's gap. Yellow marks the visible range.

#### Refractive index

Under the gap the principal indices are the roots of the tensor's eigenvalues, and the birefringence is the greatest less the least. The lattice's part, which lowers the index in the infrared, is left out.

| Wavelength (nm) | Least | Middle | Greatest | Mean | Birefringence |
| --- | --- | --- | --- | --- | --- |
| 355 | 1.681 | 1.683 | 1.692 | 1.685 | 0.011 |
| 405 | 1.664 | 1.666 | 1.675 | 1.669 | 0.011 |
| 486 | 1.649 | 1.651 | 1.659 | 1.653 | 0.010 |
| 589 | 1.639 | 1.640 | 1.649 | 1.643 | 0.010 |
| 656 | 1.635 | 1.636 | 1.645 | 1.638 | 0.010 |
| 1064 | 1.624 | 1.626 | 1.634 | 1.628 | 0.010 |
| 1550 | 1.621 | 1.622 | 1.631 | 1.625 | 0.010 |
| 2500 | 1.620 | 1.621 | 1.629 | 1.623 | 0.009 |
| 5000 | 1.619 | 1.620 | 1.628 | 1.622 | 0.009 |

The Abbe number is (n₅₈₉ − 1)/(n₄₈₆ − n₆₅₆) = 0.6425/0.01461 = 44. Infrared phonons and excitons, which are missing, would both lower it.

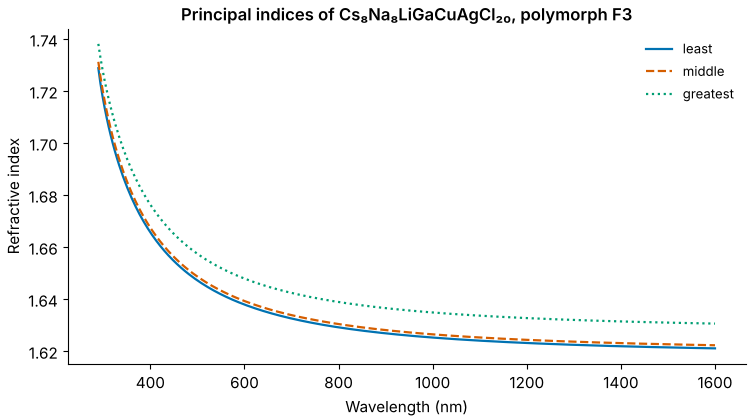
Ordering F3-1 (P1). The three principal refractive indices where the crystal doesn't absorb by direct transitions, moved up by 1.46 eV to HSE06's gap. The lattice's part is left out.

Up to 3.29 eV the mean permittivity fits Sellmeier's form n² = 1.6538 + 0.9773 λ²/(λ² − 0.02219), with λ in µm, and misses by 5.6e-05 as a root mean square. From it come the group index, n − λ dn/dλ, and the dispersion of the group velocity, λ³/(2πc²) d²n/dλ². The lattice's part, which turns the dispersion negative in the infrared, is left out.

| Wavelength (nm) | Index | Group index | Dispersion (fs²/mm) |
| --- | --- | --- | --- |
| 405 | 1.669 | 1.774 | 271 |
| 486 | 1.653 | 1.721 | 196 |
| 589 | 1.643 | 1.686 | 147 |
| 656 | 1.638 | 1.673 | 127 |
| 1064 | 1.628 | 1.640 | 71 |
| 1550 | 1.625 | 1.631 | 47 |
| 2500 | 1.623 | 1.625 | 29 |

#### Error bars

Each value was found again from the coarser mesh's spectrum, and with the gap raised by its own error bar. Its error bar is the root of the sum of the two changes' squares. That covers the sampling of the Brillouin zone alone, and not along a₃, where both meshes have the same count. The last column has each value with r²SCAN+rVV10's own gap, and so shows how much it hangs on the functional. Neither covers excitons, local fields or the lattice's motion.

|  | Finer mesh | Coarser mesh | Gap raised by its error bar | ± | With no shift |
| --- | --- | --- | --- | --- | --- |
| Mean electronic permittivity after the shift | 2.631 | 2.628 | 2.631 | 0.003 | 2.877 |
| Least principal permittivity | 2.620 | 2.617 | 2.619 | 0.002 | 2.863 |
| Greatest principal permittivity | 2.650 | 2.646 | 2.650 | 0.004 | 2.901 |
| Mean index at 589 nm | 1.6425 | 1.6416 | 1.6425 | 0.0009 | 1.7316 |
| Birefringence at 589 nm without local fields | 0.0100 | 0.0094 | 0.0100 | 0.0006 | 0.0117 |
| Abbe number | 44.0 | 43.9 | 44.0 | 0.1 | 26.2 |
| Energy at which absorption first reaches 1 per µm (eV) | 4.555 | 4.749 | 4.549 | 0.194 | 3.320 |
| Absorption 0.5 eV above the least direct gap (1/µm) | 1.11 | 0.78 | 1.11 | 0.33 | 0.76 |
| Absorption 1 eV above the least direct gap (1/µm) | 0.49 | 0.83 | 0.49 | 0.33 | 0.35 |
| Reflectance at 589 nm (%) | 5.91 | 5.90 | 5.91 | 0.01 | 7.17 |

The error bar of HSE06's gaps is the 0.0012 eV between its two meshes, and covers the mesh alone.

### Ordering F3-125 (P1)

#### Set-up

The cell has 40 atoms, and these vectors in Å, which fix the axes x, y and z and all fractional coordinates: a₁ = (9.3295, 0.0324, 0.0165); a₂ = (0.1932, 9.8968, 0.0970); a₃ = (3.8988, 1.7281, 12.4770). The ground state is that of r²SCAN+rVV10 in VASP, at 600 eV on a 2×2×2 mesh, with 314 valence electrons.

```
       N       E                     dE             d eps       ncg     rms          rms(c)
DAV:   1    -0.473922394441E+03   -0.47392E+03   -0.10127E+01  3968   0.127E+01    0.701E+00
DAV:   2    -0.473725402114E+03    0.19699E+00   -0.29874E+00  4600   0.128E+01    0.450E+00
DAV:   3    -0.473708894439E+03    0.16508E-01   -0.58201E-01  5056   0.311E+00    0.279E+00
DAV:   4    -0.473708920608E+03   -0.26170E-04   -0.68616E-02  4776   0.891E-01    0.168E+00
DAV:   5    -0.473710129338E+03   -0.12087E-02   -0.32788E-02  4968   0.728E-01    0.130E+00
DAV:   6    -0.473711390785E+03   -0.12614E-02   -0.35361E-02  5208   0.693E-01    0.149E+00
DAV:   7    -0.473711674164E+03   -0.28338E-03   -0.34662E-03  4232   0.124E-01    0.161E+00
DAV:   8    -0.473715301369E+03   -0.36272E-02   -0.76506E-03  5040   0.430E-01    0.157E+00
DAV:   9    -0.473712680916E+03    0.26205E-02   -0.59559E-03  5024   0.348E-01    0.789E-01
DAV:  10    -0.473711300604E+03    0.13803E-02   -0.23281E-03  4856   0.218E-01    0.106E+00
DAV:  11    -0.473711393712E+03   -0.93108E-04   -0.34716E-04  3592   0.437E-02    0.102E+00
DAV:  12    -0.473711515368E+03   -0.12166E-03   -0.54383E-05  3120   0.366E-02    0.800E-01
DAV:  13    -0.473710460408E+03    0.10550E-02   -0.93076E-04  4536   0.145E-01    0.753E-01
DAV:  14    -0.473710318726E+03    0.14168E-03   -0.23744E-04  3832   0.305E-02    0.630E-01
DAV:  15    -0.473710281125E+03    0.37601E-04   -0.10415E-05  2552   0.136E-02    0.605E-01
DAV:  16    -0.473710056068E+03    0.22506E-03   -0.67341E-05  3032   0.356E-02    0.490E-01
DAV:  17    -0.473709654536E+03    0.40153E-03   -0.55596E-04  4416   0.883E-02    0.272E-01
DAV:  18    -0.473709605843E+03    0.48693E-04   -0.11262E-04  3440   0.266E-02    0.215E-01
DAV:  19    -0.473709592549E+03    0.13294E-04   -0.69412E-06  2040   0.126E-02    0.207E-01
DAV:  20    -0.473709561335E+03    0.31214E-04   -0.87650E-06  2056   0.128E-02    0.178E-01
DAV:  21    -0.473709464935E+03    0.96400E-04   -0.18539E-04  3728   0.547E-02    0.101E-01
DAV:  22    -0.473709435291E+03    0.29644E-04   -0.82007E-05  3392   0.280E-02    0.202E-02
DAV:  23    -0.473709431870E+03    0.34212E-05   -0.80898E-06  1936   0.125E-02
   1 F= -.47370943E+03 E0= -.47370943E+03  d E =-.144026E-22
```

Its density was then held while many empty bands were found on other meshes. ε₂ is the sum of the squared dipoles of all the vertical transitions at each energy, integrated by tetrahedra, and ε₁ follows from it by the Kramers–Kronig relation. This treats electrons and holes as independent, so it has no excitons, no local fields and no transitions that need a phonon. These are the optical run's main settings.

```
ENCUT = 600
NBANDS = 476
ISMEAR = -5
SIGMA = 0.03
METAGGA = R2SCAN
LUSE_VDW = True
BPARAM = 11.95
CPARAM = 0.0093
ICHARG = 11
LOPTICS = True
OMEGAMAX = 120
NEDOS = 12001
CSHIFT = 1e-06
```

#### Convergence

On the 2×2×2 mesh VASP's real part begins with the static tensor:

```
  frequency dependent      REAL DIELECTRIC FUNCTION (independent particle, no local field effects) density-density
     E(ev)        X           Y           Z          XY          YZ          ZX
    0.000000    2.884597    2.898544    2.910359    0.003360   -0.005634   -0.002628
```

On the 3×3×2 mesh VASP's real part begins with the static tensor:

```
  frequency dependent      REAL DIELECTRIC FUNCTION (independent particle, no local field effects) density-density
     E(ev)        X           Y           Z          XY          YZ          ZX
    0.000000    2.882423    2.899868    2.912896    0.003473   -0.005604   -0.002717
```

| Mesh | Distinct points | Bands | Complete to (eV) | Least direct gap (eV) | ε₁(0) along x | Along y | Along z | Mean |
| --- | --- | --- | --- | --- | --- | --- | --- | --- |
| 2×2×2 | 8 | 480 | 20.67 | 2.864 | 2.885 | 2.898 | 2.910 | 2.898 |
| 3×3×2 | 10 | 480 | 20.68 | 2.864 | 2.882 | 2.900 | 2.913 | 2.898 |

A run is complete up to its top band's lowest level, measured from the valence top. VASP rounds the number of bands up to suit its processors, so two meshes can have unlike numbers. The finer mesh is the one used from here on. As a check, the static limit was also summed directly from the dipoles at the mesh's points, as ε = 1 + (8π e²/V) Σ w r²/ΔE, where r² is the squared dipole as a mean over x, y and z, with e² = 14.400 eV Å, V = 1149.77 Å³ and w each point's weight with its spins. That gives 2.896, against 2.898 from VASP. Up to 18 eV, where both runs are complete, this sum is 2.792 on the coarser mesh and 2.790 on the finer. The table shows how this sum and the oscillator strengths build up with the transitions' energy.

| Up to (eV) | ε₁(0) so far | Electrons' worth of strength |
| --- | --- | --- |
| 3 | 1.001 | 0.01 |
| 4 | 1.024 | 0.23 |
| 5 | 1.089 | 1.34 |
| 6 | 1.184 | 3.74 |
| 7 | 1.309 | 8.19 |
| 8 | 1.512 | 17.80 |
| 9 | 1.728 | 30.82 |
| 10 | 1.924 | 45.59 |
| 12 | 2.238 | 76.93 |
| 14 | 2.498 | 113.48 |
| 16 | 2.696 | 150.45 |
| 18 | 2.790 | 172.76 |
| 20 | 2.845 | 189.27 |
| 22 | 2.871 | 198.44 |
| 24 | 2.883 | 203.92 |
| 26 | 2.887 | 205.98 |
| 28 | 2.890 | 207.75 |
| 30 | 2.891 | 208.72 |
| all | 2.896 | 214.97 |

A complete set of bands would give about the cell's 314 electrons, so 99 are missing, all in transitions above 20.68 eV. One electron's strength at the energy ΔE adds (4π e² ħ²/mV)/ΔE² = 1.20 eV²/ΔE² to the static permittivity. So the permittivity here is too low, by at most 99 × 1.20/20.68² = 0.28, and by less as far as those transitions lie higher.

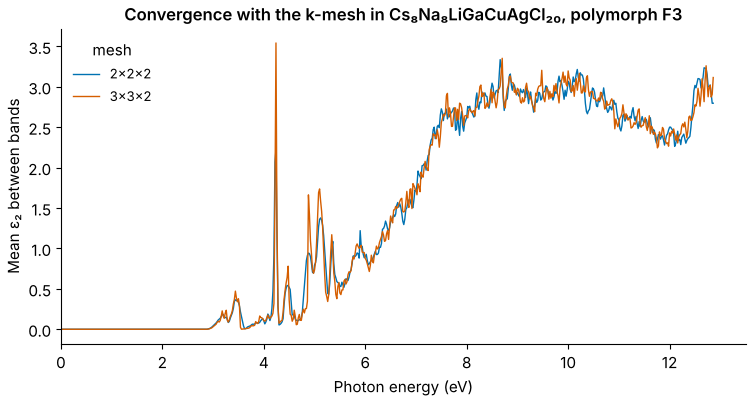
Ordering F3-125 (P1). The mean ε₂ of transitions between bands on each k-mesh, as calculated, with no shift and no further smoothing.

#### The gap

The band edges were sought on the finer mesh and in a further run at the held density, at Γ and at the band edges' own points. These are VASP's levels in eV round the gap, where the edges and the least direct gap lie.

```
 k-point     2 :       0.0000    0.0000    0.5000
  band No.  band energies     occupation
    156       1.8946      2.00000
    157       1.9947      2.00000
    158       4.9715      0.00000
    159       5.2055      0.00000
 k-point     1 :       0.0000    0.0000    0.0000
  band No.  band energies     occupation
    156       1.8948      2.00000
    157       1.9942      2.00000
    158       4.8577      0.00000
    159       5.1154      0.00000
```

So r²SCAN+rVV10 has the valence top at (0, 0, 0.5) and the conduction bottom at Γ, and its gap is 4.8577 − 1.9947 = 2.863 eV. The least direct gap is 2.864 eV, at Γ.

A semilocal functional tends to make gaps too narrow, so the levels were calculated again in the hybrid HSE06. A gap needs fewer k-points than a spectrum does. It was run at 500 eV on a 2×2×2 mesh, with the band edges' own points added at no weight where the mesh lacks them. r²SCAN was run first with the same settings and no rVV10, to give the starting orbitals and a gap to compare with.

```
 k-point     5 :       0.0000    0.0000    0.5000
  band No.  band energies     occupation
    156       1.9313      2.00000
    157       2.0310      2.00000
    158       5.0461      0.00000
    159       5.2710      0.00000
 k-point     1 :       0.0000    0.0000    0.0000
  band No.  band energies     occupation
    156       1.9316      2.00000
    157       2.0306      2.00000
    158       4.9458      0.00000
    159       5.1812      0.00000
```

Its gap is 4.9458 − 2.0310 = 2.915 eV, and its least direct gap among these few points 2.915 eV. The hybrid then took these settings and cycles.

```
ENCUT = 500
NBANDS = 184
GGA = PE
LHFCALC = True
HFSCREEN = 0.20787
PRECFOCK = Fast
```

```
       N       E                     dE             d eps       ncg     rms          rms(c)
DAV:   1    -0.165644619572E+03   -0.16564E+03   -0.44442E+00  3816   0.104E+01    0.335E+01
DAV:   2    -0.165688706997E+03   -0.44087E-01   -0.45437E-01  4096   0.320E+00    0.284E+01
DAV:   3    -0.165683431276E+03    0.52757E-02   -0.38421E-02  4568   0.101E+00    0.229E+01
DAV:   4    -0.165681392279E+03    0.20390E-02   -0.94326E-03  3840   0.437E-01    0.175E+01
DAV:   5    -0.165680812477E+03    0.57980E-03   -0.22146E-03  2560   0.243E-01    0.134E+01
DAV:   6    -0.165680785753E+03    0.26724E-04   -0.15646E-03  2384   0.154E-01    0.102E+01
DAV:   7    -0.165680895069E+03   -0.10932E-03   -0.69091E-04  1968   0.110E-01
   1 F= -.16568090E+03 E0= -.16568090E+03  d E =-.656005E-65
```

These are its levels at every point that was run.

```
 k-point     1 :       0.0000    0.0000    0.0000
  band No.  band energies     occupation
    156       0.7225      2.00000
    157       0.8323      2.00000
    158       5.1377      0.00000
    159       5.4544      0.00000
 k-point     2 :       0.5000    0.0000    0.0000
  band No.  band energies     occupation
    156       0.7279      2.00000
    157       0.8113      2.00000
    158       5.4201      0.00000
    159       5.5707      0.00000
 k-point     3 :       0.0000    0.5000    0.0000
  band No.  band energies     occupation
    156       0.7202      2.00000
    157       0.8314      2.00000
    158       5.3233      0.00000
    159       5.6959      0.00000
 k-point     4 :       0.5000    0.5000    0.0000
  band No.  band energies     occupation
    156       0.7291      2.00000
    157       0.8105      2.00000
    158       5.4336      0.00000
    159       5.8173      0.00000
 k-point     5 :       0.0000    0.0000    0.5000
  band No.  band energies     occupation
    156       0.7219      2.00000
    157       0.8334      2.00000
    158       5.2863      0.00000
    159       5.5420      0.00000
 k-point     6 :       0.5000    0.0000    0.5000
  band No.  band energies     occupation
    156       0.7278      2.00000
    157       0.8109      2.00000
    158       5.4636      0.00000
    159       5.5796      0.00000
 k-point     7 :       0.0000    0.5000    0.5000
  band No.  band energies     occupation
    156       0.7204      2.00000
    157       0.8316      2.00000
    158       5.4011      0.00000
    159       5.6578      0.00000
 k-point     8 :       0.5000    0.5000    0.5000
  band No.  band energies     occupation
    156       0.7289      2.00000
    157       0.8103      2.00000
    158       5.4304      0.00000
    159       5.8036      0.00000
```

The valence top lies at (0, 0, 0.5) and the conduction bottom at Γ, so the gap is 5.1377 − 0.8334 = 4.304 eV. Among these points the least direct gap is 4.305 eV, at Γ. At the same settings the hybrid thus changes the gap by +1.389 eV. Those settings, with no rVV10, a lower cutoff and fewer points, take the gap from r²SCAN+rVV10's 2.863 to 2.915 eV, which no error bar here covers. Against the gap of the spectrum's own bands, HSE06's lies 4.3043 − 2.8630 = 1.4413 eV higher. Moving all their empty levels up by that puts their least direct gap at 2.864 + 1.441 = 4.30 eV.

For an error bar both were run again on a 2×2×1 mesh. First r²SCAN, then HSE06:

```
 k-point     5 :       0.0000    0.0000    0.5000
  band No.  band energies     occupation
    156       1.9312      2.00000
    157       2.0308      2.00000
    158       5.0457      0.00000
    159       5.2705      0.00000
 k-point     1 :       0.0000    0.0000    0.0000
  band No.  band energies     occupation
    156       1.9314      2.00000
    157       2.0303      2.00000
    158       4.9458      0.00000
    159       5.1803      0.00000
```

```
 k-point     5 :       0.0000    0.0000    0.5000
  band No.  band energies     occupation
    156       0.7215      2.00000
    157       0.8331      2.00000
    158       5.2857      0.00000
    159       5.5414      0.00000
 k-point     1 :       0.0000    0.0000    0.0000
  band No.  band energies     occupation
    156       0.7219      2.00000
    157       0.8317      2.00000
    158       5.1382      0.00000
    159       5.4538      0.00000
```

Here the gaps are 4.9458 − 2.0308 = 2.915 eV and 5.1382 − 0.8331 = 4.305 eV, so the hybrid's change is +1.390 eV. HSE06's gaps on the two meshes differ by |4.3043 − 4.3051| = 0.0008 eV.

Spin–orbit coupling was left out, since no p, d or f shell of arsenic or a heavier element makes up 5% of either band edge.

#### Which transitions are allowed

A transition's oscillator strength along an axis is f = ΔE |r|² / (ħ²/2m), with r the dipole between its two states, read from VASP's file WAVEDER. It is added up over degenerate levels, for one spin. ħ²/2m is 3.810 eV Å². Here and below, physical constants are CODATA's. V1 is the highest filled band and C1 the lowest empty one. Here a transition counts as allowed if f reaches 0.05 along some axis, as forbidden if it stays under 0.001, and as weak in between. These are the lowest at the points of the further run, among those from at most the 11 highest filled bands to at most the 7 lowest empty ones, with r²SCAN+rVV10's own energies.

At Γ:

| ΔE (eV) | From | To | r² along x, y, z (Å²) | f along x | f along y | f along z | Kind |
| --- | --- | --- | --- | --- | --- | --- | --- |
| 2.864 | V1 (Cu d 91%) | C1 (Cl s 24%, Cs s 21%, Ag s 18% and Cl p 11%) | 0.0648, 0.0130, 0.0001 | 0.0487 | 0.0098 | 0.0001 | weak |
| 2.963 | V2 (Cu d 92%) | C1 (Cl s 24%, Cs s 21%, Ag s 18% and Cl p 11%) | 0.0000, 0.1016, 0.0025 | 0.0000 | 0.0790 | 0.0019 | allowed |
| 3.039 | V3 (Cu d 92%) | C1 (Cl s 24%, Cs s 21%, Ag s 18% and Cl p 11%) | 0.0217, 0.0270, 0.1439 | 0.0173 | 0.0215 | 0.1148 | allowed |
| 3.121 | V1 (Cu d 91%) | C2 (Ga p 42%, Cl p 19% and Cs d 15%) | 0.0000, 0.0002, 0.0009 | 0.0000 | 0.0001 | 0.0007 | forbidden |
| 3.221 | V2 (Cu d 92%) | C2 (Ga p 42%, Cl p 19% and Cs d 15%) | 0.0015, 0.0020, 0.0005 | 0.0013 | 0.0017 | 0.0004 | weak |
| 3.249 | V4 (Cu d 96%) | C1 (Cl s 24%, Cs s 21%, Ag s 18% and Cl p 11%) | 0.0001, 0.0006, 0.0000 | 0.0001 | 0.0005 | 0.0000 | forbidden |
| 3.281 | V5 (Cu d 96%) | C1 (Cl s 24%, Cs s 21%, Ag s 18% and Cl p 11%) | 0.0000, 0.0004, 0.0006 | 0.0000 | 0.0003 | 0.0005 | forbidden |
| 3.297 | V3 (Cu d 92%) | C2 (Ga p 42%, Cl p 19% and Cs d 15%) | 0.0020, 0.0029, 0.0031 | 0.0017 | 0.0025 | 0.0027 | weak |
| 3.506 | V4 (Cu d 96%) | C2 (Ga p 42%, Cl p 19% and Cs d 15%) | 0.0006, 0.0003, 0.0002 | 0.0005 | 0.0003 | 0.0002 | forbidden |
| 3.538 | V5 (Cu d 96%) | C2 (Ga p 42%, Cl p 19% and Cs d 15%) | 0.0008, 0.0007, 0.0005 | 0.0007 | 0.0007 | 0.0004 | forbidden |
| 3.914 | V1 (Cu d 91%) | C3 (Cs d 26%, Ga p 25% and Cl p 17%) | 0.0093, 0.0018, 0.0003 | 0.0095 | 0.0018 | 0.0003 | weak |
| 3.991 | V1 (Cu d 91%) | C4 (Cl p 19%, Cs s 18%, Cl s 16% and Ag s 16%) | 0.0015, 0.0053, 0.0248 | 0.0015 | 0.0055 | 0.0260 | weak |

At (0, 0, 0.5):

| ΔE (eV) | From | To | r² along x, y, z (Å²) | f along x | f along y | f along z | Kind |
| --- | --- | --- | --- | --- | --- | --- | --- |
| 2.977 | V1 (Cu d 91%) | C1 (Cl p 18%, Cl s 17%, Ga p 16%, Ag s 15% and Cs s 12%) | 0.0255, 0.0086, 0.0108 | 0.0199 | 0.0067 | 0.0084 | weak |
| 3.077 | V2 (Cu d 92%) | C1 (Cl p 18%, Cl s 17%, Ga p 16%, Ag s 15% and Cs s 12%) | 0.0013, 0.0707, 0.0045 | 0.0010 | 0.0571 | 0.0036 | allowed |
| 3.154 | V3 (Cu d 92%) | C1 (Cl p 18%, Cl s 17%, Ga p 16%, Ag s 15% and Cs s 12%) | 0.0168, 0.0191, 0.0414 | 0.0139 | 0.0158 | 0.0342 | weak |
| 3.211 | V1 (Cu d 91%) | C2 (Ga p 23%, Cl p 20% and Ag s 12%) | 0.0170, 0.0058, 0.0015 | 0.0144 | 0.0049 | 0.0013 | weak |
| 3.311 | V2 (Cu d 92%) | C2 (Ga p 23%, Cl p 20% and Ag s 12%) | 0.0006, 0.0163, 0.0061 | 0.0005 | 0.0141 | 0.0053 | weak |
| 3.362 | V4 (Cu d 96%) | C1 (Cl p 18%, Cl s 17%, Ga p 16%, Ag s 15% and Cs s 12%) | 0.0000, 0.0005, 0.0005 | 0.0000 | 0.0004 | 0.0005 | forbidden |
| 3.388 | V3 (Cu d 92%) | C2 (Ga p 23%, Cl p 20% and Ag s 12%) | 0.0156, 0.0244, 0.0619 | 0.0138 | 0.0217 | 0.0551 | allowed |
| 3.395 | V5 (Cu d 96%) | C1 (Cl p 18%, Cl s 17%, Ga p 16%, Ag s 15% and Cs s 12%) | 0.0004, 0.0015, 0.0005 | 0.0003 | 0.0013 | 0.0004 | weak |
| 3.596 | V4 (Cu d 96%) | C2 (Ga p 23%, Cl p 20% and Ag s 12%) | 0.0008, 0.0010, 0.0000 | 0.0007 | 0.0010 | 0.0000 | forbidden |
| 3.629 | V5 (Cu d 96%) | C2 (Ga p 23%, Cl p 20% and Ag s 12%) | 0.0003, 0.0001, 0.0001 | 0.0003 | 0.0001 | 0.0001 | forbidden |
| 3.654 | V1 (Cu d 91%) | C3 (Cs s 25%, Cl s 24%, Na s 12%, Cl p 11% and Cu s 10%) | 0.0332, 0.0000, 0.0124 | 0.0318 | 0.0000 | 0.0119 | weak |
| 3.754 | V2 (Cu d 92%) | C3 (Cs s 25%, Cl s 24%, Na s 12%, Cl p 11% and Cu s 10%) | 0.0021, 0.0291, 0.0022 | 0.0020 | 0.0287 | 0.0022 | weak |

The lowest transition, at Γ, goes from Cu d 91% to Cl s 24%, Cs s 21%, Ag s 18% and Cl p 11%. It is weak, with f = 0.049 along x. The lowest allowed one at the points listed lies 0.099 eV higher, at Γ.

#### The spectrum

These are rows of VASP's imaginary part, every 0.1 eV and then every 0.5, on the 3×3×2 mesh, from just under the gap, before any shift.

```
  frequency dependent IMAGINARY DIELECTRIC FUNCTION (independent particle, no local field effects) density-density
     E(ev)      X         Y         Z        XY        YZ        ZX
    2.600000    0.000000    0.000000    0.000000    0.000000    0.000000    0.000000
    2.700000    0.000000    0.000000    0.000000    0.000000    0.000000    0.000000
    2.800000    0.000000    0.000000    0.000000    0.000000    0.000000    0.000000
    2.900000    0.004227    0.001044    0.000413    0.001938   -0.000379   -0.000709
    3.000000    0.060830    0.023745    0.007483    0.027211   -0.007558   -0.011867
    3.100000    0.063971    0.184829    0.069991    0.052411   -0.059295   -0.036115
    3.200000    0.060702    0.159834    0.219648    0.072232   -0.116411   -0.091542
    3.300000    0.069057    0.137938    0.055407    0.070265   -0.074457   -0.042656
    3.400000    0.082184    0.350177    0.516157    0.132947   -0.367109   -0.187814
    3.500000    0.083472    0.361800    0.637528    0.159027   -0.447903   -0.211286
    3.600000    0.004404    0.004193    0.002681   -0.002437    0.002378   -0.001352
    3.700000    0.017198    0.009782    0.013970   -0.002159    0.004379   -0.000473
    3.800000    0.042040    0.026297    0.062703   -0.011090   -0.012182    0.004266
    3.900000    0.082515    0.088081    0.095682   -0.001133   -0.037567   -0.038247
    4.000000    0.096581    0.121201    0.107690   -0.012436   -0.022046   -0.050920
    4.100000    0.123220    0.188436    0.113456    0.023151    0.016711   -0.020816
    4.200000    0.102127    0.427791    0.414879   -0.006073   -0.327575    0.029629
    4.300000    0.052890    0.056207    0.104555    0.007637    0.003554    0.020575
    4.400000    0.334368    0.448704    0.375391   -0.142510   -0.281248    0.143099
    4.500000    0.201536    0.333228    0.493159   -0.045448   -0.144132    0.065021
    4.600000    0.193770    0.272054    0.270338   -0.025101    0.017860    0.073263
    4.700000    0.138251    0.208025    0.267988   -0.030129    0.033412    0.013428
    4.800000    0.119396    0.256468    0.173349    0.003902    0.054697    0.040026
    4.900000    2.210853    0.312680    0.751573   -0.237663    0.325381   -0.773649
    5.000000    0.994358    0.472868    0.722836    0.017431    0.341358   -0.124193
    5.100000    1.124264    1.639590    2.455921    0.641286    1.526611    0.581401
    5.200000    0.737629    0.543235    0.761712    0.118616    0.501197    0.059024
    5.300000    0.588835    0.624457    0.933425    0.280012    0.087378    0.069377
    5.400000    0.398195    0.552302    0.819133    0.108588   -0.364721   -0.156078
    5.500000    0.522822    0.362578    0.377468   -0.089719    0.112554    0.006401
    5.600000    0.953666    0.490025    0.463694   -0.045858    0.110781    0.032061
    5.700000    0.765279    0.699243    0.637414   -0.048647    0.273392    0.026729
    5.800000    1.053739    0.935914    0.789399   -0.139902    0.387544    0.059784
    5.900000    1.223870    0.889165    0.871622   -0.029432    0.437505    0.116525
    6.000000    0.887851    0.876740    0.882995    0.135690    0.334324    0.062221
    6.100000    0.832927    0.847468    0.630324    0.146245    0.137446    0.063518
    6.200000    0.907102    1.062067    0.831436    0.141895   -0.006279    0.057100
    6.300000    0.977369    1.270598    1.127291    0.234337   -0.211852   -0.104788
    6.400000    1.049831    1.067712    1.175272    0.039419   -0.023682    0.149265
    6.500000    1.393456    1.288058    1.322403    0.152222   -0.098465   -0.026438
    6.600000    1.852781    1.311985    1.435478   -0.048417    0.002465   -0.019422
    6.700000    2.249931    1.228797    1.404729    0.009722    0.073854   -0.116091
    6.800000    1.797196    1.398838    1.542889   -0.157896    0.004118   -0.023452
    6.900000    1.873190    1.943786    1.556650   -0.163140    0.061577    0.106900
    7.000000    1.957881    1.650346    1.593903   -0.194457   -0.089302   -0.089392
    7.100000    2.201237    1.899902    1.681405   -0.194010   -0.037210    0.047232
    7.200000    1.984702    2.044863    1.887891   -0.080355   -0.350504    0.011795
    7.300000    2.094745    2.325975    2.256506   -0.074707   -0.399746    0.012576
    7.400000    2.334893    2.407219    2.320124   -0.091918    0.064677    0.015289
    7.500000    2.524774    2.528671    2.608597   -0.132811   -0.440868   -0.055656
    7.600000    2.462170    2.943228    3.299568    0.027874   -0.250055   -0.092534
    7.700000    2.748744    2.392272    2.256854   -0.116721   -0.035787    0.039424
    7.800000    2.556735    2.669034    2.403420   -0.115258    0.040060   -0.099768
    7.900000    2.733501    2.721638    2.730261   -0.116936    0.188131   -0.046530
    8.000000    2.699684    2.651072    2.625111   -0.112355    0.131465   -0.104758
    8.100000    2.417948    2.737659    2.867889    0.100636    0.051282    0.055317
    8.200000    2.575838    2.836245    2.780368    0.093969    0.020921    0.040837
    8.300000    2.720657    2.879263    2.977779    0.068533    0.116028   -0.002364
    8.400000    2.622996    2.855103    2.935617    0.043328   -0.058608   -0.194163
    8.500000    2.719442    2.778647    2.781493   -0.004699    0.149273    0.046487
    8.600000    2.569596    2.872112    2.936825   -0.040499    0.016180   -0.148110
    8.700000    2.788684    3.695489    3.917899    0.113482   -0.874014   -0.096178
    8.800000    2.971774    2.895158    2.931821   -0.148143    0.093200   -0.010072
    8.900000    2.792042    3.210148    3.099980   -0.029317    0.004389    0.165894
    9.000000    3.176887    2.876583    3.024888    0.058084    0.060993    0.008948
    9.100000    2.801551    3.027285    2.827338    0.059200    0.185410   -0.006619
    9.200000    3.024612    2.829341    2.839356    0.018639    0.109548   -0.005227
    9.300000    2.699112    2.984772    2.621495   -0.034706    0.119782    0.073708
    9.400000    2.967093    3.058801    3.020771   -0.117586    0.000105    0.021615
    9.500000    2.970580    3.019980    2.691275   -0.128769    0.012385   -0.082044
    9.600000    2.995190    2.980864    2.970110   -0.011906    0.115492   -0.045210
    9.700000    2.911190    3.041375    2.596786   -0.225298   -0.003641    0.009185
    9.800000    2.855550    2.840153    2.894247   -0.035869    0.081528   -0.018896
    9.900000    3.265340    3.045675    3.236457   -0.087566    0.117822   -0.171181
   10.000000    3.530302    3.261333    2.890812   -0.061599    0.140526   -0.036001
   10.100000    2.879922    3.224562    3.099811   -0.099226    0.200375    0.053490
   10.200000    2.867270    3.019718    3.253369   -0.177730    0.203686   -0.065219
   10.300000    3.294246    2.938578    2.981059   -0.236688    0.219217    0.062329
   10.400000    2.915981    2.877482    3.035712   -0.207616    0.182305    0.051209
   10.500000    3.125542    2.701684    2.708960   -0.229660    0.249057    0.114392
   10.600000    3.068817    2.826633    2.873139   -0.260038    0.171926   -0.035199
   10.700000    3.052201    2.630540    2.716628   -0.250824    0.273282   -0.003841
   10.800000    2.949600    2.725082    2.740913   -0.156804    0.202088    0.072039
   10.900000    2.957381    2.510196    2.640128   -0.112211   -0.031372   -0.029981
   11.000000    2.705597    2.515624    2.402149   -0.044640   -0.014751    0.086386
   11.100000    2.829853    2.639562    2.484483   -0.124281   -0.078464    0.076171
   11.200000    2.657084    2.536345    2.664986   -0.007179   -0.197788    0.139518
   11.300000    2.703035    2.505919    2.607663   -0.075032   -0.037634    0.129362
   11.400000    2.867799    2.718061    2.741262   -0.001791    0.036362    0.094469
   11.500000    2.637861    2.552836    2.470571   -0.093082   -0.149619   -0.004957
   11.600000    2.831422    2.552435    2.658725   -0.050277   -0.188444    0.110637
   11.700000    2.543044    2.591300    2.220257   -0.157392   -0.152120    0.072038
   11.800000    2.586224    2.523129    2.320108   -0.019828   -0.060863   -0.038487
   11.900000    2.331705    2.352785    2.247784   -0.150033   -0.228736    0.082774
   12.000000    2.568122    2.546985    2.313803   -0.206539   -0.230026    0.210477
   12.100000    2.419449    2.480930    2.393346    0.044433   -0.173790    0.143954
   12.200000    2.275758    2.485210    2.519563   -0.113129    0.045088    0.202463
   12.300000    2.508034    2.507695    2.779438   -0.045570   -0.164531    0.054305
   12.400000    2.309834    2.742682    2.853380    0.102469    0.264661    0.074873
   12.500000    2.374604    2.822181    3.179953    0.175354    0.526004    0.058856
   12.600000    2.533091    2.893355    2.802081    0.143149    0.290092    0.106238
   12.700000    3.112294    3.057547    3.053009    0.263604   -0.135132   -0.248336
   12.800000    2.986023    3.070222    3.151835    0.146930   -0.048555   -0.037578
   13.000000    2.670033    2.660542    2.625797    0.225599   -0.078084   -0.266362
   13.500000    2.557446    2.396658    2.539951   -0.022673    0.101959    0.026068
   14.000000    2.535647    2.519057    2.374091    0.076438   -0.203638   -0.173267
   14.500000    2.132755    2.590329    2.523203    0.144136   -0.132547   -0.076919
   15.000000    2.370473    2.390213    2.473765   -0.012890    0.037802   -0.002858
   15.500000    2.137859    2.320517    2.470407    0.114561   -0.105712    0.093760
   16.000000    1.931304    1.770145    1.855459   -0.050533    0.193376    0.024909
   16.500000    1.429865    1.294659    1.349023    0.016933    0.071529    0.019064
   17.000000    1.114887    1.064842    1.116227    0.025739    0.024421    0.000124
   17.500000    1.189832    1.041918    1.059515   -0.000953   -0.075783   -0.012305
   18.000000    1.087886    1.007084    0.972373   -0.067176   -0.057017    0.059443
   18.500000    0.976143    0.966091    1.058726    0.019541    0.078920    0.089884
   19.000000    0.865369    0.842881    0.781159    0.014521    0.007800    0.003479
   19.500000    0.683211    0.689102    0.706136   -0.013791    0.006822   -0.011928
   20.000000    0.616368    0.650416    0.655147    0.017424    0.016996    0.008189
   20.500000    0.470316    0.440554    0.488078   -0.009311   -0.018186   -0.011053
```

Every transition under 30 eV was moved up by the 1.441 eV that brings the gap to HSE06's, with its dipole kept, and ε₁ was found again. That takes the mean static permittivity from 2.90 to 2.65, with principal values from 2.64 to 2.66.

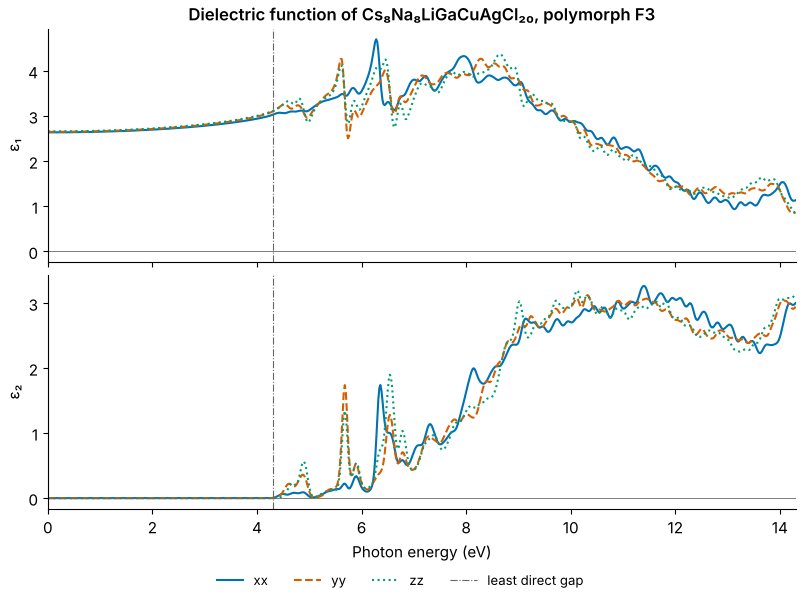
Ordering F3-125 (P1). The real (top) and imaginary (bottom) diagonal parts of the dielectric tensor from independent transitions in r²SCAN+rVV10, moved up by 1.44 eV to HSE06's gap, smoothed by 0.05 eV.

The table gives the tensor that results, in the axes above, each value as a mean over 0.02 eV. The complex index is n + ik = √ε, the absorption coefficient is α = 4πk/λ, and the reflectance face on is |(√ε − 1)/(√ε + 1)|². In the table n, k and α are those of the mean of the tensor's diagonal, and R is the mean over its three principal polarisations.

| Energy (eV) | ε₁ xx | ε₁ yy | ε₁ zz | ε₁ xy | ε₁ xz | ε₁ yz | ε₂ xx | ε₂ yy | ε₂ zz | ε₂ xy | ε₂ xz | ε₂ yz | n | k | α (1/µm) | R (%) |
| --- | --- | --- | --- | --- | --- | --- | --- | --- | --- | --- | --- | --- | --- | --- | --- | --- |
| 0.0 | 2.64 | 2.65 | 2.66 | 0.00 | 0.00 | 0.00 | 0.00 | 0.00 | 0.00 | 0.00 | 0.00 | 0.00 | 1.628 | 0.000 | 0.00 | 5.7 |
| 0.5 | 2.64 | 2.65 | 2.66 | 0.00 | 0.00 | 0.00 | 0.00 | 0.00 | 0.00 | 0.00 | 0.00 | 0.00 | 1.629 | 0.000 | 0.00 | 5.7 |
| 1.0 | 2.65 | 2.66 | 2.67 | 0.00 | 0.00 | 0.00 | 0.00 | 0.00 | 0.00 | 0.00 | 0.00 | 0.00 | 1.632 | 0.000 | 0.00 | 5.8 |
| 1.5 | 2.67 | 2.68 | 2.69 | 0.00 | 0.00 | 0.00 | 0.00 | 0.00 | 0.00 | 0.00 | 0.00 | 0.00 | 1.638 | 0.000 | 0.00 | 5.9 |
| 2.0 | 2.70 | 2.71 | 2.72 | 0.00 | 0.00 | 0.00 | 0.00 | 0.00 | 0.00 | 0.00 | 0.00 | 0.00 | 1.647 | 0.000 | 0.00 | 6.0 |
| 2.5 | 2.74 | 2.75 | 2.76 | 0.00 | 0.00 | -0.01 | 0.00 | 0.00 | 0.00 | 0.00 | 0.00 | 0.00 | 1.659 | 0.000 | 0.00 | 6.1 |
| 3.0 | 2.78 | 2.81 | 2.82 | 0.01 | 0.00 | -0.01 | 0.00 | 0.00 | 0.00 | 0.00 | 0.00 | 0.00 | 1.674 | 0.000 | 0.00 | 6.4 |
| 3.4 | 2.84 | 2.86 | 2.88 | 0.01 | -0.01 | -0.02 | 0.00 | 0.00 | 0.00 | 0.00 | 0.00 | 0.00 | 1.691 | 0.000 | 0.00 | 6.6 |
| 3.5 | 2.85 | 2.88 | 2.89 | 0.01 | -0.01 | -0.02 | 0.00 | 0.00 | 0.00 | 0.00 | 0.00 | 0.00 | 1.695 | 0.000 | 0.00 | 6.7 |
| 3.6 | 2.87 | 2.90 | 2.91 | 0.01 | -0.01 | -0.02 | 0.00 | 0.00 | 0.00 | 0.00 | 0.00 | 0.00 | 1.700 | 0.000 | 0.00 | 6.7 |
| 3.7 | 2.88 | 2.92 | 2.93 | 0.01 | -0.01 | -0.02 | 0.00 | 0.00 | 0.00 | 0.00 | 0.00 | 0.00 | 1.706 | 0.000 | 0.00 | 6.8 |
| 3.8 | 2.90 | 2.94 | 2.95 | 0.01 | -0.01 | -0.03 | 0.00 | 0.00 | 0.00 | 0.00 | 0.00 | 0.00 | 1.712 | 0.000 | 0.00 | 6.9 |
| 3.9 | 2.92 | 2.96 | 2.98 | 0.01 | -0.01 | -0.03 | 0.00 | 0.00 | 0.00 | 0.00 | 0.00 | 0.00 | 1.718 | 0.000 | 0.00 | 7.0 |
| 4.0 | 2.94 | 2.99 | 3.00 | 0.02 | -0.02 | -0.04 | 0.00 | 0.00 | 0.00 | 0.00 | 0.00 | 0.00 | 1.725 | 0.000 | 0.00 | 7.1 |
| 4.1 | 2.96 | 3.02 | 3.03 | 0.02 | -0.02 | -0.04 | 0.00 | 0.00 | 0.00 | 0.00 | 0.00 | 0.00 | 1.733 | 0.000 | 0.00 | 7.2 |
| 4.2 | 2.99 | 3.05 | 3.07 | 0.03 | -0.02 | -0.05 | 0.00 | 0.00 | 0.00 | 0.00 | 0.00 | 0.00 | 1.743 | 0.000 | 0.00 | 7.3 |
| 4.3 | 3.03 | 3.10 | 3.11 | 0.04 | -0.03 | -0.07 | 0.00 | 0.00 | 0.00 | 0.00 | 0.00 | 0.00 | 1.754 | 0.000 | 0.00 | 7.5 |
| 4.4 | 3.08 | 3.17 | 3.17 | 0.06 | -0.05 | -0.09 | 0.03 | 0.01 | 0.00 | 0.01 | 0.00 | 0.00 | 1.772 | 0.004 | 0.16 | 7.7 |
| 4.5 | 3.06 | 3.28 | 3.26 | 0.06 | -0.07 | -0.14 | 0.08 | 0.09 | 0.02 | 0.04 | -0.02 | -0.02 | 1.789 | 0.017 | 0.79 | 8.0 |
| 4.6 | 3.10 | 3.29 | 3.36 | 0.08 | -0.09 | -0.18 | 0.04 | 0.28 | 0.14 | 0.07 | -0.06 | -0.11 | 1.804 | 0.043 | 2.00 | 8.2 |
| 4.7 | 3.10 | 3.18 | 3.14 | 0.01 | 0.00 | -0.07 | 0.12 | 0.18 | 0.40 | 0.12 | -0.14 | -0.21 | 1.773 | 0.066 | 3.13 | 7.9 |
| 4.8 | 3.11 | 3.25 | 3.48 | 0.02 | -0.08 | -0.22 | 0.06 | 0.27 | 0.22 | 0.09 | -0.09 | -0.20 | 1.812 | 0.051 | 2.50 | 8.4 |
| 4.9 | 3.10 | 3.00 | 3.06 | -0.08 | 0.09 | 0.11 | 0.11 | 0.39 | 0.68 | 0.18 | -0.24 | -0.48 | 1.751 | 0.112 | 5.58 | 8.0 |
| 5.0 | 3.13 | 2.97 | 2.84 | -0.14 | 0.16 | 0.28 | 0.00 | 0.00 | 0.00 | 0.00 | 0.00 | 0.00 | 1.725 | 0.001 | 0.03 | 7.1 |
| 5.1 | 3.22 | 3.18 | 3.15 | -0.08 | 0.08 | 0.09 | 0.01 | 0.01 | 0.01 | 0.00 | 0.00 | 0.01 | 1.784 | 0.003 | 0.14 | 7.9 |
| 5.2 | 3.29 | 3.31 | 3.29 | -0.07 | 0.05 | 0.02 | 0.04 | 0.02 | 0.08 | 0.00 | 0.00 | -0.01 | 1.816 | 0.013 | 0.67 | 8.4 |
| 5.3 | 3.32 | 3.42 | 3.38 | -0.04 | 0.03 | -0.05 | 0.09 | 0.07 | 0.08 | -0.03 | -0.03 | 0.00 | 1.838 | 0.022 | 1.18 | 8.7 |
| 5.4 | 3.36 | 3.50 | 3.44 | -0.07 | 0.07 | -0.04 | 0.12 | 0.17 | 0.14 | 0.02 | -0.04 | -0.09 | 1.853 | 0.039 | 2.11 | 9.0 |
| 5.5 | 3.43 | 3.73 | 3.64 | -0.04 | 0.11 | -0.17 | 0.17 | 0.15 | 0.11 | -0.06 | -0.10 | 0.04 | 1.897 | 0.037 | 2.09 | 9.6 |
| 5.6 | 3.46 | 4.22 | 4.11 | -0.16 | 0.16 | -0.69 | 0.13 | 0.20 | 0.16 | 0.07 | 0.01 | -0.07 | 1.983 | 0.041 | 2.33 | 10.8 |
| 5.7 | 3.21 | 0.77 | 1.49 | 0.28 | -0.14 | 2.30 | 0.23 | 2.30 | 1.76 | -0.29 | 0.21 | -1.86 | 1.439 | 0.496 | 28.67 | 17.8 |
| 5.8 | 3.64 | 3.07 | 3.25 | -0.03 | 0.05 | 0.49 | 0.11 | 0.09 | 0.13 | -0.01 | 0.04 | -0.01 | 1.823 | 0.030 | 1.77 | 8.5 |
| 5.9 | 3.62 | 3.08 | 3.41 | 0.04 | -0.06 | 0.57 | 0.44 | 0.74 | 0.73 | -0.17 | 0.14 | -0.42 | 1.844 | 0.173 | 10.33 | 9.4 |
| 6.0 | 3.56 | 3.05 | 3.22 | 0.07 | -0.07 | 0.60 | 0.10 | 0.11 | 0.11 | 0.00 | 0.05 | -0.03 | 1.810 | 0.029 | 1.75 | 8.3 |
| 6.1 | 3.81 | 3.31 | 3.57 | 0.07 | -0.09 | 0.52 | 0.05 | 0.05 | 0.09 | 0.01 | 0.01 | 0.01 | 1.887 | 0.016 | 1.00 | 9.4 |
| 6.2 | 4.17 | 3.63 | 3.81 | 0.06 | -0.15 | 0.56 | 0.17 | 0.22 | 0.19 | 0.02 | 0.02 | 0.04 | 1.968 | 0.049 | 3.10 | 10.6 |
| 6.3 | 6.01 | 3.74 | 4.40 | -0.22 | -0.89 | 0.84 | 0.30 | 0.33 | 0.39 | 0.02 | -0.02 | 0.15 | 2.173 | 0.079 | 5.02 | 13.3 |
| 6.4 | 2.96 | 3.84 | 3.95 | 0.38 | 0.61 | 0.61 | 1.33 | 0.32 | 0.61 | -0.10 | -0.41 | 0.34 | 1.903 | 0.199 | 12.88 | 10.6 |
| 6.5 | 3.48 | 4.19 | 4.55 | 0.45 | 0.57 | 0.79 | 0.96 | 1.29 | 1.85 | 0.47 | 0.38 | 1.25 | 2.046 | 0.334 | 22.03 | 12.8 |
| 6.6 | 3.14 | 2.81 | 2.40 | -0.25 | -0.13 | -0.57 | 0.99 | 1.09 | 1.74 | 0.41 | 0.19 | 0.87 | 1.710 | 0.372 | 24.90 | 10.1 |
| 6.7 | 3.33 | 3.37 | 3.25 | 0.01 | -0.01 | -0.42 | 0.37 | 0.30 | 0.37 | 0.06 | 0.04 | 0.02 | 1.823 | 0.095 | 6.48 | 8.6 |
| 6.8 | 3.34 | 3.16 | 2.75 | -0.33 | -0.13 | -0.44 | 0.70 | 0.89 | 1.34 | 0.32 | 0.07 | 0.17 | 1.778 | 0.275 | 18.97 | 9.1 |
| 6.9 | 3.73 | 3.50 | 3.15 | -0.23 | 0.07 | 0.11 | 0.51 | 0.52 | 0.53 | -0.07 | -0.01 | 0.09 | 1.865 | 0.139 | 9.73 | 9.3 |
| 7.0 | 3.89 | 3.66 | 3.43 | -0.05 | 0.08 | 0.13 | 0.66 | 0.41 | 0.39 | -0.06 | 0.03 | 0.04 | 1.916 | 0.127 | 9.01 | 10.0 |
| 7.1 | 3.77 | 3.90 | 3.72 | -0.10 | 0.06 | 0.22 | 0.87 | 0.59 | 0.55 | -0.07 | -0.01 | 0.20 | 1.956 | 0.171 | 12.31 | 10.8 |
| 7.2 | 3.92 | 3.89 | 3.68 | -0.07 | 0.07 | 0.04 | 0.87 | 0.89 | 0.91 | -0.08 | -0.04 | 0.47 | 1.971 | 0.226 | 16.47 | 11.3 |
| 7.3 | 3.71 | 3.69 | 3.65 | 0.12 | 0.07 | -0.05 | 1.20 | 0.95 | 0.93 | -0.10 | 0.24 | 0.43 | 1.938 | 0.265 | 19.59 | 11.1 |
| 7.4 | 3.52 | 3.74 | 3.54 | 0.17 | -0.07 | -0.28 | 0.93 | 0.88 | 1.04 | 0.03 | 0.16 | 0.51 | 1.913 | 0.248 | 18.63 | 10.7 |
| 7.5 | 3.71 | 3.79 | 3.47 | 0.02 | -0.06 | -0.33 | 0.76 | 0.76 | 0.78 | 0.18 | 0.07 | 0.12 | 1.923 | 0.199 | 15.11 | 10.4 |
| 7.6 | 3.91 | 3.94 | 3.85 | -0.06 | -0.04 | -0.40 | 0.84 | 0.89 | 0.74 | 0.19 | -0.02 | 0.11 | 1.985 | 0.207 | 15.97 | 11.3 |
| 7.7 | 4.03 | 3.91 | 4.01 | -0.07 | -0.12 | -0.40 | 1.06 | 1.06 | 0.90 | 0.07 | 0.02 | 0.04 | 2.011 | 0.251 | 19.55 | 11.9 |
| 7.8 | 4.05 | 3.78 | 3.87 | -0.21 | 0.13 | -0.07 | 1.00 | 1.29 | 1.23 | 0.25 | -0.08 | -0.17 | 1.997 | 0.293 | 23.18 | 12.0 |
| 7.9 | 4.30 | 3.96 | 3.94 | -0.11 | -0.14 | -0.12 | 1.19 | 1.12 | 1.05 | 0.10 | 0.13 | -0.06 | 2.035 | 0.275 | 22.02 | 12.4 |
| 8.0 | 4.42 | 3.93 | 3.98 | -0.30 | -0.10 | -0.05 | 1.70 | 1.36 | 1.34 | 0.05 | 0.01 | -0.07 | 2.058 | 0.356 | 28.88 | 13.1 |
| 8.1 | 4.24 | 3.90 | 3.86 | -0.19 | -0.08 | -0.08 | 1.93 | 1.24 | 1.46 | -0.09 | -0.05 | 0.04 | 2.036 | 0.379 | 31.12 | 13.0 |
| 8.2 | 3.66 | 4.18 | 3.94 | -0.26 | 0.05 | -0.08 | 1.85 | 1.20 | 1.30 | -0.10 | 0.03 | 0.03 | 2.015 | 0.360 | 29.95 | 12.6 |
| 8.3 | 3.81 | 4.33 | 3.95 | -0.12 | 0.09 | -0.20 | 1.68 | 1.52 | 1.34 | -0.27 | 0.06 | 0.13 | 2.042 | 0.370 | 31.14 | 13.0 |
| 8.4 | 3.84 | 4.02 | 4.07 | -0.11 | -0.02 | -0.33 | 1.82 | 1.93 | 1.58 | -0.23 | 0.00 | -0.06 | 2.042 | 0.436 | 37.09 | 13.5 |
| 8.5 | 3.80 | 4.13 | 4.11 | 0.01 | 0.01 | -0.18 | 1.94 | 1.84 | 1.52 | -0.23 | 0.12 | -0.20 | 2.049 | 0.431 | 37.09 | 13.6 |
| 8.6 | 3.82 | 4.20 | 4.38 | 0.07 | -0.03 | -0.29 | 2.07 | 2.13 | 1.76 | -0.18 | 0.03 | -0.19 | 2.088 | 0.476 | 41.47 | 14.5 |
| 8.7 | 3.96 | 4.21 | 4.42 | -0.03 | -0.01 | -0.07 | 2.25 | 2.09 | 2.28 | -0.13 | 0.15 | -0.40 | 2.114 | 0.522 | 45.99 | 15.2 |
| 8.8 | 3.90 | 3.91 | 3.98 | -0.01 | -0.06 | 0.22 | 2.32 | 2.38 | 2.50 | -0.10 | 0.01 | -0.12 | 2.066 | 0.581 | 51.80 | 15.2 |
| 8.9 | 3.66 | 3.85 | 4.02 | 0.11 | -0.14 | -0.17 | 2.27 | 2.19 | 2.33 | -0.09 | -0.05 | -0.26 | 2.038 | 0.555 | 50.09 | 14.5 |
| 9.0 | 3.67 | 3.81 | 3.84 | 0.16 | -0.03 | 0.23 | 2.24 | 2.49 | 3.20 | 0.01 | -0.12 | -0.37 | 2.047 | 0.645 | 58.86 | 15.7 |
| 9.1 | 3.71 | 3.50 | 3.13 | 0.01 | 0.09 | 0.24 | 2.97 | 2.67 | 2.57 | 0.00 | 0.00 | 0.17 | 1.980 | 0.690 | 63.66 | 15.3 |
| 9.2 | 3.29 | 3.71 | 3.43 | 0.14 | -0.01 | 0.20 | 2.75 | 2.94 | 2.51 | 0.08 | -0.11 | -0.11 | 1.988 | 0.688 | 64.12 | 15.4 |
| 9.3 | 3.30 | 3.25 | 3.62 | 0.01 | 0.00 | 0.14 | 2.85 | 2.79 | 2.73 | -0.18 | 0.01 | -0.02 | 1.972 | 0.706 | 66.59 | 15.5 |
| 9.4 | 3.23 | 3.30 | 3.30 | 0.09 | 0.01 | 0.03 | 2.46 | 2.71 | 2.72 | -0.01 | -0.08 | 0.09 | 1.933 | 0.681 | 64.85 | 14.7 |
| 9.5 | 2.93 | 3.41 | 3.32 | 0.19 | 0.12 | 0.05 | 2.73 | 2.70 | 2.76 | -0.04 | 0.08 | -0.18 | 1.929 | 0.707 | 68.08 | 15.1 |
| 9.6 | 3.13 | 3.28 | 3.22 | 0.09 | 0.02 | 0.09 | 2.55 | 2.73 | 2.66 | 0.15 | 0.07 | -0.02 | 1.919 | 0.689 | 67.01 | 14.7 |
| 9.7 | 3.15 | 3.18 | 3.16 | 0.01 | -0.02 | 0.06 | 2.79 | 3.00 | 3.19 | 0.14 | -0.04 | 0.13 | 1.939 | 0.772 | 75.92 | 16.0 |
| 9.8 | 2.77 | 2.89 | 2.89 | -0.03 | -0.02 | -0.02 | 2.67 | 2.69 | 2.88 | 0.15 | -0.16 | -0.06 | 1.845 | 0.744 | 73.91 | 14.7 |
| 9.9 | 3.08 | 3.03 | 2.91 | -0.15 | 0.03 | 0.09 | 2.65 | 2.99 | 2.97 | 0.10 | 0.06 | -0.04 | 1.893 | 0.758 | 76.02 | 15.4 |
| 10.0 | 2.79 | 2.75 | 2.81 | -0.10 | -0.08 | -0.02 | 2.68 | 2.97 | 2.84 | -0.04 | -0.01 | 0.03 | 1.838 | 0.769 | 77.97 | 15.0 |
| 10.1 | 2.90 | 2.92 | 2.94 | 0.00 | 0.07 | -0.17 | 2.81 | 3.08 | 3.14 | -0.06 | -0.08 | -0.24 | 1.886 | 0.798 | 81.68 | 15.8 |
| 10.2 | 2.91 | 2.66 | 2.50 | -0.15 | 0.05 | 0.27 | 2.75 | 2.70 | 2.77 | -0.06 | 0.04 | 0.09 | 1.807 | 0.759 | 78.43 | 14.6 |
| 10.3 | 2.61 | 2.66 | 2.44 | 0.11 | 0.21 | 0.07 | 2.84 | 3.28 | 3.28 | -0.09 | 0.07 | 0.03 | 1.820 | 0.861 | 89.88 | 16.3 |
| 10.4 | 2.74 | 2.28 | 2.22 | -0.06 | -0.02 | 0.10 | 2.89 | 2.96 | 3.03 | 0.14 | 0.02 | 0.08 | 1.765 | 0.838 | 88.38 | 15.5 |
| 10.5 | 2.38 | 2.42 | 2.18 | -0.07 | -0.01 | 0.19 | 2.87 | 2.92 | 2.67 | 0.02 | 0.01 | 0.06 | 1.730 | 0.815 | 86.77 | 14.8 |
| 10.6 | 2.67 | 2.36 | 2.43 | -0.09 | 0.04 | 0.12 | 2.91 | 2.90 | 3.13 | -0.02 | -0.08 | 0.09 | 1.785 | 0.835 | 89.70 | 15.6 |
| 10.7 | 2.30 | 2.38 | 2.10 | -0.11 | 0.12 | -0.02 | 2.85 | 2.87 | 2.93 | 0.04 | 0.20 | 0.11 | 1.721 | 0.837 | 90.81 | 15.1 |
| 10.8 | 2.65 | 2.35 | 2.39 | -0.14 | -0.04 | 0.01 | 2.89 | 2.93 | 2.90 | 0.01 | 0.03 | 0.00 | 1.770 | 0.821 | 89.87 | 15.2 |
| 10.9 | 2.39 | 2.40 | 2.16 | -0.12 | -0.19 | 0.12 | 3.06 | 3.06 | 2.92 | -0.17 | -0.05 | 0.07 | 1.749 | 0.862 | 95.21 | 15.7 |
| 11.0 | 2.34 | 2.24 | 2.14 | -0.01 | -0.04 | 0.15 | 2.86 | 2.98 | 2.91 | -0.06 | 0.01 | 0.13 | 1.720 | 0.847 | 94.46 | 15.2 |
| 11.1 | 2.28 | 2.11 | 2.01 | -0.09 | 0.10 | 0.03 | 2.93 | 2.98 | 2.69 | -0.04 | 0.05 | 0.08 | 1.690 | 0.848 | 95.38 | 15.0 |
| 11.2 | 2.15 | 1.92 | 2.20 | -0.12 | 0.08 | 0.05 | 3.13 | 3.02 | 2.96 | -0.05 | 0.08 | 0.24 | 1.699 | 0.893 | 101.36 | 15.9 |
| 11.3 | 2.46 | 2.04 | 2.04 | -0.20 | -0.04 | 0.02 | 3.10 | 3.16 | 2.89 | 0.10 | 0.08 | 0.15 | 1.721 | 0.885 | 101.41 | 16.0 |
| 11.4 | 1.97 | 1.91 | 1.84 | -0.20 | 0.09 | 0.10 | 3.19 | 2.98 | 2.95 | -0.08 | 0.01 | 0.11 | 1.657 | 0.917 | 105.96 | 16.1 |
| 11.5 | 1.63 | 1.75 | 1.88 | -0.06 | -0.01 | 0.10 | 2.97 | 2.97 | 2.91 | -0.12 | 0.08 | 0.14 | 1.610 | 0.917 | 106.83 | 15.8 |
| 11.6 | 1.85 | 1.72 | 1.81 | -0.19 | -0.05 | 0.03 | 3.21 | 3.04 | 3.04 | -0.18 | 0.00 | 0.16 | 1.638 | 0.945 | 111.13 | 16.6 |
| 11.7 | 1.77 | 1.50 | 1.55 | -0.09 | 0.12 | -0.14 | 3.20 | 2.78 | 2.81 | -0.13 | 0.10 | 0.29 | 1.574 | 0.932 | 110.47 | 16.0 |
| 11.8 | 1.59 | 1.66 | 1.81 | 0.03 | -0.04 | -0.05 | 3.14 | 2.91 | 3.25 | -0.20 | 0.06 | 0.22 | 1.615 | 0.960 | 114.81 | 16.7 |
| 11.9 | 1.81 | 1.37 | 1.33 | -0.05 | 0.00 | -0.06 | 3.12 | 2.88 | 2.82 | -0.16 | 0.01 | 0.18 | 1.551 | 0.949 | 114.46 | 16.3 |
| 12.0 | 1.46 | 1.52 | 1.43 | -0.01 | -0.01 | -0.15 | 2.95 | 2.73 | 2.80 | -0.08 | 0.10 | 0.24 | 1.526 | 0.926 | 112.62 | 15.7 |
| 12.1 | 1.43 | 1.38 | 1.36 | 0.09 | 0.01 | -0.15 | 3.18 | 2.71 | 2.88 | -0.18 | 0.00 | 0.21 | 1.521 | 0.962 | 117.92 | 16.4 |
| 12.2 | 1.34 | 1.44 | 1.40 | 0.09 | 0.04 | -0.26 | 2.84 | 2.98 | 2.63 | -0.06 | 0.14 | 0.15 | 1.507 | 0.935 | 115.67 | 15.9 |
| 12.3 | 1.23 | 1.25 | 1.34 | 0.11 | 0.00 | -0.33 | 3.12 | 2.71 | 2.72 | -0.17 | 0.05 | 0.09 | 1.483 | 0.961 | 119.81 | 16.4 |
| 12.4 | 1.20 | 1.38 | 1.24 | 0.12 | 0.02 | -0.20 | 2.59 | 2.55 | 2.51 | -0.11 | 0.05 | -0.04 | 1.437 | 0.888 | 111.60 | 14.6 |
| 12.5 | 1.33 | 1.45 | 1.46 | 0.04 | 0.00 | -0.17 | 2.87 | 2.66 | 2.47 | -0.15 | 0.12 | 0.03 | 1.489 | 0.896 | 113.49 | 14.9 |
| 12.6 | 1.02 | 1.31 | 1.42 | 0.10 | 0.04 | -0.25 | 2.92 | 2.44 | 2.59 | -0.07 | 0.02 | -0.06 | 1.445 | 0.916 | 117.04 | 15.3 |
| 12.7 | 1.16 | 1.37 | 1.32 | 0.08 | 0.00 | -0.12 | 2.52 | 2.43 | 2.54 | -0.14 | 0.06 | -0.10 | 1.431 | 0.873 | 112.34 | 14.2 |
| 12.8 | 1.25 | 1.52 | 1.33 | 0.11 | -0.01 | -0.14 | 2.81 | 2.62 | 2.47 | -0.05 | -0.08 | -0.09 | 1.472 | 0.893 | 115.91 | 14.8 |
| 12.9 | 1.14 | 1.34 | 1.23 | 0.00 | -0.05 | -0.18 | 2.49 | 2.58 | 2.49 | -0.06 | 0.04 | 0.01 | 1.422 | 0.887 | 115.93 | 14.5 |
| 13.0 | 1.15 | 1.22 | 1.25 | 0.09 | 0.07 | -0.08 | 2.57 | 2.41 | 2.40 | -0.10 | -0.04 | -0.18 | 1.406 | 0.876 | 115.46 | 14.2 |
| 13.1 | 0.90 | 1.31 | 1.17 | 0.06 | 0.05 | -0.06 | 2.67 | 2.52 | 2.31 | -0.19 | 0.07 | -0.09 | 1.390 | 0.898 | 119.25 | 14.7 |
| 13.2 | 1.06 | 1.22 | 1.24 | 0.16 | -0.09 | -0.05 | 2.22 | 2.29 | 2.25 | -0.04 | 0.14 | -0.04 | 1.363 | 0.827 | 110.59 | 13.1 |
| 13.3 | 1.07 | 1.31 | 1.44 | 0.12 | -0.01 | -0.21 | 2.65 | 2.52 | 2.30 | -0.18 | 0.07 | -0.11 | 1.427 | 0.873 | 117.73 | 14.3 |
| 13.4 | 1.13 | 1.35 | 1.36 | 0.13 | 0.11 | -0.06 | 2.36 | 2.29 | 2.27 | -0.12 | 0.08 | -0.25 | 1.400 | 0.824 | 111.90 | 13.0 |
| 13.5 | 1.03 | 1.39 | 1.57 | 0.28 | -0.04 | 0.16 | 2.43 | 2.39 | 2.47 | -0.10 | 0.25 | -0.29 | 1.432 | 0.849 | 116.14 | 13.8 |
| 13.6 | 1.09 | 1.33 | 1.61 | 0.19 | -0.09 | 0.22 | 2.11 | 2.56 | 2.27 | -0.16 | 0.09 | -0.12 | 1.417 | 0.816 | 112.41 | 13.1 |
| 13.7 | 1.32 | 1.29 | 1.60 | 0.30 | -0.18 | 0.10 | 2.42 | 2.50 | 2.71 | -0.01 | 0.08 | -0.01 | 1.467 | 0.866 | 120.26 | 14.4 |
| 13.8 | 1.29 | 1.60 | 1.69 | 0.27 | -0.05 | 0.43 | 2.36 | 2.46 | 2.54 | -0.03 | 0.04 | -0.03 | 1.486 | 0.825 | 115.39 | 13.7 |
| 13.9 | 1.33 | 1.47 | 1.66 | 0.28 | -0.13 | 0.36 | 2.44 | 2.71 | 2.74 | 0.21 | 0.12 | 0.40 | 1.502 | 0.875 | 123.25 | 14.6 |
| 14.0 | 1.53 | 1.39 | 1.28 | 0.15 | -0.23 | -0.23 | 2.43 | 3.23 | 3.26 | 0.26 | 0.26 | 0.79 | 1.531 | 0.971 | 137.72 | 16.5 |
| 14.1 | 1.44 | 0.98 | 1.05 | 0.22 | -0.40 | -0.39 | 2.78 | 3.08 | 3.12 | 0.23 | -0.14 | 0.16 | 1.478 | 1.013 | 144.81 | 17.9 |
| 14.2 | 1.07 | 0.87 | 0.95 | 0.06 | -0.10 | -0.17 | 2.98 | 2.77 | 2.91 | 0.21 | -0.16 | -0.24 | 1.415 | 1.021 | 146.90 | 17.7 |
| 14.3 | 1.15 | 0.87 | 0.77 | -0.01 | -0.11 | -0.03 | 3.07 | 3.04 | 3.20 | 0.24 | -0.18 | 0.05 | 1.444 | 1.075 | 155.74 | 19.0 |
| 14.5 | 0.79 | 0.73 | 0.74 | -0.09 | -0.06 | 0.00 | 2.93 | 2.69 | 2.91 | 0.13 | -0.14 | 0.04 | 1.359 | 1.046 | 153.79 | 18.4 |
| 15.0 | 0.34 | 0.56 | 0.40 | 0.12 | -0.04 | -0.17 | 2.52 | 2.28 | 2.40 | 0.10 | 0.01 | 0.00 | 1.198 | 1.001 | 152.21 | 17.9 |
| 15.5 | 0.21 | 0.58 | 0.60 | 0.09 | -0.10 | -0.22 | 2.30 | 2.36 | 2.23 | 0.14 | -0.12 | -0.14 | 1.185 | 0.970 | 152.45 | 17.3 |
| 16.0 | 0.34 | 0.14 | 0.24 | 0.08 | 0.04 | 0.04 | 2.18 | 2.38 | 2.58 | 0.19 | -0.09 | -0.20 | 1.146 | 1.037 | 168.12 | 19.3 |
| 16.5 | -0.01 | 0.10 | 0.16 | -0.05 | 0.03 | -0.07 | 2.38 | 2.37 | 2.52 | 0.13 | 0.03 | -0.08 | 1.121 | 1.082 | 180.88 | 20.9 |
| 17.0 | -0.12 | -0.34 | -0.27 | -0.18 | 0.09 | 0.15 | 2.04 | 2.31 | 2.41 | 0.07 | 0.06 | -0.08 | 1.006 | 1.120 | 192.90 | 23.7 |
| 17.5 | -0.46 | -0.71 | -0.73 | -0.07 | 0.01 | 0.02 | 1.85 | 1.83 | 1.79 | 0.00 | 0.04 | 0.09 | 0.805 | 1.132 | 200.73 | 29.1 |
| 18.0 | -0.51 | -0.59 | -0.54 | 0.00 | -0.03 | -0.05 | 1.40 | 1.24 | 1.30 | -0.07 | 0.04 | 0.04 | 0.661 | 0.992 | 181.03 | 29.4 |
| 18.5 | -0.31 | -0.31 | -0.43 | -0.01 | -0.04 | -0.07 | 1.09 | 1.14 | 1.09 | -0.02 | -0.04 | 0.00 | 0.636 | 0.870 | 163.16 | 26.0 |
| 19.0 | -0.24 | -0.24 | -0.28 | -0.07 | 0.01 | -0.03 | 1.09 | 1.11 | 1.08 | 0.01 | -0.01 | -0.08 | 0.660 | 0.828 | 159.52 | 23.4 |
| 19.5 | -0.21 | -0.24 | -0.18 | 0.01 | -0.01 | 0.02 | 0.99 | 0.92 | 0.93 | -0.02 | 0.05 | -0.04 | 0.616 | 0.768 | 151.84 | 23.1 |
| 20.0 | -0.25 | -0.21 | -0.22 | -0.03 | -0.06 | -0.01 | 0.96 | 0.93 | 0.99 | 0.04 | 0.01 | 0.00 | 0.616 | 0.776 | 157.34 | 23.3 |
| 20.5 | -0.27 | -0.23 | -0.25 | 0.00 | -0.01 | 0.05 | 0.85 | 0.85 | 0.83 | 0.01 | -0.02 | 0.06 | 0.561 | 0.752 | 156.22 | 25.4 |
| 21.0 | -0.23 | -0.19 | -0.24 | 0.00 | -0.01 | 0.01 | 0.71 | 0.70 | 0.70 | -0.01 | 0.01 | 0.02 | 0.509 | 0.692 | 147.27 | 26.1 |
| 21.5 | -0.21 | -0.22 | -0.20 | -0.02 | 0.00 | -0.02 | 0.57 | 0.57 | 0.58 | -0.01 | -0.01 | -0.02 | 0.447 | 0.639 | 139.32 | 28.6 |
| 22.0 | -0.08 | -0.09 | -0.10 | -0.01 | 0.00 | 0.01 | 0.43 | 0.43 | 0.41 | 0.01 | 0.00 | 0.02 | 0.413 | 0.510 | 113.63 | 26.8 |

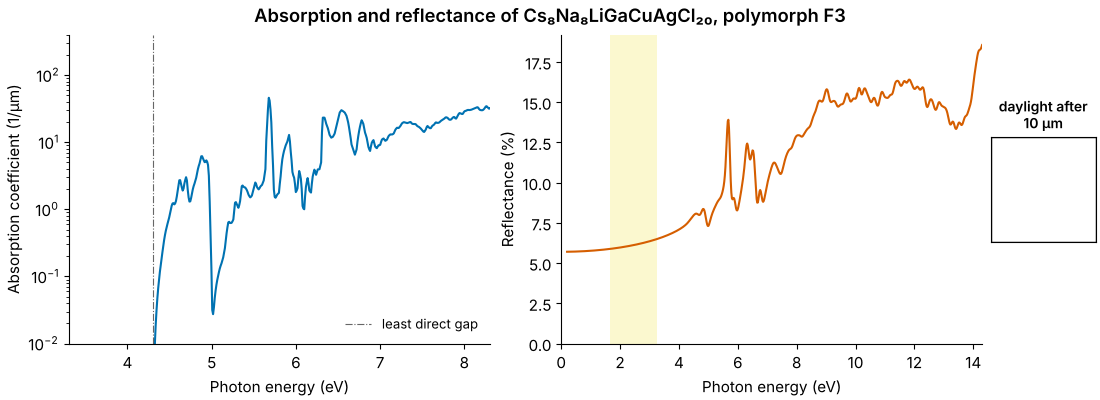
Ordering F3-125 (P1). The absorption coefficient of the mean permittivity (left), and the reflectance face on as a mean over polarisations, smoothed by 0.05 eV (middle), moved up by 1.44 eV to HSE06's gap. Yellow marks the visible range. The square is the colour of daylight after 10 µm of the crystal, with no loss to reflection.

Daylight that has passed 10 µm of the crystal has the CIELAB coordinates L* 100, a* 0, b* 0, which is colourless. With no shift it has L* 100, a* -2, b* 4, which is colourless. Daylight and the eye are the CIE's standards, D65 and the observer of 1931. Excitons, which are left out, absorb below the gap, and so could colour it.

These are the most prominent peaks of the mean ε₂ between bands below 14 eV, after smoothing by 0.1 eV. The shares are those of the transitions within 0.25 eV of each, by the shells on which they start and end.

| Energy (eV) | ε₂ | Largest shares |
| --- | --- | --- |
| 4.86 | 0.24 | Cu d → Ag s 22%, Cu d → Cl p 20% and Cu d → Cl s 13% |
| 5.68 | 0.66 | Ga s → Ga p 14%, Cl p → Ga p 11% and Ga s → Cl p 8% |
| 6.52 | 1.12 | Ga s → Ga p 10% |
| 11.42 | 3.05 | Cl p → Cs d 47% and Cl p → Cl p 10% |


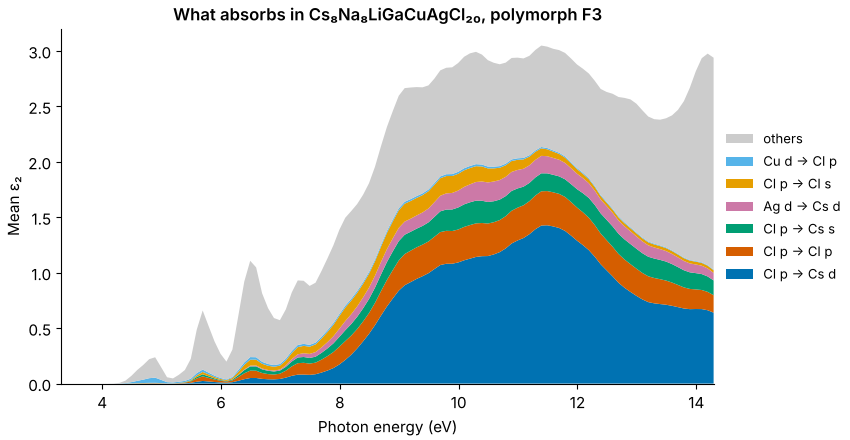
Ordering F3-125 (P1). The mean ε₂, moved up by 1.44 eV to HSE06's gap, smoothed by 0.1 eV and split by the shells on which its transitions start and end. The shares are those at the coarser mesh's points, by the states' weights in the atoms' spheres.

#### Energy loss and films

A fast electron loses energy in proportion to −Im(1/ε), which peaks at a plasmon, where ε₁ passes through zero. A peak at which ε₁ stays far from zero comes from transitions between bands, and the main plasmon can lie above the range shown. Local fields, which are left out, move such peaks, and transitions above 30 eV count here only by their static part. The curve is highest near the end of its range, and isn't reliable there, since local fields can damp such a rise strongly and the calculated bands are running out.

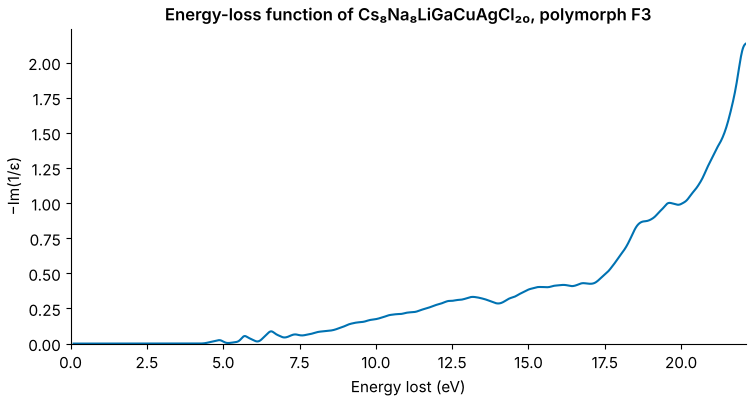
Ordering F3-125 (P1). The loss function of the mean permittivity, as fast electrons would see it at small angles, moved up by 1.44 eV to HSE06's gap, smoothed by 0.1 eV.

A free-standing film of thickness d passes the share |(1 − r²) e^(iδ) / (1 − r² e^(2iδ))|² of the light, with r = (√ε − 1)/(√ε + 1) and δ = 2π √ε d/λ. The table gives it in %, for the mean permittivity.

| Wavelength (nm) | 50 nm | 200 nm | 1000 nm |
| --- | --- | --- | --- |
| 193 | 50.2 | 7.8 | 0.0 |
| 248 | 81.9 | 87.4 | 91.7 |
| 355 | 76.7 | 97.7 | 77.0 |
| 405 | 78.7 | 81.5 | 85.3 |
| 486 | 82.2 | 81.1 | 93.3 |
| 589 | 86.1 | 96.5 | 80.2 |
| 656 | 88.1 | 100.0 | 99.9 |
| 1064 | 94.7 | 81.4 | 98.7 |
| 1550 | 97.3 | 80.5 | 97.4 |
| 2500 | 98.9 | 87.9 | 85.4 |

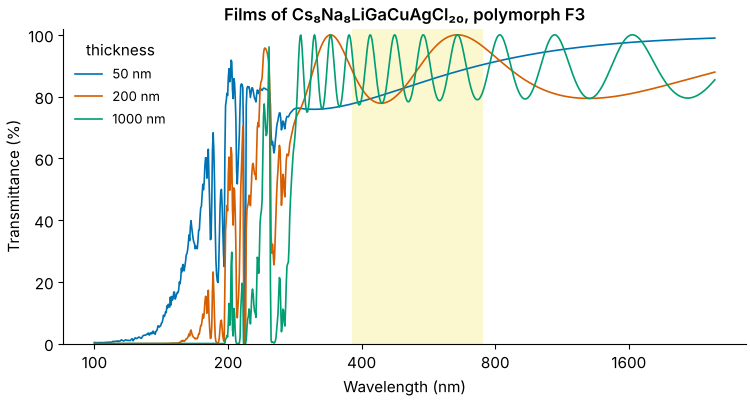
Ordering F3-125 (P1). The transmittance of free-standing films of fine grains, with their interference fringes, moved up by 1.44 eV to HSE06's gap. Yellow marks the visible range.

#### Refractive index

Under the gap the principal indices are the roots of the tensor's eigenvalues, and the birefringence is the greatest less the least. The lattice's part, which lowers the index in the infrared, is left out.

| Wavelength (nm) | Least | Middle | Greatest | Mean | Birefringence |
| --- | --- | --- | --- | --- | --- |
| 355 | 1.687 | 1.693 | 1.705 | 1.695 | 0.018 |
| 405 | 1.670 | 1.676 | 1.684 | 1.677 | 0.013 |
| 486 | 1.655 | 1.660 | 1.665 | 1.660 | 0.010 |
| 589 | 1.645 | 1.649 | 1.653 | 1.649 | 0.009 |
| 656 | 1.640 | 1.645 | 1.649 | 1.645 | 0.008 |
| 1064 | 1.630 | 1.634 | 1.637 | 1.634 | 0.007 |
| 1550 | 1.627 | 1.631 | 1.634 | 1.630 | 0.007 |
| 2500 | 1.625 | 1.629 | 1.632 | 1.629 | 0.007 |
| 5000 | 1.624 | 1.628 | 1.631 | 1.628 | 0.007 |

The Abbe number is (n₅₈₉ − 1)/(n₄₈₆ − n₆₅₆) = 0.6489/0.01540 = 42. Infrared phonons and excitons, which are missing, would both lower it.

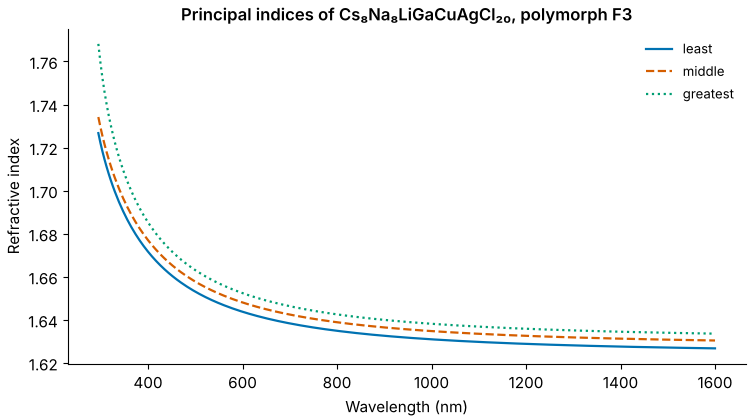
Ordering F3-125 (P1). The three principal refractive indices where the crystal doesn't absorb by direct transitions, moved up by 1.44 eV to HSE06's gap. The lattice's part is left out.

Up to 3.23 eV the mean permittivity fits Sellmeier's form n² = 1.7366 + 0.9123 λ²/(λ² − 0.02472), with λ in µm, and misses by 8.0e-05 as a root mean square. From it come the group index, n − λ dn/dλ, and the dispersion of the group velocity, λ³/(2πc²) d²n/dλ². The lattice's part, which turns the dispersion negative in the infrared, is left out.

| Wavelength (nm) | Index | Group index | Dispersion (fs²/mm) |
| --- | --- | --- | --- |
| 405 | 1.677 | 1.790 | 297 |
| 486 | 1.660 | 1.732 | 212 |
| 589 | 1.649 | 1.695 | 156 |
| 656 | 1.645 | 1.680 | 134 |
| 1064 | 1.634 | 1.647 | 74 |
| 1550 | 1.630 | 1.636 | 49 |
| 2500 | 1.629 | 1.631 | 30 |

#### Excitons

The gap is indirect, so this is the exciton between the two band edges, and not the one that light makes directly. The band structure's run gave the edges' curvatures along x, y and z, as inverse masses in units of the free electron's: 0.084, 0.010, 0.010 for holes and 1.575, 1.176, 0.924 for electrons. Their means are 0.035 and 1.225, so the reduced mass is μ = 1/(0.035 + 1.225) = 0.794. With the electronic permittivity ε = 2.65, the hydrogen model binds an exciton by 13.606 eV × μ/ε² = 1539 meV, at a radius of 0.529 Å × ε/μ = 1.8 Å. That radius is under 8 Å, the least at which the model is trusted here, so the number only says that the exciton is tightly bound.

#### Error bars

Each value was found again from the coarser mesh's spectrum, and with the gap raised by its own error bar. Its error bar is the root of the sum of the two changes' squares. That covers the sampling of the Brillouin zone alone, and not along a₃, where both meshes have the same count. The last column has each value with r²SCAN+rVV10's own gap, and so shows how much it hangs on the functional. Neither covers excitons, local fields or the lattice's motion.

|  | Finer mesh | Coarser mesh | Gap raised by its error bar | ± | With no shift |
| --- | --- | --- | --- | --- | --- |
| Mean electronic permittivity after the shift | 2.649 | 2.648 | 2.649 | 0.000 | 2.898 |
| Least principal permittivity | 2.638 | 2.640 | 2.638 | 0.002 | 2.882 |
| Greatest principal permittivity | 2.659 | 2.657 | 2.659 | 0.002 | 2.915 |
| Mean index at 589 nm | 1.6489 | 1.6488 | 1.6489 | 0.0001 | 1.7409 |
| Birefringence at 589 nm without local fields | 0.0088 | 0.0075 | 0.0088 | 0.0013 | 0.0194 |
| Abbe number | 42.1 | 42.1 | 42.2 | 0.1 | 23.2 |
| Energy at which absorption first reaches 1 per µm (eV) | 4.514 | 4.501 | 4.515 | 0.013 | 3.143 |
| Absorption 0.5 eV above the least direct gap (1/µm) | 2.63 | 2.40 | 2.64 | 0.23 | 1.80 |
| Absorption 1 eV above the least direct gap (1/µm) | 1.14 | 1.15 | 1.15 | 0.01 | 0.82 |
| Reflectance at 589 nm (%) | 6.00 | 6.00 | 6.00 | 0.00 | 7.31 |

The error bar of HSE06's gaps is the 0.0008 eV between its two meshes, and covers the mesh alone.

### Means over the orderings

The weights are scaled to add to one: 0.392, 0.360 and 0.248. The spread is the weighted standard deviation, and the error bar is the weighted mean of the orderings' own.

|  | F3-21 (P1) | F3-1 (P1) | F3-125 (P1) | Weighted mean | Spread |
| --- | --- | --- | --- | --- | --- |
| Gap in r²SCAN+rVV10 (eV) | 2.93 | 2.92 | 2.86 | 2.91 | 0.03 |
| Least direct gap in r²SCAN+rVV10 (eV) | 2.93 | 2.93 | 2.86 | 2.91 | 0.03 |
| Gap in HSE06 (eV) | 4.40 | 4.38 | 4.30 | 4.37 ± 0.01 | 0.04 |
| Least direct gap after the shift (eV) | 4.40 | 4.38 | 4.30 | 4.37 ± 0.01 | 0.04 |
| Mean electronic permittivity after the shift | 2.64 | 2.63 | 2.65 | 2.64 ± 0.01 | 0.01 |
| Most that the missing bands could add to it, by the sum rule | 0.28 | 0.28 | 0.28 | 0.28 | 0.00 |
| Least principal permittivity | 2.63 | 2.62 | 2.64 | 2.63 ± 0.01 | 0.01 |
| Greatest principal permittivity | 2.65 | 2.65 | 2.66 | 2.65 ± 0.01 | 0.00 |
| Mean permittivity with no shift | 2.89 | 2.88 | 2.90 | 2.89 | 0.01 |
| Mean index at 589 nm | 1.645 | 1.643 | 1.649 | 1.645 ± 0.001 | 0.002 |
| Birefringence at 589 nm without local fields | 0.007 | 0.010 | 0.009 | 0.009 ± 0.001 | 0.001 |
| Abbe number | 44 | 44 | 42 | 44 ± 1 | 1 |
| Energy at which absorption first reaches 1 per µm (eV) | 5.24 | 4.55 | 4.51 | 4.81 ± 0.08 | 0.34 |
| Absorption 0.5 eV above the least direct gap (1/µm) | 0.5 | 1.1 | 2.6 | 1.2 ± 0.2 | 0.8 |
| Absorption 1 eV above the least direct gap (1/µm) | 1.0 | 0.5 | 1.1 | 0.9 ± 0.2 | 0.3 |
| Reflectance at 589 nm (%) | 5.9 | 5.9 | 6.0 | 5.9 ± 0.1 | 0.0 |

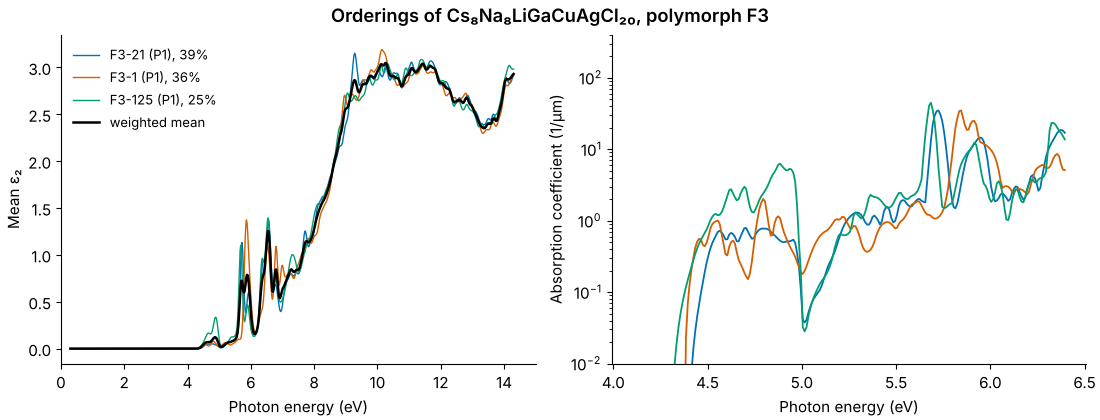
The mean ε₂ of each ordering, with the weight that it stands for at 300 K, and their weighted mean, smoothed by 0.05 eV (left), and each one's absorption near its edge (right). Any shift is each ordering's own.

### Limits

The shift rests on HSE06. Another hybrid can give another gap, which the error bars don't cover.

The exciton's radius is too small for the hydrogen model, so its binding is only a rough size.

Local fields differ between the axes, so they can change the birefringence by far more than its error bar here. A self-consistent response to a field includes them, and this spectrum doesn't.

HSE06's gap may not have fully settled, since a run with more cycles gives a slightly different one. The error bars don't cover that.



Further known sources of error: the limited number of empty bands; the electrons' incomplete convergence.

## Carrier masses

The bands are VASP's, in r²SCAN, with a Hubbard U where the polymorph has one.

### Carrier masses of Cs8Na8LiGaCuAgCl20 (F3)

The values are means over the orderings F3-1 (36%) and F3-21 (39%), by the shares that they stand for at 300 K. The other 25% of the polymorph is left out, and may differ. Each is treated as a perfect crystal, so the scattering by disorder among them is left out.

### Ordering F3-1

#### The bands

The cell, in Å, is the one relaxed in r²SCAN+rVV10, with 40 atoms. Tensors below are in its Cartesian frame, directions in square brackets are the nearest short multiples of its vectors, within 8°, and k-points are fractions of its reciprocal vectors.

```
    9.3235    -0.0373     0.0512
   -0.0148     9.9049     0.0356
    4.1078     1.8450    12.5281
```

The density was found in r²SCAN without spin–orbit coupling, in VASP, with plane waves to 500 eV on a 3×3×2 mesh. rVV10, which serves the forces, is left out.

VASP printed these iterations, with the energy, its change and the residuals:

```
       N       E                     dE             d eps       ncg     rms          rms(c)
DAV:   1    -0.485264150453E+03   -0.48526E+03   -0.96632E+00  4864   0.123E+01    0.692E+00
DAV:   2    -0.485059426189E+03    0.20472E+00   -0.26454E+00  5392   0.112E+01    0.435E+00
DAV:   3    -0.485052834392E+03    0.65918E-02   -0.52179E-01  6344   0.293E+00    0.264E+00
DAV:   4    -0.485053166947E+03   -0.33256E-03   -0.76939E-02  6244   0.946E-01    0.183E+00
DAV:   5    -0.485053547442E+03   -0.38049E-03   -0.19544E-02  5928   0.495E-01    0.137E+00
DAV:   6    -0.485054723382E+03   -0.11759E-02   -0.16856E-02  6468   0.378E-01    0.154E+00
DAV:   7    -0.485055703861E+03   -0.98048E-03   -0.84044E-03  6536   0.166E-01    0.153E+00
DAV:   8    -0.485054244594E+03    0.14593E-02   -0.16581E-03  5812   0.180E-01    0.281E-01
DAV:   9    -0.485054150284E+03    0.94311E-04   -0.45721E-03  5888   0.234E-01    0.871E-01
DAV:  10    -0.485054291976E+03   -0.14169E-03   -0.29249E-04  3716   0.442E-02    0.121E+00
DAV:  11    -0.485054256719E+03    0.35257E-04   -0.26765E-05  2768   0.393E-02    0.111E+00
DAV:  12    -0.485054049737E+03    0.20698E-03   -0.42468E-05  3356   0.350E-02    0.586E-01
DAV:  13    -0.485053965558E+03    0.84179E-04   -0.16784E-05  2576   0.252E-02    0.402E-01
DAV:  14    -0.485053917732E+03    0.47826E-04   -0.12864E-05  2320   0.154E-02    0.284E-01
DAV:  15    -0.485053873229E+03    0.44503E-04   -0.17790E-05  2312   0.363E-02    0.176E-01
DAV:  16    -0.485053830896E+03    0.42333E-04   -0.27855E-05  2456   0.128E-02    0.122E-02
DAV:  17    -0.485053832190E+03   -0.12934E-05   -0.61700E-06  2312   0.129E-02
   1 F= -.48505383E+03 E0= -.48505383E+03  d E =-.146428E-12
```

Transport needs the bands' slopes within a few kT of each edge, which a uniform mesh smooths over where a valley is narrow. So the levels were found on a 6×4×4 mesh. No band bends sharply enough near an edge to need a finer spacing there. The mesh has 52 distinct k-points. 5 valence and 5 conduction bands come within 1.2 eV of the edges, and BoltzTraP2 fitted each by a Fourier series that reaches 98 Å in real space. The density, the levels and the fit took 5407 s on 16 CPUs (AMD EPYC).

These are the levels in eV that VASP returned at those k-points, beginning with the nearest to either edge. V1 is the highest valence level and C1 the lowest conduction level.

| k | V3 | V2 | V1 | C1 | C2 | C3 |
| --- | --- | --- | --- | --- | --- | --- |
| (0.5, 0, 0) | 1.9275 | 1.9904 | 2.0343 | 4.9839 | 5.1391 | 5.9475 |
| (0.5, 0.5, 0.25) | 1.9330 | 1.9940 | 2.0403 | 5.0683 | 5.1181 | 5.8992 |
| (0.5, 0.5, 0.5) | 1.9332 | 1.9941 | 2.0403 | 5.0553 | 5.1277 | 5.8822 |
| (0.5, 0.5, 0) | 1.9329 | 1.9940 | 2.0402 | 5.0809 | 5.1087 | 5.9164 |
| (0.333, 0.5, 0) | 1.9339 | 1.9944 | 2.0397 | 5.0920 | 5.1252 | 5.8586 |
| (0.333, 0.5, 0.25) | 1.9340 | 1.9945 | 2.0397 | 5.0786 | 5.1293 | 5.8765 |
| (0.333, 0.5, 0.5) | 1.9340 | 1.9945 | 2.0396 | 5.0858 | 5.1336 | 5.8434 |
| (0.333, 0.5, −0.25) | 1.9339 | 1.9944 | 2.0396 | 5.1072 | 5.1214 | 5.8322 |
| (0.167, 0.5, 0) | 1.9358 | 1.9953 | 2.0383 | 5.0766 | 5.2023 | 5.7678 |
| (0.167, 0.5, 0.25) | 1.9359 | 1.9954 | 2.0382 | 5.0815 | 5.1958 | 5.7912 |
| (0.167, 0.5, 0.5) | 1.9358 | 1.9954 | 2.0381 | 5.1038 | 5.1985 | 5.7674 |
| (0.167, 0.5, −0.25) | 1.9357 | 1.9953 | 2.0381 | 5.0984 | 5.2049 | 5.7437 |
| (0, 0.5, 0) | 1.9368 | 1.9958 | 2.0375 | 5.0668 | 5.2481 | 5.7275 |
| (0, 0.5, 0.25) | 1.9367 | 1.9958 | 2.0374 | 5.0845 | 5.2479 | 5.7236 |
| (0.5, 0.25, 0.25) | 1.9303 | 1.9922 | 2.0373 | 5.0336 | 5.1230 | 5.9007 |
| (0, 0.5, 0.5) | 1.9367 | 1.9958 | 2.0372 | 5.1027 | 5.2485 | 5.7314 |
| (0.5, 0.25, 0) | 1.9302 | 1.9922 | 2.0372 | 5.0290 | 5.1265 | 5.9080 |
| (0.5, 0.25, 0.5) | 1.9304 | 1.9921 | 2.0372 | 5.0286 | 5.1240 | 5.8912 |
| (0.5, 0.25, −0.25) | 1.9303 | 1.9920 | 2.0372 | 5.0289 | 5.1222 | 5.9031 |
| (0.333, 0.25, 0) | 1.9311 | 1.9926 | 2.0369 | 5.0263 | 5.1406 | 5.9260 |
| (0.333, 0.25, 0.25) | 1.9311 | 1.9927 | 2.0369 | 5.0356 | 5.1249 | 5.8625 |
| (0.333, 0.25, 0.5) | 1.9311 | 1.9925 | 2.0368 | 5.0527 | 5.1242 | 5.8259 |
| (0.333, 0.25, −0.25) | 1.9311 | 1.9924 | 2.0368 | 5.0457 | 5.1367 | 5.8697 |
| (0.333, −0.25, 0) | 1.9312 | 1.9927 | 2.0366 | 5.0512 | 5.1360 | 5.7589 |
| (0.333, −0.25, 0.25) | 1.9314 | 1.9925 | 2.0366 | 5.0349 | 5.1430 | 5.8135 |
| (0.333, −0.25, −0.25) | 1.9312 | 1.9927 | 2.0366 | 5.0728 | 5.1341 | 5.7784 |
| (0.333, −0.25, 0.5) | 1.9314 | 1.9925 | 2.0365 | 5.0553 | 5.1414 | 5.8345 |
| (0.167, 0.25, 0) | 1.9329 | 1.9935 | 2.0358 | 5.0252 | 5.1781 | 5.7387 |
| (0.167, 0.25, 0.25) | 1.9328 | 1.9936 | 2.0358 | 5.0601 | 5.1473 | 5.6791 |
| (0.167, 0.25, 0.5) | 1.9328 | 1.9934 | 2.0356 | 5.0901 | 5.1599 | 5.7070 |
| (0.167, 0.25, −0.25) | 1.9329 | 1.9933 | 2.0356 | 5.0496 | 5.1942 | 5.7887 |
| (0.167, −0.25, 0) | 1.9331 | 1.9936 | 2.0355 | 5.0442 | 5.1930 | 5.5936 |
| (0.167, −0.25, 0.25) | 1.9332 | 1.9934 | 2.0354 | 5.0324 | 5.2144 | 5.6760 |
| (0.167, −0.25, −0.25) | 1.9329 | 1.9936 | 2.0354 | 5.0908 | 5.1832 | 5.6115 |
| (0.167, −0.25, 0.5) | 1.9331 | 1.9934 | 2.0353 | 5.0770 | 5.2052 | 5.7077 |
| (0, 0.25, 0) | 1.9339 | 1.9941 | 2.0350 | 5.0253 | 5.2154 | 5.5834 |
| (0, 0.25, 0.25) | 1.9337 | 1.9941 | 2.0349 | 5.0795 | 5.1893 | 5.5696 |
| (0, 0.25, −0.25) | 1.9340 | 1.9938 | 2.0348 | 5.0351 | 5.2476 | 5.6762 |
| (0, 0.25, 0.5) | 1.9338 | 1.9939 | 2.0347 | 5.0868 | 5.2267 | 5.6479 |
| (0.5, 0, 0.25) | 1.9275 | 1.9903 | 2.0343 | 4.9954 | 5.1277 | 5.9318 |
| (0.5, 0, 0.5) | 1.9275 | 1.9901 | 2.0342 | 5.0018 | 5.1230 | 5.9143 |
| (0.333, 0, 0) | 1.9284 | 1.9909 | 2.0340 | 4.9972 | 5.1399 | 5.7969 |
| (0.333, 0, 0.25) | 1.9284 | 1.9908 | 2.0339 | 5.0067 | 5.1240 | 5.7768 |
| (0.333, 0, 0.5) | 1.9284 | 1.9905 | 2.0339 | 5.0342 | 5.1212 | 5.8100 |
| (0.333, 0, −0.25) | 1.9284 | 1.9907 | 2.0339 | 5.0233 | 5.1378 | 5.8378 |
| (0.167, 0, 0) | 1.9301 | 1.9919 | 2.0332 | 5.0105 | 5.1423 | 5.5681 |
| (0.167, 0, 0.25) | 1.9301 | 1.9917 | 2.0331 | 5.0313 | 5.1390 | 5.5757 |
| (0.167, 0, −0.25) | 1.9301 | 1.9917 | 2.0331 | 5.0478 | 5.1650 | 5.6413 |
| (0.167, 0, 0.5) | 1.9300 | 1.9914 | 2.0329 | 5.0873 | 5.1419 | 5.6625 |
| (0, 0, 0) | 1.9310 | 1.9924 | 2.0327 | 5.0070 | 5.1439 | 5.4895 |
| (0, 0, 0.25) | 1.9309 | 1.9922 | 2.0326 | 5.0421 | 5.1719 | 5.5255 |
| (0, 0, 0.5) | 1.9308 | 1.9919 | 2.0324 | 5.0913 | 5.1861 | 5.6069 |

BoltzTraP2 returned 2.0403 eV for the valence band's top and 4.9840 eV for the conduction band's bottom. Their difference is a gap of 2.944 eV, against 2.923 eV in the run that relaxed the cell, which had rVV10 and other settings. A semilocal gap is too narrow, and a hybrid functional widens it by mixing in exact exchange. In separate runs in our DFT code, the dielectric-dependent hybrid of r²SCAN made this state's gap 3.501 eV wider than r²SCAN did, so for transport the two sides were moved that much further apart. That matters only for carriers that heat excites across it, and leaves the masses as they are.

A series can swing between its points, so 40 further k-points beside the edges were calculated and kept out of the fit:

| k | V1 calculated | V1 fitted | C1 calculated | C1 fitted |
| --- | --- | --- | --- | --- |
| (−0.007, 0.007, −0.018) | 2.0327 | 2.0327 | 5.0071 | 5.0071 |
| (0.019, −0.039, −0.013) | 2.0328 | 2.0328 | 5.0089 | 5.0084 |
| (−0.047, −0.024, 0.048) | 2.0328 | 2.0328 | 5.0069 | 5.0084 |
| (0.038, −0.102, 0.088) | 2.0331 | 2.0331 | 5.0062 | 5.0081 |
| (0.326, 0.007, −0.018) | 2.0340 | 2.0340 | 4.9978 | 4.9983 |
| (0.352, −0.039, −0.013) | 2.0341 | 2.0341 | 5.0010 | 4.9997 |
| (0.286, −0.024, 0.048) | 2.0338 | 2.0338 | 5.0062 | 5.0036 |
| (0.371, −0.102, 0.088) | 2.0346 | 2.0346 | 5.0092 | 5.0043 |
| (0.326, −0.493, −0.018) | 2.0396 | 2.0396 | 5.0922 | 5.0941 |
| (0.352, 0.461, −0.013) | 2.0397 | 2.0397 | 5.0952 | 5.0876 |
| (0.286, 0.476, 0.048) | 2.0393 | 2.0394 | 5.0880 | 5.0847 |
| (0.371, 0.398, 0.088) | 2.0394 | 2.0394 | 5.0790 | 5.0675 |
| (0.326, −0.493, 0.232) | 2.0396 | 2.0396 | 5.0781 | 5.0794 |
| (0.352, 0.461, 0.237) | 2.0398 | 2.0398 | 5.0836 | 5.0750 |
| (0.286, 0.476, 0.298) | 2.0393 | 2.0393 | 5.0879 | 5.0821 |
| (0.371, 0.398, 0.338) | 2.0394 | 2.0394 | 5.0744 | 5.0638 |
| (0.493, 0.007, −0.018) | 2.0343 | 2.0343 | 4.9841 | 4.9841 |
| (−0.481, −0.039, −0.013) | 2.0344 | 2.0344 | 4.9849 | 4.9851 |
| (0.453, −0.024, 0.048) | 2.0343 | 2.0343 | 4.9868 | 4.9864 |
| (−0.462, −0.102, 0.088) | 2.0349 | 2.0349 | 4.9936 | 4.9936 |
| (0.493, 0.007, 0.232) | 2.0343 | 2.0343 | 4.9940 | 4.9941 |
| (−0.481, −0.039, 0.237) | 2.0343 | 2.0344 | 4.9967 | 4.9962 |
| (0.453, −0.024, 0.298) | 2.0343 | 2.0343 | 4.9980 | 4.9974 |
| (−0.462, −0.102, 0.338) | 2.0348 | 2.0348 | 5.0073 | 5.0071 |
| (0.493, 0.007, 0.482) | 2.0342 | 2.0342 | 5.0018 | 5.0018 |
| (−0.481, −0.039, 0.487) | 2.0343 | 2.0343 | 5.0028 | 5.0031 |
| (0.453, −0.024, −0.452) | 2.0342 | 2.0342 | 5.0065 | 5.0063 |
| (−0.462, −0.102, −0.412) | 2.0348 | 2.0348 | 5.0054 | 5.0071 |
| (0.493, −0.493, −0.018) | 2.0402 | 2.0402 | 5.0809 | 5.0810 |
| (−0.481, 0.461, −0.013) | 2.0401 | 2.0401 | 5.0785 | 5.0799 |
| (0.453, 0.476, 0.048) | 2.0402 | 2.0402 | 5.0820 | 5.0796 |
| (−0.462, 0.398, 0.088) | 2.0396 | 2.0396 | 5.0723 | 5.0752 |
| (0.493, −0.493, 0.232) | 2.0403 | 2.0403 | 5.0687 | 5.0689 |
| (−0.481, 0.461, 0.237) | 2.0402 | 2.0402 | 5.0718 | 5.0717 |
| (0.453, 0.476, 0.298) | 2.0402 | 2.0402 | 5.0652 | 5.0634 |
| (−0.462, 0.398, 0.338) | 2.0396 | 2.0396 | 5.0622 | 5.0633 |
| (0.493, −0.493, 0.482) | 2.0403 | 2.0403 | 5.0553 | 5.0554 |
| (−0.481, 0.461, 0.487) | 2.0402 | 2.0402 | 5.0550 | 5.0557 |
| (0.453, 0.476, −0.452) | 2.0402 | 2.0402 | 5.0596 | 5.0606 |
| (−0.462, 0.398, −0.412) | 2.0396 | 2.0396 | 5.0493 | 5.0528 |

Over all the bands, weighted by how near each level is to its edge, the root mean square miss is 1.8 meV. The series doesn't overshoot the calculated edges.

#### Valleys and band edges

A valley is a minimum of a band's distance from the gap. Minima with a barrier of under 15 meV between them count as one valley, which is placed at a point of symmetry if it holds one, and its depth is that of its lowest point. These lie within 0.3 eV of their edge. Copies are those that symmetry makes, less any that are joined in that way, and more copies or bands hold more carriers at the same energy.

| Carriers | k | Depth (eV) | Copies | Bands |
| --- | --- | --- | --- | --- |
| holes | (0.5, 0.5, 0.5) | 0.000 | 1 | 1 |
| holes | (0, 0.5, 0) | 0.045 | 1 | 1 |
| holes | (0, 0.5, 0) | 0.104 | 1 | 1 |
| electrons | (0.5, 0, 0) | 0.000 | 1 | 1 |
| electrons | (0.5, 0.5, 0) | 0.125 | 1 | 1 |

The highest valence band is 0.01 eV wide among the calculated points, and the lowest conduction band 0.12 eV.

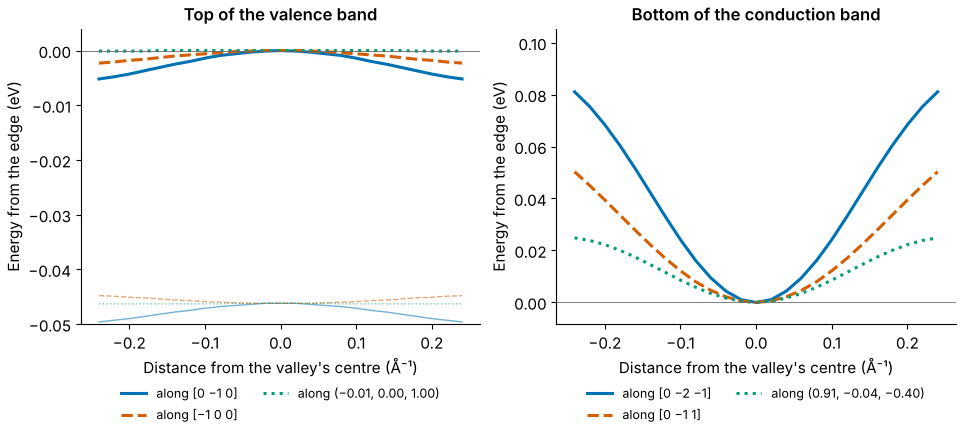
The interpolated bands of ordering F3-1 of Cs8Na8LiGaCuAgCl20 (F3) near each edge, in r²SCAN, along the three principal axes of that side's conductivity. Thick lines are the band at the edge, and thin ones any of the next three that come into view. The two panels have their own scales.

The band at the holes' edge, in eV from that edge, through k = (0.5, 0.5, 0.5):

| Distance (Å⁻¹) | Along [0 −1 0] | Along [−1 0 0] | Along (−0.01, 0.00, 1.00) |
| --- | --- | --- | --- |
| −0.24 | −0.0052 | −0.0023 | −0.0001 |
| −0.22 | −0.0048 | −0.0021 | −0.0001 |
| −0.20 | −0.0043 | −0.0018 | −0.0001 |
| −0.18 | −0.0037 | −0.0016 | −0.0001 |
| −0.16 | −0.0031 | −0.0013 | 0.0000 |
| −0.14 | −0.0025 | −0.0010 | 0.0000 |
| −0.12 | −0.0020 | −0.0008 | 0.0000 |
| −0.10 | −0.0014 | −0.0006 | 0.0000 |
| −0.08 | −0.0009 | −0.0004 | 0.0000 |
| −0.06 | −0.0006 | −0.0002 | 0.0000 |
| −0.04 | −0.0003 | −0.0001 | 0.0000 |
| −0.02 | −0.0001 | 0.0000 | 0.0000 |
| 0.00 | 0.0000 | 0.0000 | 0.0000 |
| 0.02 | −0.0001 | 0.0000 | 0.0000 |
| 0.04 | −0.0003 | −0.0001 | 0.0000 |
| 0.06 | −0.0006 | −0.0002 | 0.0000 |
| 0.08 | −0.0009 | −0.0004 | 0.0000 |
| 0.10 | −0.0014 | −0.0006 | 0.0000 |
| 0.12 | −0.0020 | −0.0008 | 0.0000 |
| 0.14 | −0.0025 | −0.0010 | 0.0000 |
| 0.16 | −0.0031 | −0.0013 | 0.0000 |
| 0.18 | −0.0037 | −0.0016 | −0.0001 |
| 0.20 | −0.0043 | −0.0018 | −0.0001 |
| 0.22 | −0.0048 | −0.0021 | −0.0001 |
| 0.24 | −0.0052 | −0.0023 | −0.0001 |

Its rise is its mean move away from the gap at ±0.04 Å⁻¹, and a parabola has m/mₑ = 3.81 eV Å² × k² over that rise. These masses are the fitted series' at this one point, and the next section's average over all the warm carriers. A rise that is smaller than the fit's miss of 1.8 meV gives only a rough one.

| Along | Rise (meV) | Mass (mₑ) |
| --- | --- | --- |
| [0 −1 0] | 0.30 | 20 |
| [−1 0 0] | 0.10 | flat |
| (−0.01, 0.00, 1.00) | 0.00 | flat |

The band at the electrons' edge, in eV from that edge, through k = (0.5, 0, 0):

| Distance (Å⁻¹) | Along [0 −2 −1] | Along [0 −1 1] | Along (0.91, −0.04, −0.40) |
| --- | --- | --- | --- |
| −0.24 | 0.0811 | 0.0503 | 0.0248 |
| −0.22 | 0.0754 | 0.0450 | 0.0238 |
| −0.20 | 0.0684 | 0.0394 | 0.0222 |
| −0.18 | 0.0604 | 0.0336 | 0.0200 |
| −0.16 | 0.0516 | 0.0278 | 0.0174 |
| −0.14 | 0.0423 | 0.0222 | 0.0145 |
| −0.12 | 0.0330 | 0.0169 | 0.0115 |
| −0.10 | 0.0241 | 0.0121 | 0.0085 |
| −0.08 | 0.0161 | 0.0079 | 0.0058 |
| −0.06 | 0.0094 | 0.0046 | 0.0034 |
| −0.04 | 0.0043 | 0.0021 | 0.0016 |
| −0.02 | 0.0010 | 0.0005 | 0.0004 |
| 0.00 | −0.0001 | −0.0001 | −0.0001 |
| 0.02 | 0.0010 | 0.0005 | 0.0004 |
| 0.04 | 0.0043 | 0.0021 | 0.0016 |
| 0.06 | 0.0094 | 0.0046 | 0.0034 |
| 0.08 | 0.0161 | 0.0079 | 0.0058 |
| 0.10 | 0.0241 | 0.0121 | 0.0085 |
| 0.12 | 0.0330 | 0.0169 | 0.0115 |
| 0.14 | 0.0423 | 0.0222 | 0.0145 |
| 0.16 | 0.0516 | 0.0278 | 0.0174 |
| 0.18 | 0.0604 | 0.0336 | 0.0200 |
| 0.20 | 0.0684 | 0.0394 | 0.0222 |
| 0.22 | 0.0754 | 0.0450 | 0.0238 |
| 0.24 | 0.0811 | 0.0503 | 0.0248 |

Its rises and masses are found in the same way. A rise that is smaller than the fit's miss gives only a rough mass.

| Along | Rise (meV) | Mass (mₑ) |
| --- | --- | --- |
| [0 −2 −1] | 4.40 | 1.4 |
| [0 −1 1] | 2.20 | 2.8 |
| (0.91, −0.04, −0.40) | 1.70 | 3.6 |

#### Effective masses

The mass that counts for conduction averages over every valley and band that the carriers occupy. With one time τ between collisions, σ = ne²τ/m, so the calculated σ/τ and n give the tensor 1/m without any knowledge of τ.

For holes at 300 K, BoltzTraP2 returned these densities and conductivities, with σ/τ in 10¹⁶ S/(m s):

| Fermi level into the band (eV) | Holes per cm³ | xx | xy | xz | yy | yz | zz |
| --- | --- | --- | --- | --- | --- | --- | --- |
| −0.310 | 1.11×10¹⁶ | 0.0000 | 0.0000 | 0.0000 | 0.0001 | 0.0000 | 0.0000 |
| −0.290 | 2.40×10¹⁶ | 0.0000 | 0.0000 | 0.0000 | 0.0001 | 0.0000 | 0.0000 |
| −0.270 | 5.20×10¹⁶ | 0.0000 | 0.0000 | 0.0000 | 0.0002 | 0.0000 | 0.0000 |
| −0.250 | 1.13×10¹⁷ | 0.0001 | 0.0000 | 0.0000 | 0.0005 | 0.0000 | 0.0000 |
| −0.230 | 2.44×10¹⁷ | 0.0002 | 0.0000 | 0.0000 | 0.0012 | 0.0000 | 0.0000 |
| −0.210 | 5.29×10¹⁷ | 0.0005 | 0.0000 | 0.0000 | 0.0025 | 0.0000 | 0.0000 |
| −0.190 | 1.15×10¹⁸ | 0.0010 | −0.0001 | 0.0000 | 0.0055 | 0.0000 | 0.0000 |
| −0.170 | 2.48×10¹⁸ | 0.0022 | −0.0001 | 0.0000 | 0.0118 | 0.0000 | 0.0000 |
| −0.150 | 5.38×10¹⁸ | 0.0047 | −0.0002 | 0.0000 | 0.0256 | 0.0001 | 0.0001 |
| −0.130 | 1.16×10¹⁹ | 0.0100 | −0.0005 | 0.0001 | 0.0551 | 0.0002 | 0.0002 |
| −0.110 | 2.51×10¹⁹ | 0.0215 | −0.0011 | 0.0002 | 0.1180 | 0.0004 | 0.0004 |
| −0.090 | 5.37×10¹⁹ | 0.0455 | −0.0023 | 0.0004 | 0.2492 | 0.0009 | 0.0008 |

Between those rows, the 1.0×10¹⁷ holes per cm³ of a net doping of 10¹⁷ have this σ/τ, in the same unit:

```
    0.000087    -0.000004     0.000001
   -0.000004     0.000476     0.000002
    0.000001     0.000002     0.000002
```

Dividing by ne²/mₑ = 0.2818, also in that unit, gives 1/m in 1/mₑ:

```
    0.00031    -0.00002     0.00000
   -0.00002     0.00169     0.00001
    0.00000     0.00001     0.00001
```

Its principal masses are over 30 along [0 1 0], over 30 along [1 0 0] and over 30 along (−0.01, 0.00, 1.00). The conductivity mass of grains side by side is their harmonic mean, 1500 mₑ, which says only that the band is flat and its carriers are localised. The Fermi level lies 0.253 eV from the edge, inside the gap, where one parabolic band of free electrons would hold 1.41×10¹⁵ per cm³. The density-of-states mass is therefore (1.00×10¹⁷/1.41×10¹⁵)^(2/3) = 17.2 mₑ.

With four different tenths of the k-points left out of the fit, though never the two at the edges, the conductivity mass is 1498, 1501, 1498 and 1498. Its largest change, 2.9 mₑ, is taken as the error from the sampling.

For electrons at 300 K, BoltzTraP2 returned these densities and conductivities, with σ/τ in 10¹⁶ S/(m s):

| Fermi level into the band (eV) | Electrons per cm³ | xx | xy | xz | yy | yz | zz |
| --- | --- | --- | --- | --- | --- | --- | --- |
| −0.260 | 1.01×10¹⁶ | 0.0040 | 0.0011 | 0.0007 | 0.0077 | 0.0020 | 0.0051 |
| −0.240 | 2.20×10¹⁶ | 0.0087 | 0.0023 | 0.0016 | 0.0167 | 0.0043 | 0.0110 |
| −0.220 | 4.76×10¹⁶ | 0.0188 | 0.0050 | 0.0034 | 0.0361 | 0.0094 | 0.0238 |
| −0.200 | 1.03×10¹⁷ | 0.0406 | 0.0108 | 0.0074 | 0.0783 | 0.0203 | 0.0516 |
| −0.180 | 2.24×10¹⁷ | 0.0881 | 0.0234 | 0.0160 | 0.1698 | 0.0441 | 0.1118 |
| −0.160 | 4.84×10¹⁷ | 0.1908 | 0.0506 | 0.0346 | 0.3678 | 0.0954 | 0.2423 |
| −0.140 | 1.05×10¹⁸ | 0.4131 | 0.1095 | 0.0749 | 0.7965 | 0.2067 | 0.5247 |
| −0.120 | 2.27×10¹⁸ | 0.8930 | 0.2365 | 0.1617 | 1.7223 | 0.4471 | 1.1352 |
| −0.100 | 4.90×10¹⁸ | 1.9247 | 0.5090 | 0.3478 | 3.7141 | 0.9647 | 2.4502 |
| −0.080 | 1.05×10¹⁹ | 4.1211 | 1.0859 | 0.7412 | 7.9620 | 2.0705 | 5.2629 |
| −0.060 | 2.25×10¹⁹ | 8.7040 | 2.2765 | 1.5497 | 16.8577 | 4.3946 | 11.1888 |
| −0.040 | 4.72×10¹⁹ | 17.8849 | 4.6062 | 3.1186 | 34.8064 | 9.1167 | 23.2937 |
| −0.020 | 9.57×10¹⁹ | 34.9120 | 8.7215 | 5.8417 | 68.5191 | 18.0913 | 46.5753 |

Between those rows, the 1.0×10¹⁷ electrons per cm³ of a net doping of 10¹⁷ have this σ/τ, in the same unit:

```
    0.039408     0.010452     0.007150
    0.010452     0.075968     0.019710
    0.007150     0.019710     0.050032
```

Dividing by ne²/mₑ = 0.2818, also in that unit, gives 1/m in 1/mₑ:

```
    0.13985     0.03709     0.02537
    0.03709     0.26959     0.06995
    0.02537     0.06995     0.17755
```

Its principal masses are 3.1 along [0 2 1], 7.1 along [0 −1 1] and 7.9 along (0.91, −0.04, −0.40). The conductivity mass of grains side by side is their harmonic mean, 5.11 mₑ. The Fermi level lies 0.201 eV from the edge, inside the gap, where one parabolic band of free electrons would hold 1.06×10¹⁶ per cm³. The density-of-states mass is therefore (1.00×10¹⁷/1.06×10¹⁶)^(2/3) = 4.46 mₑ.

With four different tenths of the k-points left out of the fit, though never the two at the edges, the conductivity mass is 5.118, 5.271, 5.118 and 5.090. Its largest change, 0.16 mₑ, is taken as the error from the sampling. BoltzTraP2's four fits and sums, for both carriers, took 10 s on 4 CPUs (AMD EPYC).

Hotter carriers reach further from the edge, where a band is no longer a parabola and other valleys begin:

| Carriers | T (K) | Lightest | Middle | Heaviest | Conductivity mass | Density-of-states mass |
| --- | --- | --- | --- | --- | --- | --- |
| holes | 300 | over 30 | over 30 | over 30 | over 30 | 17.2 |
| holes | 600 | over 30 | over 30 | over 30 | over 30 | 10.8 |
| holes | 900 | over 30 | over 30 | over 30 | over 30 | 8.17 |
| electrons | 300 | 3.14 | 7.07 | 7.87 | 5.11 | 4.46 |
| electrons | 600 | 6.01 | 11.6 | 12.2 | 8.95 | 4.22 |
| electrons | 900 | 9.44 | 14.0 | 18.0 | 12.9 | 3.81 |

#### The undoped crystal

A band holds carriers as N = 2(m kT/2πħ²)^(3/2) levels at its edge would, with m the density-of-states mass above. Heat then excites nᵢ = √(N_c N_v) exp(−E_g/2kT) of each kind. The gap is 2.944 + 3.501 = 6.445 eV, with the correction from the dielectric-dependent hybrid of r²SCAN, and is kept at its value for atoms at rest. Hybrids differ in how much exact exchange they mix in, and so in the gap. In the calculation of this polymorph's optics, HSE06 widens it by 4.369 − 2.912 = 1.457 eV. That would multiply nᵢ at 300 K by exp((3.501 − 1.457) eV/2kT), which is about 1.5×10¹⁷, and shows how uncertain nᵢ is.

| T (K) | N_c (per cm³) | N_v (per cm³) | E_g/2kT | nᵢ (per cm³) | Fermi level above the valence top (eV) |
| --- | --- | --- | --- | --- | --- |
| 300 | 2.36×10²⁰ | 1.78×10²¹ | 124.65 | 4.78×10⁻³⁴ | 3.248 |
| 600 | 6.15×10²⁰ | 2.51×10²¹ | 62.32 | 1.07×10⁻⁶ | 3.259 |
| 900 | 9.69×10²⁰ | 3.05×10²¹ | 41.55 | 1550 | 3.267 |

### Ordering F3-21

#### The bands

The cell, in Å, is the one relaxed in r²SCAN+rVV10, with 40 atoms. Tensors below are in its Cartesian frame, directions in square brackets are the nearest short multiples of its vectors, within 8°, and k-points are fractions of its reciprocal vectors.

```
    9.3148    -0.0066     0.0622
    0.1513     9.8886     0.0941
    3.9480     1.7061    12.5160
```

The density was found in r²SCAN without spin–orbit coupling, in VASP, with plane waves to 500 eV on a 3×3×2 mesh. rVV10, which serves the forces, is left out. The density didn't settle in a first try, of 16 steps, which the time below includes.

VASP printed these iterations, with the energy, its change and the residuals:

```
       N       E                     dE             d eps       ncg     rms          rms(c)
DAV:   1     0.359119049626E+04    0.35912E+04   -0.13047E+05  4096   0.149E+03
DAV:   2     0.591522040148E+02   -0.35320E+04   -0.34097E+04  5512   0.498E+02
DAV:   3    -0.521391697587E+03   -0.58054E+03   -0.56883E+03  5704   0.225E+02
DAV:   4    -0.560843481636E+03   -0.39452E+02   -0.39011E+02  6192   0.675E+01
DAV:   5    -0.562592590104E+03   -0.17491E+01   -0.17401E+01  6224   0.124E+01
DAV:   6    -0.562692527484E+03   -0.99937E-01   -0.99673E-01  6624   0.295E+00    0.186E+01
DAV:   7    -0.491881971786E+03    0.70811E+02   -0.15197E+01  5104   0.144E+01    0.182E+01
DAV:   8    -0.490502486918E+03    0.13795E+01   -0.99078E-01  6080   0.303E+00    0.169E+01
DAV:   9    -0.484641176681E+03    0.58613E+01   -0.19261E+01  5496   0.147E+01    0.109E+01
DAV:  10    -0.484813285359E+03   -0.17211E+00   -0.35888E+00  5280   0.576E+00    0.107E+01
DAV:  11    -0.484828296974E+03   -0.15012E-01   -0.22616E-01  5648   0.141E+00    0.111E+01
DAV:  12    -0.484901632829E+03   -0.73336E-01   -0.97658E-02  6376   0.198E+00    0.111E+01
DAV:  13    -0.484810400474E+03    0.91232E-01   -0.37681E-02  5352   0.200E+00    0.108E+01
DAV:  14    -0.484747364085E+03    0.63036E-01   -0.37384E+00  5728   0.183E+01    0.932E+00
DAV:  15    -0.484824909402E+03   -0.77545E-01   -0.13034E+00  5472   0.446E+00    0.986E+00
DAV:  16    -0.485814695675E+03   -0.98979E+00   -0.34046E+00  5880   0.127E+01    0.205E+01
DAV:  17    -0.495250864647E+03   -0.94362E+01   -0.26998E+01  6088   0.185E+01    0.550E+01
DAV:  18    -0.495673651503E+03   -0.42279E+00   -0.17901E+00  4320   0.299E+00    0.550E+01
DAV:  19    -0.495427941160E+03    0.24571E+00   -0.14677E-01  6640   0.114E+00    0.546E+01
DAV:  20    -0.495380730988E+03    0.47210E-01   -0.62731E-03  5592   0.185E-01    0.546E+01
DAV:  21    -0.495943288621E+03   -0.56256E+00   -0.65539E-02  5720   0.498E-01    0.556E+01
DAV:  22    -0.493725262687E+03    0.22180E+01   -0.98386E-01  5624   0.211E+00    0.502E+01
DAV:  23    -0.487363472683E+03    0.63618E+01   -0.10010E+01  6088   0.760E+00    0.312E+01
DAV:  24    -0.487162994772E+03    0.20048E+00   -0.42854E-01  4360   0.156E+00    0.306E+01
DAV:  25    -0.486660896827E+03    0.50210E+00   -0.20192E-01  6552   0.142E+00    0.280E+01
DAV:  26    -0.486045991885E+03    0.61490E+00   -0.38133E-01  6376   0.235E+00    0.241E+01
DAV:  27    -0.485526850528E+03    0.51914E+00   -0.59504E-01  6512   0.324E+00    0.190E+01
DAV:  28    -0.485104920546E+03    0.42193E+00   -0.89857E-01  6312   0.423E+00    0.120E+01
DAV:  29    -0.485046314141E+03    0.58606E-01   -0.18609E-01  6480   0.153E+00    0.952E+00
DAV:  30    -0.485047780838E+03   -0.14667E-02   -0.58336E-03  5256   0.172E-01    0.942E+00
DAV:  31    -0.485015404517E+03    0.32376E-01   -0.23664E-02  5824   0.959E-01    0.816E+00
DAV:  32    -0.484972061701E+03    0.43343E-01   -0.16790E-01  5976   0.247E+00    0.449E+00
DAV:  33    -0.484958472236E+03    0.13589E-01   -0.26154E-01  6360   0.330E+00    0.161E+00
DAV:  34    -0.484962787186E+03   -0.43150E-02   -0.34863E-02  5152   0.591E-01    0.152E+00
DAV:  35    -0.484962477559E+03    0.30963E-03   -0.61390E-03  4984   0.757E-01    0.153E+00
DAV:  36    -0.484962384562E+03    0.92997E-04   -0.83337E-03  5192   0.254E-01    0.153E+00
DAV:  37    -0.484962323351E+03    0.61211E-04   -0.24659E-03  5496   0.457E-01    0.157E+00
DAV:  38    -0.484962332496E+03   -0.91447E-05   -0.13198E-03  4848   0.844E-02    0.162E+00
DAV:  39    -0.484962153192E+03    0.17930E-03   -0.66069E-05  3000   0.333E-02    0.165E+00
DAV:  40    -0.484961321301E+03    0.83189E-03   -0.29262E-03  5312   0.151E-01    0.237E+00
DAV:  41    -0.484961139620E+03    0.18168E-03   -0.13110E-03  4912   0.846E-02    0.242E+00
DAV:  42    -0.484961101879E+03    0.37740E-04   -0.57391E-05  2768   0.312E-02    0.244E+00
DAV:  43    -0.484961003349E+03    0.98530E-04   -0.28964E-05  2424   0.386E-02    0.243E+00
DAV:  44    -0.484960816265E+03    0.18708E-03   -0.45147E-03  5896   0.417E-01    0.280E+00
DAV:  45    -0.484960868693E+03   -0.52429E-04   -0.13916E-03  3856   0.885E-02    0.278E+00
DAV:  46    -0.484960257433E+03    0.61126E-03   -0.86278E-04  4432   0.268E-01    0.270E+00
DAV:  47    -0.484959677410E+03    0.58002E-03   -0.93982E-04  4712   0.131E-01    0.262E+00
DAV:  48    -0.484958615140E+03    0.10623E-02   -0.14043E-03  5264   0.151E-01    0.181E+00
DAV:  49    -0.484958564552E+03    0.50588E-04   -0.60920E-04  5168   0.122E-01    0.155E+00
DAV:  50    -0.484958723818E+03   -0.15927E-03   -0.21336E-04  3120   0.114E-01    0.150E+00
DAV:  51    -0.484958752874E+03   -0.29056E-04   -0.87535E-05  2336   0.296E-02    0.150E+00
DAV:  52    -0.484957455469E+03    0.12974E-02   -0.11008E-02  4816   0.104E+00    0.128E+00
DAV:  53    -0.484958018125E+03   -0.56266E-03   -0.66963E-03  4880   0.168E-01    0.141E+00
DAV:  54    -0.484958141222E+03   -0.12310E-03   -0.20935E-04  3504   0.855E-02    0.152E+00
DAV:  55    -0.484958542660E+03   -0.40144E-03   -0.17749E-03  5272   0.139E-01    0.786E-01
DAV:  56    -0.484959012630E+03   -0.46997E-03   -0.97366E-04  5288   0.156E-01    0.631E-01
DAV:  57    -0.484959163179E+03   -0.15055E-03   -0.55556E-04  4000   0.599E-02    0.580E-01
DAV:  58    -0.484959099392E+03    0.63787E-04   -0.64991E-05  2680   0.401E-02    0.597E-01
DAV:  59    -0.484959154997E+03   -0.55606E-04   -0.28384E-05  2312   0.314E-02    0.614E-01
DAV:  60    -0.484959646964E+03   -0.49197E-03   -0.43321E-04  4752   0.708E-02    0.835E-01
DAV:  61    -0.484959637832E+03    0.91318E-05   -0.12613E-04  3016   0.335E-02    0.841E-01
DAV:  62    -0.484958907094E+03    0.73074E-03   -0.16989E-04  3576   0.865E-02    0.617E-01
DAV:  63    -0.484958902813E+03    0.42815E-05   -0.12328E-04  2448   0.347E-02    0.573E-01
DAV:  64    -0.484958843375E+03    0.59438E-04   -0.32061E-05  2080   0.362E-02    0.554E-01
DAV:  65    -0.484958535420E+03    0.30796E-03   -0.13200E-04  2712   0.690E-02    0.488E-01
DAV:  66    -0.484958236619E+03    0.29880E-03   -0.38616E-04  4200   0.769E-02    0.406E-01
DAV:  67    -0.484958510626E+03   -0.27401E-03   -0.13635E-04  3008   0.693E-02    0.513E-01
DAV:  68    -0.484958477878E+03    0.32747E-04   -0.45351E-05  2080   0.328E-02    0.518E-01
DAV:  69    -0.484958260848E+03    0.21703E-03   -0.57514E-05  2496   0.675E-02    0.483E-01
DAV:  70    -0.484957804636E+03    0.45621E-03   -0.47864E-04  4096   0.179E-01    0.395E-01
DAV:  71    -0.484957840189E+03   -0.35553E-04   -0.17467E-04  2848   0.436E-02    0.373E-01
DAV:  72    -0.484957420157E+03    0.42003E-03   -0.59778E-04  4208   0.227E-01    0.252E-01
DAV:  73    -0.484957306911E+03    0.11325E-03   -0.38723E-04  3856   0.113E-01    0.204E-01
DAV:  74    -0.484957314379E+03   -0.74683E-05   -0.21487E-04  2984   0.582E-02    0.178E-01
DAV:  75    -0.484957318323E+03   -0.39442E-05   -0.23534E-05  2080   0.257E-02
   1 F= -.48495732E+03 E0= -.48495732E+03  d E =-.436258E-13
```

Transport needs the bands' slopes within a few kT of each edge, which a uniform mesh smooths over where a valley is narrow. So the levels were found on a 6×4×4 mesh, and its spacing was then halved, up to three times, wherever a band bends sharply near an edge. That gave 59 distinct k-points, 52 of them on the uniform mesh. 6 valence and 5 conduction bands come within 1.2 eV of the edges, and BoltzTraP2 fitted each by a Fourier series that reaches 98 Å in real space. The density, the levels and the fit took 8105 s on 16 CPUs (AMD EPYC).

These are the levels in eV that VASP returned at those k-points, beginning with the nearest to either edge. V1 is the highest valence level and C1 the lowest conduction level.

| k | V3 | V2 | V1 | C1 | C2 | C3 |
| --- | --- | --- | --- | --- | --- | --- |
| (0, 0, 0) | 1.8905 | 1.9699 | 2.0319 | 5.0299 | 5.2156 | 5.8220 |
| (0, 0, 0.5) | 1.8896 | 1.9697 | 2.0322 | 5.1543 | 5.2502 | 5.7664 |
| (0, 0.25, −0.25) | 1.8910 | 1.9693 | 2.0322 | 5.0990 | 5.3552 | 5.8708 |
| (0, 0, 0.25) | 1.8900 | 1.9698 | 2.0321 | 5.0830 | 5.2362 | 5.8060 |
| (0, 0.25, 0.5) | 1.8907 | 1.9695 | 2.0321 | 5.1599 | 5.3179 | 5.8318 |
| (0, 0.5, 0.25) | 1.8919 | 1.9691 | 2.0321 | 5.1265 | 5.4331 | 5.9330 |
| (0, 0.5, 0.5) | 1.8918 | 1.9693 | 2.0321 | 5.1466 | 5.4274 | 5.9377 |
| (0, 0.25, 0) | 1.8912 | 1.9693 | 2.0320 | 5.0803 | 5.3032 | 5.8672 |
| (0, 0.25, 0.25) | 1.8909 | 1.9695 | 2.0320 | 5.1430 | 5.2611 | 5.8469 |
| (0, 0.5, 0) | 1.8919 | 1.9689 | 2.0320 | 5.1075 | 5.4427 | 5.9254 |
| (0, 0, 0.125) | 1.8903 | 1.9699 | 2.0320 | 5.0442 | 5.2220 | 5.8188 |
| (0, 0.125, 0) | 1.8907 | 1.9697 | 2.0320 | 5.0474 | 5.2368 | 5.8345 |
| (0, 0.125, 0.125) | 1.8905 | 1.9698 | 2.0319 | 5.0717 | 5.2193 | 5.8282 |
| (0.083, −0.125, 0) | 1.8908 | 1.9696 | 2.0313 | 5.0626 | 5.2367 | 5.8331 |
| (0.083, 0, 0) | 1.8906 | 1.9699 | 2.0312 | 5.0468 | 5.2174 | 5.8235 |
| (0.083, 0, 0.125) | 1.8907 | 1.9699 | 2.0312 | 5.0519 | 5.2234 | 5.8052 |
| (0.083, 0.125, 0.125) | 1.8909 | 1.9699 | 2.0311 | 5.0775 | 5.2247 | 5.8170 |
| (0.167, −0.25, 0.5) | 1.8916 | 1.9695 | 2.0297 | 5.1491 | 5.3702 | 5.8666 |
| (0.167, −0.25, −0.25) | 1.8915 | 1.9694 | 2.0297 | 5.1715 | 5.2932 | 5.8923 |
| (0.167, 0, −0.25) | 1.8906 | 1.9699 | 2.0296 | 5.1470 | 5.2523 | 5.8429 |
| (0.167, 0.5, 0.5) | 1.8928 | 1.9696 | 2.0296 | 5.1509 | 5.4507 | 5.8764 |
| (0.167, 0.5, −0.25) | 1.8926 | 1.9692 | 2.0296 | 5.1485 | 5.4393 | 5.9130 |
| (0.167, −0.25, 0.25) | 1.8920 | 1.9692 | 2.0296 | 5.0985 | 5.3865 | 5.8308 |
| (0.167, 0.25, −0.25) | 1.8918 | 1.9696 | 2.0295 | 5.1480 | 5.3532 | 5.8435 |
| (0.167, 0.5, 0) | 1.8927 | 1.9691 | 2.0295 | 5.1242 | 5.4517 | 5.9007 |
| (0.167, 0.5, 0.25) | 1.8929 | 1.9694 | 2.0295 | 5.1266 | 5.4603 | 5.8719 |
| (0.167, −0.25, 0) | 1.8918 | 1.9692 | 2.0295 | 5.1109 | 5.3194 | 5.8604 |
| (0.167, 0, 0.5) | 1.8908 | 1.9698 | 2.0294 | 5.1680 | 5.2796 | 5.7444 |
| (0.167, 0.25, 0) | 1.8921 | 1.9697 | 2.0294 | 5.1203 | 5.3167 | 5.8662 |
| (0.167, 0, 0) | 1.8911 | 1.9700 | 2.0293 | 5.0916 | 5.2235 | 5.8268 |
| (0.167, 0.25, 0.5) | 1.8919 | 1.9698 | 2.0293 | 5.1826 | 5.3281 | 5.7669 |
| (0.167, 0, 0.25) | 1.8913 | 1.9699 | 2.0292 | 5.1062 | 5.2486 | 5.7649 |
| (0.167, 0.25, 0.25) | 1.8922 | 1.9699 | 2.0292 | 5.1532 | 5.2876 | 5.8068 |
| (0.333, 0.5, 0.5) | 1.8948 | 1.9699 | 2.0248 | 5.1603 | 5.4898 | 5.7806 |
| (0.333, 0.5, −0.25) | 1.8946 | 1.9696 | 2.0248 | 5.1704 | 5.4602 | 5.8231 |
| (0.333, −0.25, −0.25) | 1.8935 | 1.9696 | 2.0248 | 5.1927 | 5.3571 | 5.8582 |
| (0.333, 0.5, 0) | 1.8946 | 1.9693 | 2.0247 | 5.1579 | 5.4570 | 5.8378 |
| (0.333, 0.5, 0.25) | 1.8948 | 1.9697 | 2.0247 | 5.1486 | 5.4851 | 5.7944 |
| (0.333, −0.25, 0) | 1.8936 | 1.9692 | 2.0247 | 5.1724 | 5.3435 | 5.8438 |
| (0.333, −0.25, 0.5) | 1.8939 | 1.9696 | 2.0247 | 5.1641 | 5.4184 | 5.7944 |
| (0.333, 0.25, 0) | 1.8938 | 1.9697 | 2.0246 | 5.1775 | 5.3500 | 5.8512 |
| (0.333, 0.25, −0.25) | 1.8938 | 1.9697 | 2.0246 | 5.1916 | 5.3737 | 5.7969 |
| (0.333, −0.25, 0.25) | 1.8939 | 1.9693 | 2.0246 | 5.1446 | 5.4036 | 5.7866 |
| (0.333, 0, 0) | 1.8928 | 1.9699 | 2.0244 | 5.1847 | 5.2645 | 5.8321 |
| (0.333, 0, −0.25) | 1.8927 | 1.9698 | 2.0244 | 5.2006 | 5.3043 | 5.8075 |
| (0.333, 0.25, 0.25) | 1.8941 | 1.9701 | 2.0244 | 5.1854 | 5.3487 | 5.7928 |
| (0.333, 0.25, 0.5) | 1.8941 | 1.9700 | 2.0243 | 5.1959 | 5.3826 | 5.7352 |
| (0.333, 0, 0.25) | 1.8933 | 1.9699 | 2.0241 | 5.1845 | 5.2808 | 5.7582 |
| (0.333, 0, 0.5) | 1.8932 | 1.9698 | 2.0241 | 5.1971 | 5.3318 | 5.7202 |
| (0.5, 0.5, 0) | 1.8956 | 1.9693 | 2.0224 | 5.1753 | 5.4505 | 5.8142 |
| (0.5, 0.5, 0.25) | 1.8958 | 1.9697 | 2.0224 | 5.1706 | 5.4743 | 5.7802 |
| (0.5, 0.5, 0.5) | 1.8959 | 1.9700 | 2.0224 | 5.1654 | 5.5011 | 5.7488 |
| (0.5, 0.25, 0) | 1.8947 | 1.9694 | 2.0223 | 5.1998 | 5.3556 | 5.8398 |
| (0.5, 0.25, 0.25) | 1.8949 | 1.9698 | 2.0223 | 5.1997 | 5.3778 | 5.8188 |
| (0.5, 0.25, −0.25) | 1.8950 | 1.9695 | 2.0222 | 5.1901 | 5.3876 | 5.7827 |
| (0.5, 0.25, 0.5) | 1.8952 | 1.9698 | 2.0221 | 5.1881 | 5.4153 | 5.7598 |
| (0.5, 0, 0) | 1.8939 | 1.9697 | 2.0220 | 5.2033 | 5.3043 | 5.8346 |
| (0.5, 0, 0.25) | 1.8941 | 1.9697 | 2.0218 | 5.2150 | 5.3153 | 5.7869 |
| (0.5, 0, 0.5) | 1.8945 | 1.9697 | 2.0216 | 5.2116 | 5.3501 | 5.7335 |

BoltzTraP2 returned 2.0322 eV for the valence band's top and 5.0299 eV for the conduction band's bottom. Their difference is a gap of 2.998 eV, against 2.941 eV in the run that relaxed the cell, which had rVV10 and other settings. A semilocal gap is too narrow, and a hybrid functional widens it by mixing in exact exchange. In separate runs in our DFT code, the dielectric-dependent hybrid of r²SCAN made this state's gap 3.373 eV wider than r²SCAN did, so for transport the two sides were moved that much further apart. That matters only for carriers that heat excites across it, and leaves the masses as they are.

A series can swing between its points, so 28 further k-points beside the edges were calculated and kept out of the fit:

| k | V1 calculated | V1 fitted | C1 calculated | C1 fitted |
| --- | --- | --- | --- | --- |
| (−0.007, 0.007, −0.018) | 2.0319 | 2.0319 | 5.0302 | 5.0302 |
| (0.019, −0.039, −0.013) | 2.0319 | 2.0319 | 5.0335 | 5.0335 |
| (−0.047, −0.024, 0.048) | 2.0317 | 2.0317 | 5.0391 | 5.0394 |
| (0.038, −0.102, 0.088) | 2.0318 | 2.0319 | 5.0436 | 5.0436 |
| (−0.007, 0.007, 0.232) | 2.0320 | 2.0321 | 5.0790 | 5.0786 |
| (0.019, −0.039, 0.237) | 2.0320 | 2.0321 | 5.0713 | 5.0729 |
| (−0.047, −0.024, 0.298) | 2.0319 | 2.0320 | 5.1093 | 5.1125 |
| (0.038, −0.102, 0.338) | 2.0320 | 2.0320 | 5.1031 | 5.1098 |
| (−0.007, 0.007, 0.482) | 2.0322 | 2.0322 | 5.1543 | 5.1540 |
| (0.019, −0.039, 0.487) | 2.0321 | 2.0322 | 5.1526 | 5.1530 |
| (−0.047, −0.024, −0.452) | 2.0319 | 2.0319 | 5.1527 | 5.1501 |
| (0.038, −0.102, −0.412) | 2.0320 | 2.0320 | 5.1699 | 5.1532 |
| (−0.007, 0.257, −0.018) | 2.0320 | 2.0320 | 5.0801 | 5.0797 |
| (0.019, 0.211, −0.013) | 2.0319 | 2.0320 | 5.0704 | 5.0704 |
| (−0.047, 0.226, 0.048) | 2.0318 | 2.0318 | 5.0851 | 5.0864 |
| (0.038, 0.148, 0.088) | 2.0317 | 2.0317 | 5.0685 | 5.0691 |
| (−0.007, 0.257, 0.232) | 2.0320 | 2.0320 | 5.1380 | 5.1399 |
| (0.019, 0.211, 0.237) | 2.0319 | 2.0319 | 5.1346 | 5.1307 |
| (−0.047, 0.226, 0.298) | 2.0318 | 2.0319 | 5.1653 | 5.1554 |
| (0.038, 0.148, 0.338) | 2.0318 | 2.0318 | 5.1650 | 5.1421 |
| (−0.007, 0.257, −0.268) | 2.0322 | 2.0322 | 5.1028 | 5.1028 |
| (0.019, 0.211, −0.263) | 2.0321 | 2.0322 | 5.0998 | 5.1021 |
| (−0.047, 0.226, −0.202) | 2.0319 | 2.0320 | 5.0797 | 5.0795 |
| (0.038, 0.148, −0.162) | 2.0319 | 2.0320 | 5.0691 | 5.0716 |
| (0.159, 0.007, −0.018) | 2.0295 | 2.0295 | 5.0886 | 5.0894 |
| (0.185, −0.039, −0.013) | 2.0288 | 2.0288 | 5.1092 | 5.1063 |
| (0.12, −0.024, 0.048) | 2.0305 | 2.0305 | 5.0612 | 5.0608 |
| (0.205, −0.102, 0.088) | 2.0282 | 2.0282 | 5.1096 | 5.1074 |

Over all the bands, weighted by how near each level is to its edge, the root mean square miss is 2.6 meV. The series doesn't overshoot the calculated edges.

#### Valleys and band edges

A valley is a minimum of a band's distance from the gap. Minima with a barrier of under 15 meV between them count as one valley, which is placed at a point of symmetry if it holds one, and its depth is that of its lowest point. These lie within 0.3 eV of their edge. Copies are those that symmetry makes, less any that are joined in that way, and more copies or bands hold more carriers at the same energy.

| Carriers | k | Depth (eV) | Copies | Bands |
| --- | --- | --- | --- | --- |
| holes | (0, 0, 0.5) | 0.000 | 1 | 1 |
| holes | (0.5, 0.5, 0.5) | 0.062 | 1 | 1 |
| holes | (0.5, 0.5, 0.5) | 0.136 | 1 | 1 |
| electrons | (0, 0, 0) | 0.000 | 1 | 1 |
| electrons | (0, 0, 0) | 0.185 | 1 | 1 |

The highest valence band is 0.01 eV wide among the calculated points, and the lowest conduction band 0.19 eV.

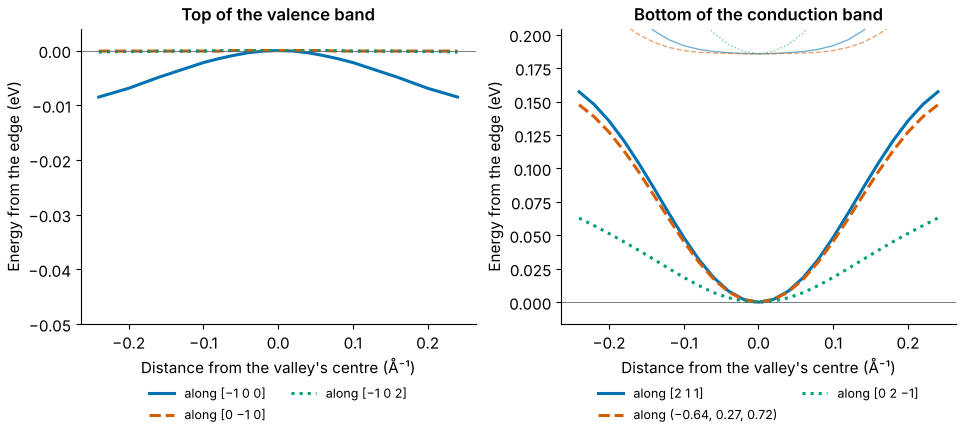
The interpolated bands of ordering F3-21 of Cs8Na8LiGaCuAgCl20 (F3) near each edge, in r²SCAN, along the three principal axes of that side's conductivity. Thick lines are the band at the edge, and thin ones any of the next three that come into view. The two panels have their own scales.

The band at the holes' edge, in eV from that edge, through k = (0, 0, 0.5):

| Distance (Å⁻¹) | Along [−1 0 0] | Along [0 −1 0] | Along [−1 0 2] |
| --- | --- | --- | --- |
| −0.24 | −0.0085 | −0.0001 | −0.0003 |
| −0.22 | −0.0077 | −0.0001 | −0.0002 |
| −0.20 | −0.0069 | −0.0001 | −0.0002 |
| −0.18 | −0.0059 | −0.0001 | −0.0002 |
| −0.16 | −0.0049 | −0.0001 | −0.0001 |
| −0.14 | −0.0040 | −0.0001 | −0.0001 |
| −0.12 | −0.0031 | −0.0001 | −0.0001 |
| −0.10 | −0.0022 | −0.0001 | −0.0001 |
| −0.08 | −0.0015 | −0.0001 | 0.0000 |
| −0.06 | −0.0009 | 0.0000 | 0.0000 |
| −0.04 | −0.0004 | 0.0000 | 0.0000 |
| −0.02 | −0.0001 | 0.0000 | 0.0000 |
| 0.00 | 0.0000 | 0.0000 | 0.0000 |
| 0.02 | −0.0001 | 0.0000 | 0.0000 |
| 0.04 | −0.0004 | 0.0000 | 0.0000 |
| 0.06 | −0.0009 | 0.0000 | 0.0000 |
| 0.08 | −0.0015 | −0.0001 | 0.0000 |
| 0.10 | −0.0022 | −0.0001 | −0.0001 |
| 0.12 | −0.0031 | −0.0001 | −0.0001 |
| 0.14 | −0.0040 | −0.0001 | −0.0001 |
| 0.16 | −0.0049 | −0.0001 | −0.0001 |
| 0.18 | −0.0059 | −0.0001 | −0.0002 |
| 0.20 | −0.0069 | −0.0001 | −0.0002 |
| 0.22 | −0.0077 | −0.0001 | −0.0002 |
| 0.24 | −0.0085 | −0.0001 | −0.0003 |

Its rise is its mean move away from the gap at ±0.04 Å⁻¹, and a parabola has m/mₑ = 3.81 eV Å² × k² over that rise. These masses are the fitted series' at this one point, and the next section's average over all the warm carriers. A rise that is smaller than the fit's miss of 2.6 meV gives only a rough one.

| Along | Rise (meV) | Mass (mₑ) |
| --- | --- | --- |
| [−1 0 0] | 0.40 | 15 |
| [0 −1 0] | 0.00 | flat |
| [−1 0 2] | 0.00 | flat |

The band at the electrons' edge, in eV from that edge, through k = (0, 0, 0):

| Distance (Å⁻¹) | Along [2 1 1] | Along (−0.64, 0.27, 0.72) | Along [0 2 −1] |
| --- | --- | --- | --- |
| −0.24 | 0.1573 | 0.1476 | 0.0629 |
| −0.22 | 0.1479 | 0.1387 | 0.0573 |
| −0.20 | 0.1356 | 0.1272 | 0.0514 |
| −0.18 | 0.1207 | 0.1132 | 0.0452 |
| −0.16 | 0.1037 | 0.0973 | 0.0387 |
| −0.14 | 0.0854 | 0.0800 | 0.0320 |
| −0.12 | 0.0666 | 0.0624 | 0.0252 |
| −0.10 | 0.0485 | 0.0455 | 0.0186 |
| −0.08 | 0.0321 | 0.0301 | 0.0125 |
| −0.06 | 0.0185 | 0.0173 | 0.0072 |
| −0.04 | 0.0083 | 0.0077 | 0.0033 |
| −0.02 | 0.0021 | 0.0019 | 0.0008 |
| 0.00 | 0.0000 | 0.0000 | 0.0000 |
| 0.02 | 0.0021 | 0.0019 | 0.0008 |
| 0.04 | 0.0083 | 0.0077 | 0.0033 |
| 0.06 | 0.0185 | 0.0173 | 0.0072 |
| 0.08 | 0.0321 | 0.0301 | 0.0125 |
| 0.10 | 0.0485 | 0.0455 | 0.0186 |
| 0.12 | 0.0666 | 0.0624 | 0.0252 |
| 0.14 | 0.0854 | 0.0800 | 0.0320 |
| 0.16 | 0.1037 | 0.0973 | 0.0387 |
| 0.18 | 0.1207 | 0.1132 | 0.0452 |
| 0.20 | 0.1356 | 0.1272 | 0.0514 |
| 0.22 | 0.1479 | 0.1387 | 0.0573 |
| 0.24 | 0.1573 | 0.1476 | 0.0629 |

Its rises and masses are found in the same way.

| Along | Rise (meV) | Mass (mₑ) |
| --- | --- | --- |
| [2 1 1] | 8.30 | 0.73 |
| (−0.64, 0.27, 0.72) | 7.70 | 0.79 |
| [0 2 −1] | 3.30 | 1.8 |

#### Effective masses

The mass that counts for conduction averages over every valley and band that the carriers occupy. With one time τ between collisions, σ = ne²τ/m, so the calculated σ/τ and n give the tensor 1/m without any knowledge of τ.

For holes at 300 K, BoltzTraP2 returned these densities and conductivities, with σ/τ in 10¹⁶ S/(m s):

| Fermi level into the band (eV) | Holes per cm³ | xx | xy | xz | yy | yz | zz |
| --- | --- | --- | --- | --- | --- | --- | --- |
| −0.300 | 1.46×10¹⁶ | 0.0002 | 0.0000 | 0.0000 | 0.0000 | 0.0000 | 0.0000 |
| −0.280 | 3.16×10¹⁶ | 0.0004 | 0.0000 | 0.0000 | 0.0000 | 0.0000 | 0.0000 |
| −0.260 | 6.86×10¹⁶ | 0.0009 | 0.0000 | 0.0000 | 0.0000 | 0.0000 | 0.0000 |
| −0.240 | 1.49×10¹⁷ | 0.0020 | 0.0000 | 0.0000 | 0.0000 | 0.0000 | 0.0000 |
| −0.220 | 3.22×10¹⁷ | 0.0044 | 0.0000 | 0.0000 | 0.0000 | 0.0000 | 0.0000 |
| −0.200 | 6.98×10¹⁷ | 0.0096 | 0.0000 | 0.0001 | 0.0000 | 0.0000 | 0.0000 |
| −0.180 | 1.51×10¹⁸ | 0.0207 | 0.0000 | 0.0001 | 0.0001 | 0.0000 | 0.0000 |
| −0.160 | 3.28×10¹⁸ | 0.0448 | 0.0000 | 0.0003 | 0.0001 | 0.0000 | 0.0001 |
| −0.140 | 7.09×10¹⁸ | 0.0967 | 0.0000 | 0.0006 | 0.0003 | 0.0000 | 0.0002 |
| −0.120 | 1.53×10¹⁹ | 0.2078 | 0.0000 | 0.0013 | 0.0007 | 0.0000 | 0.0004 |
| −0.100 | 3.29×10¹⁹ | 0.4422 | 0.0001 | 0.0028 | 0.0015 | −0.0001 | 0.0008 |
| −0.080 | 7.01×10¹⁹ | 0.9214 | 0.0001 | 0.0058 | 0.0031 | −0.0002 | 0.0017 |

Between those rows, the 1.0×10¹⁷ holes per cm³ of a net doping of 10¹⁷ have this σ/τ, in the same unit:

```
    0.001369     0.000000     0.000009
    0.000000     0.000005     0.000000
    0.000009     0.000000     0.000003
```

Dividing by ne²/mₑ = 0.2818, also in that unit, gives 1/m in 1/mₑ:

```
    0.00486     0.00000     0.00003
    0.00000     0.00002     0.00000
    0.00003     0.00000     0.00001
```

Its principal masses are over 30 along [1 0 0], over 30 along [0 1 0] and over 30 along [−1 0 2]. The conductivity mass of grains side by side is their harmonic mean, 614 mₑ, which says only that the band is flat and its carriers are localised. The Fermi level lies 0.250 eV from the edge, inside the gap, where one parabolic band of free electrons would hold 1.57×10¹⁵ per cm³. The density-of-states mass is therefore (1.00×10¹⁷/1.57×10¹⁵)^(2/3) = 16.0 mₑ.

With four different tenths of the k-points left out of the fit, though never the two at the edges, the conductivity mass is 614.2, 613.9, 614.5 and 615.6. Its largest change, 1.2 mₑ, is taken as the error from the sampling.

For electrons at 300 K, BoltzTraP2 returned these densities and conductivities, with σ/τ in 10¹⁶ S/(m s):

| Fermi level into the band (eV) | Electrons per cm³ | xx | xy | xz | yy | yz | zz |
| --- | --- | --- | --- | --- | --- | --- | --- |
| −0.210 | 1.41×10¹⁶ | 0.0268 | 0.0030 | −0.0010 | 0.0120 | 0.0081 | 0.0227 |
| −0.190 | 3.05×10¹⁶ | 0.0581 | 0.0066 | −0.0021 | 0.0260 | 0.0177 | 0.0492 |
| −0.170 | 6.62×10¹⁶ | 0.1258 | 0.0142 | −0.0046 | 0.0564 | 0.0383 | 0.1066 |
| −0.150 | 1.43×10¹⁷ | 0.2726 | 0.0308 | −0.0099 | 0.1223 | 0.0829 | 0.2309 |
| −0.130 | 3.11×10¹⁷ | 0.5900 | 0.0666 | −0.0215 | 0.2646 | 0.1794 | 0.5000 |
| −0.110 | 6.72×10¹⁷ | 1.2753 | 0.1441 | −0.0464 | 0.5714 | 0.3877 | 1.0808 |
| −0.090 | 1.45×10¹⁸ | 2.7476 | 0.3107 | −0.1000 | 1.2291 | 0.8349 | 2.3291 |
| −0.070 | 3.12×10¹⁸ | 5.8787 | 0.6656 | −0.2144 | 2.6210 | 1.7845 | 4.9858 |
| −0.050 | 6.65×10¹⁸ | 12.4012 | 1.4079 | −0.4540 | 5.4899 | 3.7563 | 10.5290 |
| −0.030 | 1.39×10¹⁹ | 25.4534 | 2.9042 | −0.9386 | 11.1084 | 7.6742 | 21.6546 |
| −0.010 | 2.83×10¹⁹ | 49.7955 | 5.7241 | −1.8606 | 21.1568 | 14.8732 | 42.5050 |
| +0.010 | 5.52×10¹⁹ | 90.6224 | 10.4948 | −3.4605 | 36.7936 | 26.5771 | 77.6720 |

Between those rows, the 1.0×10¹⁷ electrons per cm³ of a net doping of 10¹⁷ have this σ/τ, in the same unit:

```
    0.1901     0.0215    -0.0069
    0.0215     0.0853     0.0578
   -0.0069     0.0578     0.1610
```

Dividing by ne²/mₑ = 0.2818, also in that unit, gives 1/m in 1/mₑ:

```
    0.675     0.076    -0.025
    0.076     0.303     0.205
   -0.025     0.205     0.572
```

Its principal masses are 1.4 along [2 1 1], 1.5 along (−0.64, 0.27, 0.72) and 5.6 along [0 2 −1]. The conductivity mass of grains side by side is their harmonic mean, 1.94 mₑ. The Fermi level lies 0.159 eV from the edge, inside the gap, where one parabolic band of free electrons would hold 5.28×10¹⁶ per cm³. The density-of-states mass is therefore (1.00×10¹⁷/5.28×10¹⁶)^(2/3) = 1.53 mₑ.

With four different tenths of the k-points left out of the fit, though never the two at the edges, the conductivity mass is 1.934, 1.949, 1.921 and 1.947. Its largest change, 0.016 mₑ, is taken as the error from the sampling. BoltzTraP2's four fits and sums, for both carriers, took 12 s on 4 CPUs (AMD EPYC).

Hotter carriers reach further from the edge, where a band is no longer a parabola and other valleys begin:

| Carriers | T (K) | Lightest | Middle | Heaviest | Conductivity mass | Density-of-states mass |
| --- | --- | --- | --- | --- | --- | --- |
| holes | 300 | over 30 | over 30 | over 30 | over 30 | 16.0 |
| holes | 600 | over 30 | over 30 | over 30 | over 30 | 9.92 |
| holes | 900 | over 30 | over 30 | over 30 | over 30 | 7.58 |
| electrons | 300 | 1.43 | 1.49 | 5.58 | 1.94 | 1.53 |
| electrons | 600 | 3.23 | 3.53 | 10.9 | 4.38 | 2.07 |
| electrons | 900 | 5.24 | 5.87 | 11.6 | 6.70 | 2.21 |

#### The undoped crystal

A band holds carriers as N = 2(m kT/2πħ²)^(3/2) levels at its edge would, with m the density-of-states mass above. Heat then excites nᵢ = √(N_c N_v) exp(−E_g/2kT) of each kind. The gap is 2.998 + 3.373 = 6.371 eV, with the correction from the dielectric-dependent hybrid of r²SCAN, and is kept at its value for atoms at rest. Hybrids differ in how much exact exchange they mix in, and so in the gap. In the calculation of this polymorph's optics, HSE06 widens it by 4.369 − 2.912 = 1.457 eV. That would multiply nᵢ at 300 K by exp((3.373 − 1.457) eV/2kT), which is about 1.2×10¹⁶, and shows how uncertain nᵢ is.

| T (K) | N_c (per cm³) | N_v (per cm³) | E_g/2kT | nᵢ (per cm³) | Fermi level above the valence top (eV) |
| --- | --- | --- | --- | --- | --- |
| 300 | 4.75×10¹⁹ | 1.60×10²¹ | 123.21 | 8.49×10⁻³⁴ | 3.231 |
| 600 | 2.12×10²⁰ | 2.22×10²¹ | 61.61 | 1.20×10⁻⁶ | 3.246 |
| 900 | 4.27×10²⁰ | 2.72×10²¹ | 41.07 | 1570 | 3.257 |

#### The Hall effect

With one kind of carrier alone, a Hall measurement gives n/r in place of the carriers' density n. With one time between collisions, the factor r is 1 for a single parabolic band, and departs from it where bands are warped or where light and heavy carriers conduct together. The sums were taken on a mesh of 55×49×45. For each carrier, S is the sum of v²(−∂f/∂E) along an axis, in 1/mₑ, and A is that of the slopes times the band's curvature in the plane of two axes, in 1/mₑ². For a field along axis 3, r₃ = A₁₂/(S₁S₂), and likewise for the others. None is given where the carriers would have to move along an axis with a mass over 3, since they would hop. A time that changes with energy would raise r. The fit and these sums took 3 s on 16 CPUs (AMD EPYC).

For electrons, axes 1, 2 and 3 lie along [2 1 1], (−0.64, 0.27, 0.72) and [0 2 −1].

| T (K) | Per cm³ | S₁ | S₂ | S₃ | A₂₃ | A₁₃ | A₁₂ | r₃ |
| --- | --- | --- | --- | --- | --- | --- | --- | --- |
| 300 | 10¹⁷ | 0.6992 | 0.6701 | 0.1792 | 0.1581 | 0.1701 | 0.6359 | 1.36 |
| 300 | 10¹⁹ | 0.6786 | 0.6512 | 0.1710 | 0.1472 | 0.1581 | 0.6066 | 1.37 |
| 300 | 10²⁰ | 0.5369 | 0.5208 | 0.1221 | 0.08445 | 0.08871 | 0.4197 | 1.50 |
| 600 | 10¹⁷ | 0.3040 | 0.2894 | 0.09201 | 0.04406 | 0.04780 | 0.2116 | 2.41 |
| 600 | 10¹⁹ | 0.2999 | 0.2854 | 0.09111 | 0.04289 | 0.04654 | 0.2073 | 2.42 |
| 600 | 10²⁰ | 0.2667 | 0.2532 | 0.08444 | 0.03413 | 0.03722 | 0.1728 | 2.57 |
| 900 | 10¹⁷ | 0.1877 | 0.1731 | 0.08683 | 0.02385 | 0.02902 | 0.1097 | 3.38 |
| 900 | 10¹⁹ | 0.1861 | 0.1716 | 0.08667 | 0.02353 | 0.02871 | 0.1082 | 3.39 |
| 900 | 10²⁰ | 0.1727 | 0.1583 | 0.08551 | 0.02096 | 0.02621 | 0.09601 | 3.52 |

### The polymorph's means

Each ordering counts by the share that it stands for at 300 K, among those that have the value.

| Ordering | Share | Holes' mass | Electrons' mass |
| --- | --- | --- | --- |
| F3-1 | 0.357 | 1500 | 5.11 |
| F3-21 | 0.389 | 614 | 1.94 |
| Mean | 0.745 | none | 3.46 |

#### Limits

A mass's error bar is its largest change when a tenth of the k-points is left out of the fit. That covers the sampling alone, and not the functional or the model. No Boltzmann mobility of F3-1 is given for holes. The holes' conductivity mass is over 3 electron masses, so they would go only about an atomic spacing between collisions, and band transport doesn't describe them. No Boltzmann mobility of F3-1 is given for electrons. The electrons' conductivity mass is over 3 electron masses, so they would go only about an atomic spacing between collisions, and band transport doesn't describe them. Whether the crystal can be doped is a question for its defects.
